# Simulated properties of LiErAlPbBr9, polymorph F1 (part 2 of 2)

The nominal charges in LiErAlPbBr9 are Li +1, Er +3, Al +3, Pb +2 and Br -1. A structure search gave the polymorphs and their orderings their names. “The learned potential” is the interatomic potential of that search. PET-MAD and PET-OMat are open learned potentials, and are named wherever they're used. These logs supplement a report on the compound, whose other calculations supply the inputs that aren't derived here.

F1-1, one ordering of polymorph F1, as relaxed in r²SCAN+rVV10 with no U, in fractional coordinates:
P1; a 7.010, b 7.427, c 15.976, α 84.1, β 79.4, γ 89.4
Li 0.465 0.186 0.283
Li 0.928 0.054 0.365
Er 0.378 0.878 0.480
Er 0.831 0.703 0.597
Al 0.524 0.551 0.100
Al 0.243 0.211 0.867
Pb 0.005 0.352 0.151
Pb 0.760 0.389 0.827
Br 0.810 0.025 0.220
Br 0.984 0.124 0.974
Br 0.505 0.024 0.870
Br 0.920 0.741 0.754
Br 0.636 0.541 0.230
Br 0.020 0.038 0.536
Br 0.568 0.199 0.431
Br 0.729 0.698 0.435
Br 0.181 0.549 0.534
Br 0.117 0.364 0.309
Br 0.480 0.872 0.641
Br 0.330 0.508 0.879
Br 0.263 0.736 0.098
Br 0.668 0.371 0.659
Br 0.276 0.879 0.324
Br 0.129 0.215 0.740
Br 0.444 0.249 0.091
Br 0.785 0.634 0.994
Li has 6 Br at 2.61–3.09 Å; Er has 6 Br at 2.71–2.82 Å; Al has 4 Br at 2.28–2.35 Å; Pb has 5 or 6 Br at 2.80–3.41 Å (uncounted ones from 3.46).
By those neighbours, the Li polyhedra share edges with one another and form chains; the Er polyhedra share edges with one another and form chains; no two Al share an anion; no two Pb share an anion. All the bonds between cations and anions together form sheets.

A calculation below may use another cell or other axes, or relax the structure again.

## Band edges against the vacuum of LiErAlPbBr₉, polymorph F1

### Set-up

The slabs are cut from polymorph F1, in its state F1-1, as DFT relaxed it. The slabs are those of the surface energies, with the same indices.

A crystal's levels have no zero of their own, so a slab ties them to the vacuum. A thin slab's own levels are moved by its faces and by confinement, so the crystal's edges are carried into it instead, by the potential at the cores of the atoms in its middle. The ionisation energy runs from the valence top to the vacuum, and the electron affinity from the conduction bottom. Both depend on the face, through its dipole.

### The crystal

In r²SCAN+rVV10 on a 4×3×2 mesh, VASP printed the potential at each atom's core, and the levels at the k-points of the two edges:

```
 average (electrostatic) potential at core
       1 -44.7907       2 -44.8044       3 -83.2525       4 -83.1822       5 -68.6970
       6 -69.5182       7 -69.5006       8 -69.1577       9 -69.7318      10 -69.3072
      11 -68.7149      12 -69.2968      13 -69.0368      14 -68.7266      15 -69.0522
      16 -69.6163      17 -69.3628      18 -69.1754      19 -68.7072      20 -69.5312
      21 -69.7429      22 -69.5267      23 -41.7629      24 -41.8902      25 -60.6530
      26 -60.9438

 k-point     1 :       0.0000    0.0000    0.0000
  band No.  band energies     occupation 
     92      -0.8288      2.00000
     93      -0.6756      2.00000
     94      -0.5668      2.00000
     95       3.7787      0.00000
     96       3.8493      0.00000
     97       4.0812      0.00000

 k-point    10 :       0.5000    0.0000    0.5000
  band No.  band energies     occupation 
     92      -0.7968      2.00000
     93      -0.7776      2.00000
     94      -0.6599      2.00000
     95       3.4930      0.00000
     96       3.7529      0.00000
     97       3.8977      0.00000
```

The highest filled level is −0.567 eV and the lowest empty one 3.493, on the crystal's own zero. The band structure of this state, which has more k-points and is given with its DFT results, found its top 0.000 eV above the mesh's, so at −0.567 eV, and a gap of 4.061.

### The (011) face

The slab has 52 atoms in 2 repeats of the crystal, and as cut is 13.5 Å thick. No thicker one was run in DFT.

This is VASP's electrostatic energy of an electron, averaged over planes, on the slab's own zero. Each pair is a height above the slab's middle in Å and the energy in eV.

```
−13.89 3.228; −13.39 3.228; −12.89 3.228; −12.39 3.228; −11.89 3.228; −11.39 3.228; −10.89 3.228; −10.39 3.228; −9.89 3.228; −9.39 3.226; −8.89 3.221; −8.39 3.192; −7.89 3.044; −7.39 2.263; −6.89 0.642; −6.39 −0.737; −5.89 −2.697; −5.39 −4.600; −4.89 −4.840; −4.39 −4.197; −3.89 −4.442; −3.39 −4.169; −2.89 −4.596; −2.39 −4.684; −1.89 −5.208; −1.39 −3.899; −0.89 −1.644; −0.39 −0.829; 0.11 −0.995; 0.61 −1.295; 1.11 −3.094; 1.61 −4.734; 2.11 −4.860; 2.61 −4.182; 3.11 −4.346; 3.61 −4.181; 4.11 −4.615; 4.61 −4.714; 5.11 −5.122; 5.61 −3.602; 6.11 −1.192; 6.61 0.225; 7.11 1.514; 7.61 2.826; 8.11 3.188; 8.61 3.258; 9.11 3.271; 9.61 3.274; 10.11 3.275; 10.61 3.275; 11.11 3.275; 11.61 3.275; 12.11 3.275; 12.61 3.275; 13.11 3.275; 13.61 3.275; 14.11 3.275
```

The vacuum level, read 1.5 Å from the cell's edge, is 3.228 eV below the slab and 3.275 above it. It changes by 0.000 eV over the next 0.7 Å inward.

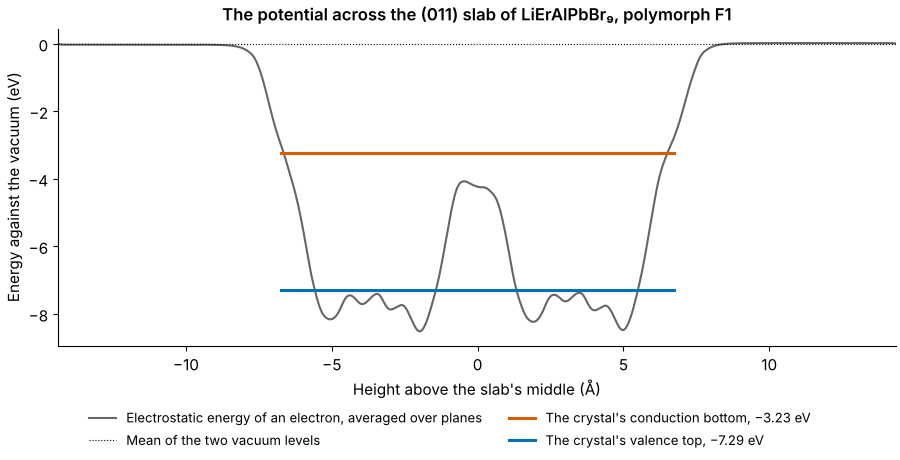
The potential across the (011) slab in r²SCAN+rVV10, with the crystal's band edges placed on it.

VASP printed the potential at each atom's core, and the levels at the k-points of the slab's highest filled one and its lowest empty one:

```
 average (electrostatic) potential at core
       1 -48.2837       2 -48.2544       3 -48.2775       4 -48.2614       5 -86.6873
       6 -86.7275       7 -86.6551       8 -86.7331       9 -72.9781      10 -73.0132
      11 -72.6728      12 -72.5125      13 -72.9657      14 -72.7610      15 -72.1585
      16 -72.1121      17 -73.2086      18 -73.1292      19 -72.6573      20 -72.5402
      21 -72.8048      22 -73.0106      23 -72.1975      24 -72.1732      25 -73.1951
      26 -72.8378      27 -72.9722      28 -73.0010      29 -72.6324      30 -72.4781
      31 -72.9943      32 -72.7527      33 -72.1764      34 -72.1874      35 -73.2432
      36 -73.0770      37 -72.5605      38 -72.4674      39 -72.7169      40 -72.9733
      41 -72.1355      42 -72.2117      43 -73.2043      44 -72.8167      45 -45.3838
      46 -45.2513      47 -45.3421      48 -45.2261      49 -64.4701      50 -64.1138
      51 -64.4066      52 -64.1632

 k-point     1 :       0.0000    0.0000    0.0000
  band No.  band energies     occupation 
    186      -4.2229      2.00000
    187      -4.1724      2.00000
    188      -4.1248      2.00000
    189       0.2923      0.00000
    190       0.3100      0.00000
    191       0.3840      0.00000

 k-point     2 :       0.5000    0.0000    0.0000
  band No.  band energies     occupation 
    186      -4.2500      2.00000
    187      -4.2268      2.00000
    188      -4.1834      2.00000
    189      -0.0379      0.00000
    190       0.0251      0.00000
    191       0.2468      0.00000
```

The potential at each atom's core, in eV, is compared with that at the same site of the crystal. The atoms marked as inner give the shift between the two zeros, and the others show how far the face's influence reaches.

| Atom | Height (Å) | In the slab | In the crystal | Shift | Inner |
| --- | --- | --- | --- | --- | --- |
| Br 9 | −6.76 | −72.978 | −69.501 | −3.477 |  |
| Br 10 | −6.45 | −73.013 | −69.531 | −3.482 |  |
| Br 11 | −5.81 | −72.673 | −69.175 | −3.497 |  |
| Al 5 | −5.52 | −86.687 | −83.182 | −3.505 |  |
| Br 12 | −5.42 | −72.513 | −69.037 | −3.476 |  |
| Br 13 | −5.34 | −72.966 | −69.518 | −3.448 |  |
| Br 14 | −5.10 | −72.761 | −69.297 | −3.464 |  |
| Br 15 | −4.63 | −72.159 | −68.707 | −3.451 |  |
| Pb 49 | −4.51 | −64.470 | −60.944 | −3.526 |  |
| Br 16 | −4.29 | −72.112 | −68.697 | −3.415 |  |
| Er 45 | −3.92 | −45.384 | −41.890 | −3.494 |  |
| Br 17 | −3.65 | −73.209 | −69.743 | −3.466 |  |
| Er 46 | −3.52 | −45.251 | −41.763 | −3.488 |  |
| Br 18 | −3.37 | −73.129 | −69.616 | −3.513 |  |
| Li 1 | −3.11 | −48.284 | −44.804 | −3.479 |  |
| Li 2 | −2.76 | −48.254 | −44.791 | −3.464 |  |
| Br 19 | −2.57 | −72.657 | −69.158 | −3.500 | yes |
| Pb 50 | −2.52 | −64.114 | −60.653 | −3.461 | yes |
| Br 20 | −2.44 | −72.540 | −69.052 | −3.488 | yes |
| Br 21 | −2.02 | −72.805 | −69.307 | −3.498 | yes |
| Br 22 | −1.64 | −73.011 | −69.527 | −3.484 | yes |
| Br 23 | −1.63 | −72.198 | −68.715 | −3.483 | yes |
| Al 6 | −1.48 | −86.728 | −83.252 | −3.475 | yes |
| Br 24 | −1.33 | −72.173 | −68.727 | −3.447 | yes |
| Br 25 | −0.65 | −73.195 | −69.732 | −3.463 | yes |
| Br 26 | −0.21 | −72.838 | −69.363 | −3.475 | yes |
| Br 27 | 0.21 | −72.972 | −69.501 | −3.472 | yes |
| Br 28 | 0.63 | −73.001 | −69.531 | −3.470 | yes |
| Br 29 | 1.16 | −72.632 | −69.175 | −3.457 | yes |
| Al 7 | 1.49 | −86.655 | −83.182 | −3.473 | yes |
| Br 30 | 1.52 | −72.478 | −69.037 | −3.441 | yes |
| Br 31 | 1.63 | −72.994 | −69.518 | −3.476 | yes |
| Br 32 | 1.88 | −72.753 | −69.297 | −3.456 | yes |
| Br 33 | 2.36 | −72.176 | −68.707 | −3.469 | yes |
| Pb 51 | 2.45 | −64.407 | −60.944 | −3.463 | yes |
| Br 34 | 2.66 | −72.187 | −68.697 | −3.490 |  |
| Er 47 | 3.04 | −45.342 | −41.890 | −3.452 |  |
| Br 35 | 3.35 | −73.243 | −69.743 | −3.500 |  |
| Er 48 | 3.44 | −45.226 | −41.763 | −3.463 |  |
| Br 36 | 3.64 | −73.077 | −69.616 | −3.461 |  |
| Li 3 | 3.83 | −48.278 | −44.804 | −3.473 |  |
| Li 4 | 4.22 | −48.261 | −44.791 | −3.471 |  |
| Br 37 | 4.39 | −72.561 | −69.158 | −3.403 |  |
| Pb 52 | 4.44 | −64.163 | −60.653 | −3.510 |  |
| Br 38 | 4.55 | −72.467 | −69.052 | −3.415 |  |
| Br 39 | 4.95 | −72.717 | −69.307 | −3.410 |  |
| Br 41 | 5.33 | −72.135 | −68.715 | −3.421 |  |
| Br 40 | 5.33 | −72.973 | −69.527 | −3.447 |  |
| Al 8 | 5.52 | −86.733 | −83.252 | −3.481 |  |
| Br 42 | 5.62 | −72.212 | −68.727 | −3.485 |  |
| Br 43 | 6.39 | −73.204 | −69.732 | −3.472 |  |
| Br 44 | 6.77 | −72.817 | −69.363 | −3.454 |  |

The 19 inner atoms' mean shift is −3.471 eV, with a scatter of 0.013 about a slope that, if it went on, would drop 0.03 eV from the middle to a side.

So the crystal's valence top lies at −0.567 + (−3.471) = −4.038 eV on the slab's zero. The ionisation energy is 3.252 − (−4.038) = 7.290 eV, as the mean of 7.27 below and 7.31 above. The electron affinity is that less the gap, 7.290 − 4.061 = 3.229 eV.

At each point of the relaxation the driver returned the mean vacuum level and the held cores' mean potential, in eV.

| Point | Vacuum | Cores | Difference |
| --- | --- | --- | --- |
| 1 | 3.257 | −73.286 | 76.543 |
| 2 | 3.252 | −73.280 | 76.532 |

For both energies the error in eV is 0.013 for the inner cores' scatter, 0.031 for the field inside, 0.011 for the last step of the relaxation and 0.002 for the mesh, which combine as √(0.013² + 0.031² + 0.011² + 0.002²) = 0.035, with the mesh's taken from (001). The slab's highest filled level lies 0.09 eV below the crystal's valence top. Within the atoms' spheres it is 92% Br p and 6% Pb s, with 35% on the 38% of the atoms that lie within 2.5 Å of the outermost. The slab's lowest empty level lies 0.06 eV below the crystal's conduction bottom. Within the atoms' spheres it is 60% Pb p, 24% Br p and 5% Br d, with 75% on the 38% of the atoms that lie within 2.5 Å of the outermost.

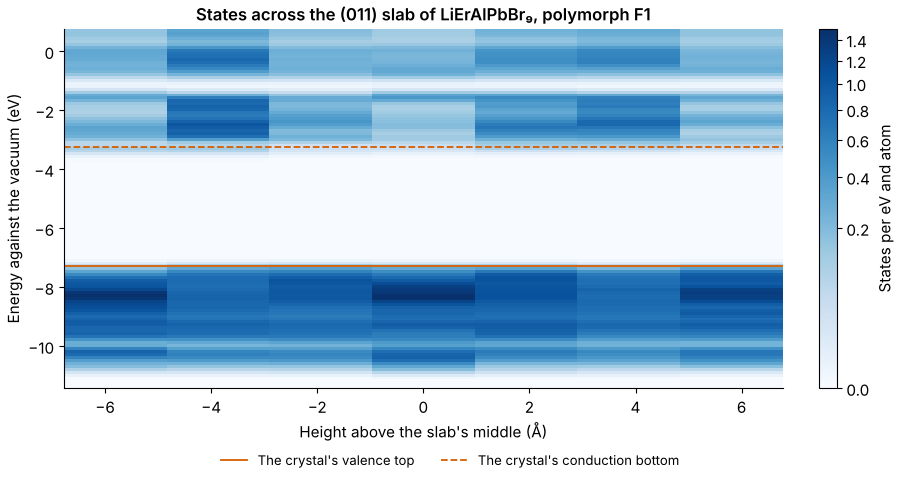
The density of states in slices across the (011) slab in r²SCAN+rVV10, counting only what lies within the atoms' spheres, with each atom shared between its two nearest slices. It comes from a 2×1×1 mesh with each level broadened by a Gaussian of 0.1 eV, so edges are blurred and a wide band can show false dips. The colour scale is stretched at its low end, so that faint states show.

These are the states per eV and atom near the edges, by slices of height in Å. Energies are in eV from the crystal's valence top.

| Energy | −6.8 to −4.8 | −4.8 to −2.9 | −2.9 to −1.0 | −1.0 to 1.0 | 1.0 to 2.9 | 2.9 to 4.8 | 4.8 to 6.8 |
| --- | --- | --- | --- | --- | --- | --- | --- |
| −2.49 | 0.458 | 0.475 | 0.511 | 0.550 | 0.519 | 0.388 | 0.394 |
| −2.29 | 0.859 | 0.781 | 0.727 | 0.639 | 0.866 | 0.641 | 0.666 |
| −2.09 | 0.844 | 0.836 | 0.797 | 0.884 | 0.930 | 0.807 | 0.875 |
| −1.89 | 0.950 | 0.829 | 0.760 | 0.852 | 0.877 | 0.761 | 0.832 |
| −1.69 | 0.795 | 0.673 | 0.643 | 0.785 | 0.753 | 0.690 | 0.856 |
| −1.49 | 1.029 | 0.803 | 0.711 | 0.843 | 0.833 | 0.762 | 0.919 |
| −1.29 | 1.151 | 0.836 | 0.843 | 1.028 | 0.901 | 0.807 | 0.925 |
| −1.09 | 1.424 | 0.871 | 0.997 | 1.470 | 1.061 | 0.798 | 1.275 |
| −0.89 | 1.422 | 0.847 | 1.000 | 1.388 | 1.061 | 0.823 | 1.324 |
| −0.69 | 1.031 | 0.760 | 0.957 | 1.291 | 1.027 | 0.802 | 1.065 |
| −0.49 | 0.935 | 0.801 | 1.037 | 0.964 | 1.044 | 0.764 | 0.999 |
| −0.29 | 0.521 | 0.710 | 0.769 | 0.663 | 0.964 | 0.649 | 0.922 |
| −0.09 | 0.160 | 0.307 | 0.351 | 0.289 | 0.327 | 0.214 | 0.336 |
| 0.11 | 0.007 | 0.015 | 0.019 | 0.015 | 0.014 | 0.007 | 0.012 |
| 0.31 | 0.000 | 0.000 | 0.000 | 0.000 | 0.000 | 0.000 | 0.000 |
| 0.51 | 0.000 | 0.000 | 0.000 | 0.000 | 0.000 | 0.000 | 0.000 |
| 0.71 | 0.000 | 0.000 | 0.000 | 0.000 | 0.000 | 0.000 | 0.000 |
| 0.91 | 0.000 | 0.000 | 0.000 | 0.000 | 0.000 | 0.000 | 0.000 |
| 2.71 | 0.000 | 0.000 | 0.000 | 0.000 | 0.000 | 0.000 | 0.000 |
| 2.91 | 0.000 | 0.000 | 0.000 | 0.000 | 0.000 | 0.000 | 0.000 |
| 3.11 | 0.000 | 0.000 | 0.000 | 0.000 | 0.000 | 0.000 | 0.000 |
| 3.31 | 0.000 | 0.000 | 0.000 | 0.000 | 0.000 | 0.000 | 0.000 |
| 3.51 | 0.000 | 0.000 | 0.000 | 0.000 | 0.000 | 0.000 | 0.000 |
| 3.71 | 0.001 | 0.002 | 0.000 | 0.000 | 0.000 | 0.000 | 0.000 |
| 3.91 | 0.071 | 0.081 | 0.019 | 0.014 | 0.033 | 0.026 | 0.014 |
| 4.11 | 0.064 | 0.080 | 0.030 | 0.041 | 0.113 | 0.101 | 0.060 |
| 4.31 | 0.165 | 0.376 | 0.211 | 0.124 | 0.257 | 0.277 | 0.154 |
| 4.51 | 0.287 | 0.885 | 0.209 | 0.107 | 0.508 | 0.540 | 0.092 |
| 4.71 | 0.329 | 0.943 | 0.284 | 0.184 | 0.683 | 0.674 | 0.175 |
| 4.91 | 0.213 | 0.881 | 0.434 | 0.179 | 0.529 | 0.822 | 0.324 |
| 5.11 | 0.118 | 0.650 | 0.357 | 0.145 | 0.353 | 0.582 | 0.235 |
| 5.31 | 0.100 | 0.835 | 0.235 | 0.104 | 0.329 | 0.559 | 0.109 |
| 5.51 | 0.135 | 0.807 | 0.216 | 0.147 | 0.389 | 0.615 | 0.150 |
| 5.71 | 0.329 | 0.614 | 0.283 | 0.419 | 0.513 | 0.608 | 0.319 |
| 5.91 | 0.121 | 0.068 | 0.045 | 0.122 | 0.114 | 0.079 | 0.079 |
| 6.11 | 0.002 | 0.001 | 0.000 | 0.002 | 0.001 | 0.000 | 0.001 |
| 6.31 | 0.013 | 0.023 | 0.020 | 0.028 | 0.020 | 0.016 | 0.013 |
| 6.51 | 0.150 | 0.233 | 0.183 | 0.252 | 0.188 | 0.169 | 0.171 |

### The (012) face

The slab has 78 atoms in 3 repeats of the crystal, and as cut is 16.1 Å thick. No thicker one was run in DFT.

This is VASP's electrostatic energy of an electron, averaged over planes, on the slab's own zero. Each pair is a height above the slab's middle in Å and the energy in eV.

```
−15.17 3.693; −14.67 3.693; −14.17 3.693; −13.67 3.693; −13.17 3.693; −12.67 3.693; −12.17 3.692; −11.67 3.692; −11.17 3.692; −10.67 3.692; −10.17 3.686; −9.67 3.657; −9.17 3.500; −8.67 2.675; −8.17 0.587; −7.67 −2.046; −7.17 −4.020; −6.67 −5.138; −6.17 −4.563; −5.67 −3.464; −5.17 −4.603; −4.67 −5.210; −4.17 −3.641; −3.67 −1.552; −3.17 0.279; −2.67 0.355; −2.17 −1.147; −1.67 −3.412; −1.17 −4.963; −0.67 −5.169; −0.17 −3.809; 0.33 −4.205; 0.83 −5.412; 1.33 −4.335; 1.83 −2.391; 2.33 −0.218; 2.83 0.314; 3.33 −0.477; 3.83 −2.839; 4.33 −4.550; 4.83 −5.356; 5.33 −4.237; 5.83 −3.845; 6.33 −5.061; 6.83 −4.968; 7.33 −3.036; 7.83 −0.931; 8.33 1.174; 8.83 2.872; 9.33 3.427; 9.83 3.532; 10.33 3.552; 10.83 3.555; 11.33 3.556; 11.83 3.556; 12.33 3.556; 12.83 3.556; 13.33 3.556; 13.83 3.556; 14.33 3.556; 14.83 3.556; 15.33 3.556
```

The vacuum level, read 1.5 Å from the cell's edge, is 3.693 eV below the slab and 3.556 above it. It changes by 0.000 eV over the next 0.7 Å inward.

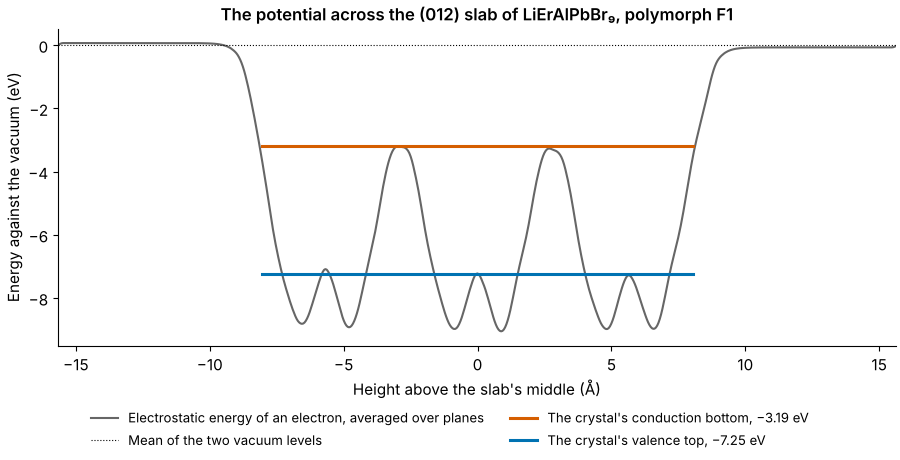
The potential across the (012) slab in r²SCAN+rVV10, with the crystal's band edges placed on it.

VASP printed the potential at each atom's core, and the levels at the k-points of the slab's highest filled one and its lowest empty one:

```
 average (electrostatic) potential at core
       1 -47.8233       2 -47.8094       3 -47.8332       4 -47.8480       5 -47.9196
       6 -47.9340       7 -86.0695       8 -86.2288       9 -86.3089      10 -86.2661
      11 -86.3821      12 -86.1979      13 -72.5665      14 -71.5955      15 -71.6898
      16 -72.2667      17 -72.0455      18 -72.1042      19 -72.2131      20 -72.5568
      21 -72.5162      22 -72.2659      23 -71.7836      24 -72.6490      25 -71.7313
      26 -72.5165      27 -72.3584      28 -72.0730      29 -72.1872      30 -72.6721
      31 -72.7782      32 -71.7161      33 -71.7372      34 -72.3401      35 -72.0886
      36 -72.5860      37 -72.2385      38 -72.6013      39 -72.5767      40 -72.4313
      41 -71.7645      42 -72.7868      43 -71.7682      44 -72.6203      45 -72.3668
      46 -72.1156      47 -72.2330      48 -72.7016      49 -72.8935      50 -71.8337
      51 -71.8234      52 -72.3585      53 -72.1140      54 -72.6305      55 -72.3420
      56 -72.6087      57 -72.5602      58 -72.4727      59 -71.8662      60 -72.8326
      61 -71.7884      62 -72.3869      63 -72.3814      64 -72.1218      65 -72.1925
      66 -72.5827      67 -44.7883      68 -44.9273      69 -44.8174      70 -44.9534
      71 -44.8672      72 -44.9932      73 -63.6045      74 -64.0013      75 -63.6868
      76 -64.0204      77 -63.8119      78 -63.9926

 k-point     1 :       0.0000    0.0000    0.0000
  band No.  band energies     occupation 
    280      -3.7204      2.00000
    281      -3.6795      2.00000
    282      -3.6057      2.00000
    283       0.5488      0.00000
    284       0.6707      0.00000
    285       0.7512      0.00000

 k-point     2 :       0.5000    0.0000    0.0000
  band No.  band energies     occupation 
    280      -3.7891      2.00000
    281      -3.7659      2.00000
    282      -3.6690      2.00000
    283       0.3910      0.00000
    284       0.4299      0.00000
    285       0.6049      0.00000
```

The potential at each atom's core, in eV, is compared with that at the same site of the crystal. The atoms marked as inner give the shift between the two zeros, and the others show how far the face's influence reaches.

| Atom | Height (Å) | In the slab | In the crystal | Shift | Inner |
| --- | --- | --- | --- | --- | --- |
| Br 13 | −8.03 | −72.567 | −69.743 | −2.824 |  |
| Br 14 | −7.82 | −71.596 | −68.697 | −2.898 |  |
| Br 15 | −7.53 | −71.690 | −68.707 | −2.983 |  |
| Br 16 | −7.30 | −72.267 | −69.297 | −2.970 |  |
| Br 18 | −7.09 | −72.104 | −69.527 | −2.578 |  |
| Br 17 | −6.96 | −72.046 | −69.037 | −3.009 |  |
| Pb 73 | −6.67 | −63.605 | −60.653 | −2.952 |  |
| Br 20 | −6.62 | −72.557 | −69.531 | −3.026 |  |
| Br 19 | −6.56 | −72.213 | −69.175 | −3.038 |  |
| Al 7 | −6.28 | −86.070 | −83.252 | −2.817 |  |
| Li 1 | −6.27 | −47.823 | −44.791 | −3.033 |  |
| Br 21 | −6.16 | −72.516 | −69.501 | −3.016 |  |
| Li 2 | −6.02 | −47.809 | −44.804 | −3.005 |  |
| Er 67 | −5.77 | −44.788 | −41.763 | −3.025 |  |
| Er 68 | −5.39 | −44.927 | −41.890 | −3.037 |  |
| Br 22 | −5.26 | −72.266 | −69.363 | −2.903 |  |
| Al 8 | −5.16 | −86.229 | −83.182 | −3.047 |  |
| Br 23 | −4.85 | −71.784 | −68.727 | −3.057 |  |
| Br 24 | −4.81 | −72.649 | −69.732 | −2.917 |  |
| Pb 74 | −4.56 | −64.001 | −60.944 | −3.057 |  |
| Br 25 | −4.50 | −71.731 | −68.715 | −3.016 |  |
| Br 26 | −4.37 | −72.516 | −69.518 | −2.998 |  |
| Br 27 | −4.22 | −72.358 | −69.307 | −3.051 |  |
| Br 28 | −3.94 | −72.073 | −69.052 | −3.021 |  |
| Br 29 | −3.40 | −72.187 | −69.158 | −3.029 |  |
| Br 30 | −3.36 | −72.672 | −69.616 | −3.056 |  |
| Br 31 | −2.37 | −72.778 | −69.743 | −3.035 | yes |
| Br 32 | −2.17 | −71.716 | −68.697 | −3.019 | yes |
| Br 33 | −1.82 | −71.737 | −68.707 | −3.030 | yes |
| Br 34 | −1.58 | −72.340 | −69.297 | −3.043 | yes |
| Br 35 | −1.31 | −72.089 | −69.037 | −3.052 | yes |
| Br 36 | −1.28 | −72.586 | −69.527 | −3.059 | yes |
| Pb 75 | −1.10 | −63.687 | −60.653 | −3.034 | yes |
| Br 37 | −0.89 | −72.239 | −69.175 | −3.063 | yes |
| Br 38 | −0.87 | −72.601 | −69.531 | −3.070 | yes |
| Al 9 | −0.54 | −86.309 | −83.252 | −3.056 | yes |
| Li 3 | −0.54 | −47.833 | −44.791 | −3.042 | yes |
| Br 39 | −0.48 | −72.577 | −69.501 | −3.076 | yes |
| Li 4 | −0.36 | −47.848 | −44.804 | −3.044 | yes |
| Er 69 | −0.06 | −44.817 | −41.763 | −3.054 | yes |
| Er 70 | 0.28 | −44.953 | −41.890 | −3.063 | yes |
| Br 40 | 0.47 | −72.431 | −69.363 | −3.069 | yes |
| Al 10 | 0.55 | −86.266 | −83.182 | −3.084 | yes |
| Br 41 | 0.76 | −71.764 | −68.727 | −3.038 | yes |
| Br 42 | 0.86 | −72.787 | −69.732 | −3.055 | yes |
| Pb 76 | 1.11 | −64.020 | −60.944 | −3.077 | yes |
| Br 43 | 1.21 | −71.768 | −68.715 | −3.053 | yes |
| Br 44 | 1.27 | −72.620 | −69.518 | −3.102 | yes |
| Br 45 | 1.49 | −72.367 | −69.307 | −3.060 | yes |
| Br 46 | 1.74 | −72.116 | −69.052 | −3.063 | yes |
| Br 47 | 2.27 | −72.233 | −69.158 | −3.075 | yes |
| Br 48 | 2.37 | −72.702 | −69.616 | −3.085 | yes |
| Br 49 | 3.34 | −72.894 | −69.743 | −3.151 |  |
| Br 50 | 3.50 | −71.834 | −68.697 | −3.137 |  |
| Br 51 | 3.85 | −71.823 | −68.707 | −3.116 |  |
| Br 52 | 4.12 | −72.359 | −69.297 | −3.062 |  |
| Br 54 | 4.37 | −72.630 | −69.527 | −3.104 |  |
| Br 53 | 4.40 | −72.114 | −69.037 | −3.077 |  |
| Pb 77 | 4.55 | −63.812 | −60.653 | −3.159 |  |
| Br 55 | 4.71 | −72.342 | −69.175 | −3.167 |  |
| Br 56 | 4.82 | −72.609 | −69.531 | −3.078 |  |
| Li 5 | 5.07 | −47.920 | −44.791 | −3.129 |  |
| Al 11 | 5.15 | −86.382 | −83.252 | −3.130 |  |
| Br 57 | 5.25 | −72.560 | −69.501 | −3.060 |  |
| Li 6 | 5.30 | −47.934 | −44.804 | −3.130 |  |
| Er 71 | 5.63 | −44.867 | −41.763 | −3.104 |  |
| Er 72 | 5.99 | −44.993 | −41.890 | −3.103 |  |
| Br 58 | 6.15 | −72.473 | −69.363 | −3.110 |  |
| Al 12 | 6.31 | −86.198 | −83.182 | −3.016 |  |
| Br 59 | 6.40 | −71.866 | −68.727 | −3.140 |  |
| Pb 78 | 6.60 | −63.993 | −60.944 | −3.049 |  |
| Br 60 | 6.60 | −72.833 | −69.732 | −3.101 |  |
| Br 61 | 6.85 | −71.788 | −68.715 | −3.073 |  |
| Br 62 | 7.12 | −72.387 | −69.518 | −2.869 |  |
| Br 63 | 7.19 | −72.381 | −69.307 | −3.074 |  |
| Br 64 | 7.45 | −72.122 | −69.052 | −3.070 |  |
| Br 65 | 7.94 | −72.192 | −69.158 | −3.035 |  |
| Br 66 | 8.07 | −72.583 | −69.616 | −2.966 |  |

The 26 inner atoms' mean shift is −3.058 eV, with a scatter of 0.014 about a slope that, if it went on, would drop 0.08 eV from the middle to a side.

So the crystal's valence top lies at −0.567 + (−3.058) = −3.625 eV on the slab's zero. The ionisation energy is 3.625 − (−3.625) = 7.249 eV, as the mean of 7.32 below and 7.18 above. The electron affinity is that less the gap, 7.249 − 4.061 = 3.188 eV.

At each point of the relaxation the driver returned the mean vacuum level and the held cores' mean potential, in eV.

| Point | Vacuum | Cores | Difference |
| --- | --- | --- | --- |
| 1 | 3.617 | −68.725 | 72.342 |
| 2 | 3.625 | −68.738 | 72.363 |

For both energies the error in eV is 0.014 for the inner cores' scatter, 0.075 for the field inside, 0.021 for the last step of the relaxation and 0.002 for the mesh, which combine as √(0.014² + 0.075² + 0.021² + 0.002²) = 0.079, with the mesh's taken from (001). The slab's highest filled level lies 0.02 eV above the crystal's valence top. Within the atoms' spheres it is 82% Br p, 14% Pb s and 3% Pb p, with 57% on the 35% of the atoms that lie within 2.5 Å of the outermost. The slab's lowest empty level lies 0.04 eV below the crystal's conduction bottom. Within the atoms' spheres it is 60% Pb p, 24% Br p and 5% Br d, with 8% on the 35% of the atoms that lie within 2.5 Å of the outermost.

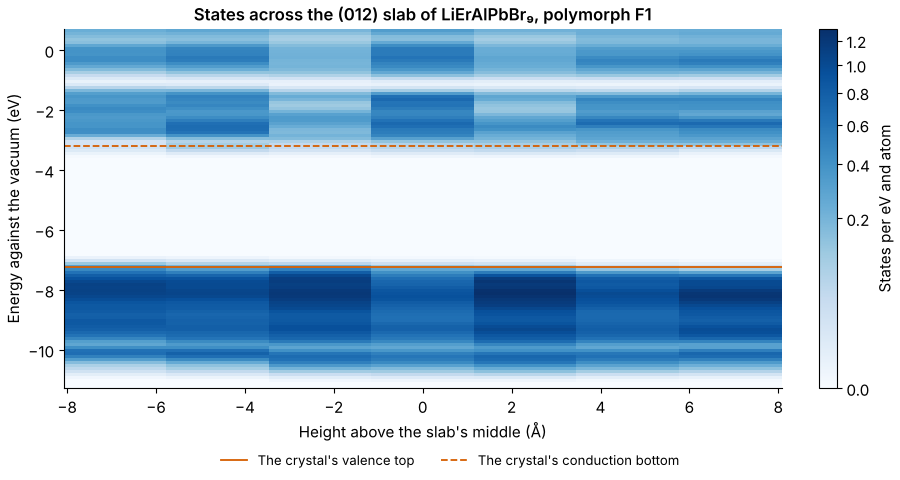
The density of states in slices across the (012) slab in r²SCAN+rVV10, counting only what lies within the atoms' spheres, with each atom shared between its two nearest slices. It comes from a 2×1×1 mesh with each level broadened by a Gaussian of 0.1 eV, so edges are blurred and a wide band can show false dips. The colour scale is stretched at its low end, so that faint states show.

These are the states per eV and atom near the edges, by slices of height in Å. Energies are in eV from the crystal's valence top.

| Energy | −8.1 to −5.8 | −5.8 to −3.5 | −3.5 to −1.2 | −1.2 to 1.2 | 1.2 to 3.5 | 3.5 to 5.8 | 5.8 to 8.1 |
| --- | --- | --- | --- | --- | --- | --- | --- |
| −2.38 | 0.476 | 0.607 | 0.716 | 0.574 | 0.801 | 0.635 | 0.716 |
| −2.18 | 0.702 | 0.721 | 0.858 | 0.699 | 0.957 | 0.776 | 0.952 |
| −1.98 | 0.815 | 0.791 | 0.942 | 0.762 | 0.988 | 0.781 | 0.917 |
| −1.78 | 0.856 | 0.775 | 0.848 | 0.652 | 0.844 | 0.705 | 0.779 |
| −1.58 | 0.783 | 0.726 | 0.844 | 0.658 | 0.904 | 0.696 | 0.855 |
| −1.38 | 0.851 | 0.816 | 1.001 | 0.729 | 1.040 | 0.779 | 0.942 |
| −1.18 | 0.893 | 0.863 | 1.083 | 0.822 | 1.159 | 0.906 | 1.101 |
| −0.98 | 1.037 | 1.027 | 1.182 | 0.930 | 1.265 | 0.981 | 1.233 |
| −0.78 | 1.097 | 1.051 | 1.184 | 0.878 | 1.287 | 0.954 | 1.162 |
| −0.58 | 1.092 | 0.999 | 1.111 | 0.748 | 1.179 | 0.834 | 1.002 |
| −0.38 | 0.917 | 0.904 | 1.124 | 0.661 | 1.157 | 0.813 | 0.864 |
| −0.18 | 0.626 | 0.520 | 0.797 | 0.412 | 0.554 | 0.351 | 0.286 |
| 0.02 | 0.304 | 0.189 | 0.222 | 0.120 | 0.101 | 0.035 | 0.022 |
| 0.22 | 0.022 | 0.012 | 0.006 | 0.003 | 0.003 | 0.001 | 0.000 |
| 0.42 | 0.000 | 0.000 | 0.000 | 0.000 | 0.000 | 0.000 | 0.000 |
| 0.62 | 0.000 | 0.000 | 0.000 | 0.000 | 0.000 | 0.000 | 0.000 |
| 0.82 | 0.000 | 0.000 | 0.000 | 0.000 | 0.000 | 0.000 | 0.000 |
| 2.62 | 0.000 | 0.000 | 0.000 | 0.000 | 0.000 | 0.000 | 0.000 |
| 2.82 | 0.000 | 0.000 | 0.000 | 0.000 | 0.000 | 0.000 | 0.000 |
| 3.02 | 0.000 | 0.000 | 0.000 | 0.000 | 0.000 | 0.000 | 0.000 |
| 3.22 | 0.000 | 0.000 | 0.000 | 0.000 | 0.000 | 0.000 | 0.000 |
| 3.42 | 0.000 | 0.000 | 0.000 | 0.000 | 0.000 | 0.000 | 0.000 |
| 3.62 | 0.000 | 0.000 | 0.000 | 0.000 | 0.000 | 0.000 | 0.000 |
| 3.82 | 0.001 | 0.007 | 0.003 | 0.007 | 0.010 | 0.007 | 0.002 |
| 4.02 | 0.021 | 0.102 | 0.042 | 0.060 | 0.079 | 0.076 | 0.050 |
| 4.22 | 0.019 | 0.071 | 0.080 | 0.139 | 0.140 | 0.225 | 0.236 |
| 4.42 | 0.243 | 0.392 | 0.207 | 0.485 | 0.244 | 0.312 | 0.357 |
| 4.62 | 0.423 | 0.665 | 0.188 | 0.564 | 0.397 | 0.373 | 0.448 |
| 4.82 | 0.381 | 0.647 | 0.295 | 0.698 | 0.380 | 0.675 | 0.692 |
| 5.02 | 0.346 | 0.435 | 0.345 | 0.529 | 0.264 | 0.473 | 0.378 |
| 5.22 | 0.434 | 0.359 | 0.208 | 0.476 | 0.126 | 0.336 | 0.294 |
| 5.42 | 0.407 | 0.479 | 0.112 | 0.617 | 0.138 | 0.390 | 0.401 |
| 5.62 | 0.344 | 0.477 | 0.196 | 0.697 | 0.248 | 0.484 | 0.488 |
| 5.82 | 0.320 | 0.388 | 0.171 | 0.335 | 0.174 | 0.162 | 0.200 |
| 6.02 | 0.063 | 0.056 | 0.013 | 0.018 | 0.011 | 0.009 | 0.014 |
| 6.22 | 0.002 | 0.003 | 0.003 | 0.006 | 0.004 | 0.005 | 0.004 |
| 6.42 | 0.039 | 0.061 | 0.074 | 0.148 | 0.097 | 0.120 | 0.106 |

### The (001) face

The slab has 26 atoms in 1 repeat of the crystal, and as cut is 15.3 Å thick. No thicker one was run in DFT.

This is VASP's electrostatic energy of an electron, averaged over planes, on the slab's own zero. Each pair is a height above the slab's middle in Å and the energy in eV.

```
−14.80 3.520; −14.30 3.520; −13.80 3.520; −13.30 3.520; −12.80 3.521; −12.30 3.521; −11.80 3.521; −11.30 3.520; −10.80 3.519; −10.30 3.516; −9.80 3.505; −9.30 3.453; −8.80 3.189; −8.30 1.797; −7.80 0.448; −7.30 0.140; −6.80 −1.433; −6.30 −6.132; −5.80 −6.514; −5.30 −2.251; −4.80 −1.956; −4.30 −3.673; −3.80 −3.155; −3.30 −1.982; −2.80 −3.228; −2.30 −2.711; −1.80 −0.257; −1.30 −2.142; −0.80 −4.237; −0.30 −3.639; 0.20 −3.249; 0.70 −5.100; 1.20 −4.217; 1.70 −1.655; 2.20 −3.497; 2.70 −3.601; 3.20 −1.348; 3.70 −1.960; 4.20 −3.364; 4.70 −2.833; 5.20 −2.043; 5.70 −6.058; 6.20 −7.296; 6.70 −3.334; 7.20 −0.294; 7.70 −0.043; 8.20 0.977; 8.70 2.707; 9.20 3.066; 9.70 3.139; 10.20 3.152; 10.70 3.154; 11.20 3.154; 11.70 3.154; 12.20 3.153; 12.70 3.153; 13.20 3.152; 13.70 3.152; 14.20 3.152; 14.70 3.152
```

The vacuum level, read 1.5 Å from the cell's edge, is 3.520 eV below the slab and 3.152 above it. It changes by 0.001 eV over the next 0.7 Å inward.

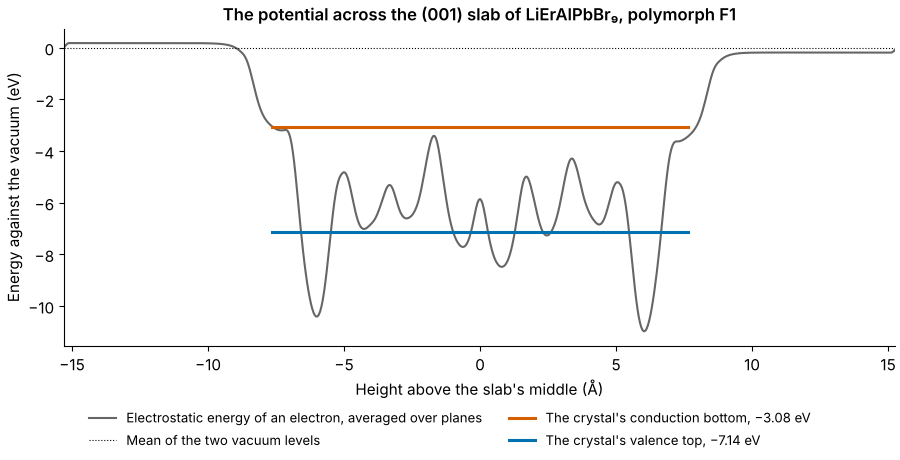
The potential across the (001) slab in r²SCAN+rVV10, with the crystal's band edges placed on it. The step at the cell's edge is the dipole correction.

VASP printed the potential at each atom's core, and the levels at the k-points of the slab's highest filled one and its lowest empty one:

```
 average (electrostatic) potential at core
       1 -47.9467       2 -47.9797       3 -86.1801       4 -86.4192       5 -72.1985
       6 -72.6873       7 -72.3809       8 -71.7606       9 -72.7684      10 -71.8938
      11 -71.8641      12 -71.8960      13 -72.5208      14 -72.2995      15 -72.5556
      16 -72.3109      17 -72.5890      18 -72.8276      19 -72.4304      20 -72.7895
      21 -72.8099      22 -72.5906      23 -44.9862      24 -45.1995      25 -63.7367
      26 -64.2296

 k-point     1 :       0.0000    0.0000    0.0000
  band No.  band energies     occupation 
     92      -3.9691      2.00000
     93      -3.7413      2.00000
     94      -3.7287      2.00000
     95       0.3355      0.00000
     96       0.7251      0.00000
     97       0.7866      0.00000

 k-point     3 :       0.0000    0.5000    0.0000
  band No.  band energies     occupation 
     92      -4.0473      2.00000
     93      -4.0153      2.00000
     94      -3.7722      2.00000
     95       0.3217      0.00000
     96       0.7220      0.00000
     97       0.8115      0.00000
```

The potential at each atom's core, in eV, is compared with that at the same site of the crystal. The atoms marked as inner give the shift between the two zeros, and the others show how far the face's influence reaches.

| Atom | Height (Å) | In the slab | In the crystal | Shift | Inner |
| --- | --- | --- | --- | --- | --- |
| Br 5 | −7.71 | −72.198 | −69.527 | −2.672 |  |
| Br 6 | −6.15 | −72.687 | −69.743 | −2.944 |  |
| Br 7 | −6.14 | −72.381 | −69.363 | −3.018 |  |
| Al 3 | −6.09 | −86.180 | −83.252 | −2.928 |  |
| Pb 25 | −5.19 | −63.737 | −60.653 | −3.084 |  |
| Br 8 | −4.13 | −71.761 | −68.697 | −3.064 |  |
| Br 9 | −4.01 | −72.768 | −69.732 | −3.037 |  |
| Li 1 | −3.18 | −47.947 | −44.791 | −3.156 |  |
| Br 10 | −2.73 | −71.894 | −68.727 | −3.167 | yes |
| Br 11 | −2.50 | −71.864 | −68.707 | −3.157 | yes |
| Li 2 | −1.86 | −47.980 | −44.804 | −3.175 | yes |
| Br 12 | −0.82 | −71.896 | −68.715 | −3.181 | yes |
| Br 13 | −0.76 | −72.521 | −69.297 | −3.224 | yes |
| Er 23 | −0.06 | −44.986 | −41.763 | −3.223 | yes |
| Br 14 | 0.78 | −72.299 | −69.037 | −3.263 | yes |
| Br 15 | 0.82 | −72.556 | −69.307 | −3.248 | yes |
| Er 24 | 1.76 | −45.200 | −41.890 | −3.309 | yes |
| Br 16 | 2.46 | −72.311 | −69.052 | −3.259 | yes |
| Br 17 | 2.74 | −72.589 | −69.175 | −3.414 | yes |
| Br 18 | 4.04 | −72.828 | −69.531 | −3.296 |  |
| Br 19 | 4.25 | −72.430 | −69.158 | −3.273 |  |
| Pb 26 | 5.31 | −64.230 | −60.944 | −3.286 |  |
| Al 4 | 6.09 | −86.419 | −83.182 | −3.237 |  |
| Br 20 | 6.17 | −72.790 | −69.501 | −3.289 |  |
| Br 21 | 6.23 | −72.810 | −69.616 | −3.194 |  |
| Br 22 | 7.72 | −72.591 | −69.518 | −3.072 |  |

The 11 inner atoms' mean shift is −3.238 eV, with a scatter of 0.034 about a slope that, if it went on, would drop 0.26 eV from the middle to a side.

So the crystal's valence top lies at −0.567 + (−3.238) = −3.805 eV on the slab's zero. The ionisation energy is 3.336 − (−3.805) = 7.141 eV, as the mean of 7.32 below and 6.96 above. The electron affinity is that less the gap, 7.141 − 4.061 = 3.080 eV.

To test the mesh, the slab's starting geometry is run on 2×2×1 and on 3×3×1. The cores' potentials and the planar averages, on each in turn:

```
 average (electrostatic) potential at core
       1 -47.9807       2 -48.0078       3 -86.1474       4 -86.4691       5 -72.1117
       6 -72.6486       7 -72.3351       8 -71.7798       9 -72.7768      10 -71.9167
      11 -71.8836      12 -71.9328      13 -72.5427      14 -72.3275      15 -72.5755
      16 -72.3310      17 -72.6131      18 -72.8600      19 -72.4618      20 -72.8272
      21 -72.8496      22 -72.6190      23 -45.0096      24 -45.2208      25 -63.7262
      26 -64.3040

−13.80 3.582; −12.30 3.583; −10.80 3.582; −9.30 3.505; −7.80 0.463; −6.30 −6.264; −4.80 −2.094; −3.30 −1.786; −1.80 −0.280; −0.30 −3.665; 1.20 −4.242; 2.70 −3.600; 4.20 −3.370; 5.70 −5.306; 7.20 −0.450; 8.70 2.585; 10.20 3.121; 11.70 3.125; 13.20 3.125

 average (electrostatic) potential at core
       1 -47.9800       2 -48.0071       3 -86.1458       4 -86.4705       5 -72.1114
       6 -72.6479       7 -72.3349       8 -71.7786       9 -72.7754      10 -71.9161
      11 -71.8832      12 -71.9336      13 -72.5451      14 -72.3307      15 -72.5784
      16 -72.3343      17 -72.6159      18 -72.8624      19 -72.4643      20 -72.8304
      21 -72.8530      22 -72.6220      23 -45.0076      24 -45.2203      25 -63.7250
      26 -64.3056

−13.80 3.583; −12.30 3.583; −10.80 3.583; −9.30 3.506; −7.80 0.464; −6.30 −6.263; −4.80 −2.093; −3.30 −1.786; −1.80 −0.281; −0.30 −3.666; 1.20 −4.243; 2.70 −3.602; 4.20 −3.371; 5.70 −5.308; 7.20 −0.451; 8.70 2.584; 10.20 3.121; 11.70 3.125; 13.20 3.126
```

The vacuum level less the inner cores' mean is 3.353 − (−65.124) = 68.477 eV on the first, and 3.354 − (−65.125) = 68.479 on the second.

At each point of the relaxation the driver returned the mean vacuum level and the held cores' mean potential, in eV.

| Point | Vacuum | Cores | Difference |
| --- | --- | --- | --- |
| 1 | 3.354 | −65.124 | 68.478 |
| 2 | 3.336 | −65.100 | 68.436 |

For both energies the error in eV is 0.034 for the inner cores' scatter, 0.265 for the field inside, 0.042 for the last step of the relaxation and 0.002 for the mesh, which combine as √(0.034² + 0.265² + 0.042² + 0.002²) = 0.270. The slab's highest filled level lies 0.08 eV above the crystal's valence top. Within the atoms' spheres it is 93% Br p and 5% Pb s, with 7% on the 35% of the atoms that lie within 2.5 Å of the outermost. The slab's lowest empty level lies 0.07 eV above the crystal's conduction bottom. Within the atoms' spheres it is 58% Pb p, 26% Br p and 6% Br s, with 73% on the 35% of the atoms that lie within 2.5 Å of the outermost.

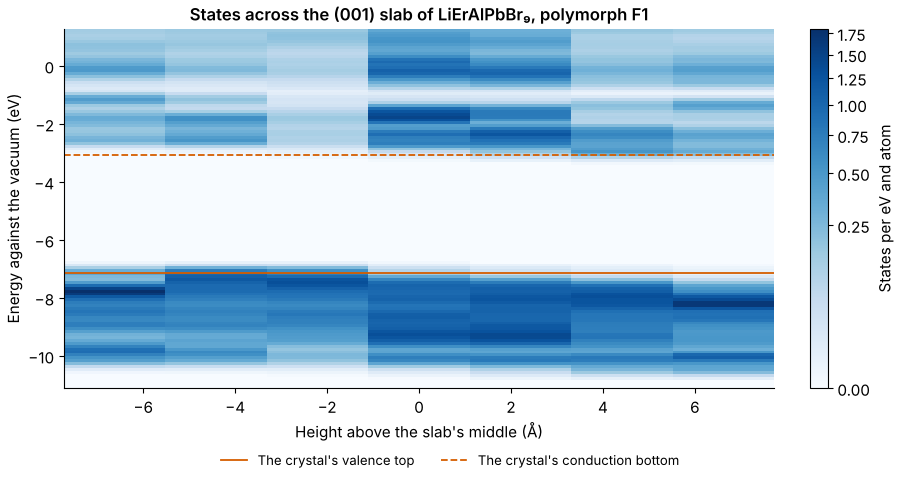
The density of states in slices across the (001) slab in r²SCAN+rVV10, counting only what lies within the atoms' spheres, with each atom shared between its two nearest slices. It comes from a 2×2×1 mesh with each level broadened by a Gaussian of 0.1 eV, so edges are blurred and a wide band can show false dips. The colour scale is stretched at its low end, so that faint states show.

These are the states per eV and atom near the edges, by slices of height in Å. Energies are in eV from the crystal's valence top.

| Energy | −7.7 to −5.5 | −5.5 to −3.3 | −3.3 to −1.1 | −1.1 to 1.1 | 1.1 to 3.3 | 3.3 to 5.5 | 5.5 to 7.7 |
| --- | --- | --- | --- | --- | --- | --- | --- |
| −2.32 | 0.349 | 0.404 | 0.443 | 1.100 | 1.262 | 0.719 | 0.512 |
| −2.12 | 0.301 | 0.355 | 0.483 | 1.316 | 1.400 | 0.821 | 0.492 |
| −1.92 | 0.594 | 0.607 | 0.567 | 1.078 | 1.189 | 0.742 | 0.537 |
| −1.72 | 0.748 | 0.676 | 0.709 | 1.020 | 1.077 | 0.767 | 0.650 |
| −1.52 | 0.656 | 0.621 | 0.749 | 1.110 | 0.997 | 0.824 | 0.887 |
| −1.32 | 0.834 | 0.710 | 0.773 | 0.980 | 1.040 | 0.888 | 0.904 |
| −1.12 | 0.705 | 0.609 | 0.625 | 0.841 | 1.037 | 1.210 | 1.666 |
| −0.92 | 0.913 | 0.724 | 0.784 | 1.039 | 1.228 | 1.241 | 1.382 |
| −0.72 | 1.608 | 0.865 | 0.865 | 0.957 | 1.115 | 1.271 | 0.858 |
| −0.52 | 1.493 | 0.956 | 1.065 | 1.003 | 1.086 | 1.055 | 0.505 |
| −0.32 | 0.463 | 1.050 | 1.311 | 0.929 | 0.771 | 0.510 | 0.189 |
| −0.12 | 0.254 | 1.086 | 0.950 | 0.353 | 0.165 | 0.061 | 0.014 |
| 0.08 | 0.320 | 0.769 | 0.574 | 0.091 | 0.031 | 0.011 | 0.003 |
| 0.28 | 0.018 | 0.050 | 0.043 | 0.007 | 0.003 | 0.001 | 0.000 |
| 0.48 | 0.000 | 0.000 | 0.000 | 0.000 | 0.000 | 0.000 | 0.000 |
| 0.68 | 0.000 | 0.000 | 0.000 | 0.000 | 0.000 | 0.000 | 0.000 |
| 0.88 | 0.000 | 0.000 | 0.000 | 0.000 | 0.000 | 0.000 | 0.000 |
| 2.68 | 0.000 | 0.000 | 0.000 | 0.000 | 0.000 | 0.000 | 0.000 |
| 2.88 | 0.000 | 0.000 | 0.000 | 0.000 | 0.000 | 0.000 | 0.000 |
| 3.08 | 0.000 | 0.000 | 0.000 | 0.000 | 0.000 | 0.000 | 0.000 |
| 3.28 | 0.000 | 0.000 | 0.000 | 0.000 | 0.000 | 0.000 | 0.000 |
| 3.48 | 0.000 | 0.000 | 0.000 | 0.000 | 0.000 | 0.000 | 0.000 |
| 3.68 | 0.000 | 0.000 | 0.000 | 0.000 | 0.000 | 0.000 | 0.000 |
| 3.88 | 0.000 | 0.000 | 0.000 | 0.000 | 0.003 | 0.012 | 0.007 |
| 4.08 | 0.000 | 0.000 | 0.002 | 0.019 | 0.105 | 0.341 | 0.220 |
| 4.28 | 0.008 | 0.014 | 0.014 | 0.187 | 0.277 | 0.467 | 0.296 |
| 4.48 | 0.189 | 0.330 | 0.095 | 0.733 | 0.781 | 0.412 | 0.237 |
| 4.68 | 0.267 | 0.455 | 0.106 | 0.732 | 1.011 | 0.597 | 0.383 |
| 4.88 | 0.176 | 0.303 | 0.120 | 0.777 | 1.083 | 0.592 | 0.315 |
| 5.08 | 0.236 | 0.354 | 0.100 | 0.452 | 0.445 | 0.225 | 0.108 |
| 5.28 | 0.333 | 0.569 | 0.158 | 1.275 | 0.550 | 0.093 | 0.113 |
| 5.48 | 0.245 | 0.323 | 0.124 | 1.381 | 0.784 | 0.098 | 0.119 |
| 5.68 | 0.113 | 0.060 | 0.058 | 0.921 | 0.633 | 0.188 | 0.346 |
| 5.88 | 0.358 | 0.151 | 0.022 | 0.106 | 0.087 | 0.162 | 0.340 |
| 6.08 | 0.337 | 0.141 | 0.018 | 0.021 | 0.018 | 0.014 | 0.027 |
| 6.28 | 0.023 | 0.010 | 0.004 | 0.022 | 0.022 | 0.007 | 0.010 |
| 6.48 | 0.023 | 0.016 | 0.028 | 0.198 | 0.268 | 0.107 | 0.162 |

### The hybrid's correction

A semilocal functional usually puts a crystal's filled levels too high and its gap too narrow. The effect of the hybrid HSE06 is found on a thin slab of 26 atoms cut on (011) and relaxed in PET-MAD, and on the crystal. Each is run in both functionals at one geometry, cutoff (500 eV) and mesh, so that those errors cancel. The slab gives the move of the valence top against the vacuum, and the crystal the change of the gap.

The thin slab in r²SCAN+rVV10, with its cycles, its levels at the two edges and its planar average:

```
       N       E                     dE             d eps       ncg     rms          rms(c)
DAV:   1    -0.474171000555E+03   -0.47417E+03   -0.41286E+00   720   0.119E+01    0.283E+00
DAV:   2    -0.474178450331E+03   -0.74498E-02   -0.52998E-01   765   0.239E+00    0.260E+00
DAV:   3    -0.474143201527E+03    0.35249E-01   -0.85753E-02   825   0.126E+00    0.175E+00
DAV:   4    -0.474141516482E+03    0.16850E-02   -0.10944E-01   780   0.124E+00    0.723E-01
DAV:   5    -0.474137196530E+03    0.43200E-02   -0.42673E-02   720   0.656E-01    0.423E-01
DAV:   6    -0.474135938265E+03    0.12583E-02   -0.50251E-03   795   0.284E-01    0.119E-01
DAV:   7    -0.474135841941E+03    0.96324E-04   -0.17603E-03   735   0.147E-01    0.110E-01
DAV:   8    -0.474135276077E+03    0.56586E-03   -0.61151E-04   765   0.101E-01    0.845E-02
DAV:   9    -0.474134623354E+03    0.65272E-03   -0.12380E-03   750   0.175E-01    0.587E-02
DAV:  10    -0.474134784098E+03   -0.16074E-03   -0.72335E-04   825   0.108E-01    0.389E-02
DAV:  11    -0.474135114857E+03   -0.33076E-03   -0.67369E-04   780   0.890E-02    0.223E-02
DAV:  12    -0.474135256558E+03   -0.14170E-03   -0.12971E-04   735   0.425E-02    0.209E-02
DAV:  13    -0.474135632684E+03   -0.37613E-03   -0.10215E-04   570   0.455E-02    0.135E-02
DAV:  14    -0.474135795188E+03   -0.16250E-03   -0.65282E-05   660   0.295E-02    0.101E-02
DAV:  15    -0.474135956602E+03   -0.16141E-03   -0.19514E-05   450   0.214E-02    0.664E-03
DAV:  16    -0.474136154878E+03   -0.19828E-03   -0.54318E-05   615   0.277E-02    0.582E-03
DAV:  17    -0.474136217741E+03   -0.62863E-04   -0.61149E-06   390   0.167E-02    0.587E-03
DAV:  18    -0.474136253776E+03   -0.36035E-04   -0.31540E-06   390   0.175E-02    0.576E-03
DAV:  19    -0.474136383257E+03   -0.12948E-03   -0.34129E-05   525   0.208E-02    0.382E-03
DAV:  20    -0.474136415405E+03   -0.32148E-04   -0.39992E-06   420   0.143E-02    0.379E-03
DAV:  21    -0.474136433970E+03   -0.18565E-04   -0.14976E-06   345   0.127E-02    0.209E-03
DAV:  22    -0.474136482552E+03   -0.48582E-04   -0.45441E-06   420   0.131E-02    0.344E-03
DAV:  23    -0.474136493801E+03   -0.11249E-04   -0.24372E-06   420   0.174E-02    0.299E-03
DAV:  24    -0.474136504855E+03   -0.11054E-04   -0.21384E-06   285   0.112E-02    0.292E-03
DAV:  25    -0.474136526889E+03   -0.22033E-04   -0.16490E-06   420   0.145E-02    0.151E-03
DAV:  26    -0.474136532264E+03   -0.53749E-05   -0.12085E-06   285   0.900E-03
   1 F= -.47413653E+03 E0= -.47413653E+03  d E =-.351075E-35

 k-point     1 :       0.0000    0.0000    0.0000
  band No.  band energies     occupation 
     92      -5.4660      2.00000
     93      -5.4168      2.00000
     94      -5.3254      2.00000
     95      -0.7689      0.00000
     96      -0.6860      0.00000
     97      -0.4910      0.00000

 k-point     2 :       0.5000    0.0000    0.0000
  band No.  band energies     occupation 
     92      -5.4827      2.00000
     93      -5.4440      2.00000
     94      -5.3464      2.00000
     95      -1.1211      0.00000
     96      -0.8787      0.00000
     97      -0.7168      0.00000

−10.41 2.138; −9.91 2.138; −9.41 2.138; −8.91 2.138; −8.41 2.138; −7.91 2.138; −7.41 2.138; −6.91 2.138; −6.41 2.138; −5.91 2.137; −5.41 2.132; −4.91 2.106; −4.41 1.968; −3.91 1.233; −3.41 −0.349; −2.91 −1.822; −2.41 −3.867; −1.91 −5.737; −1.41 −6.018; −0.91 −5.307; −0.41 −5.536; 0.09 −5.302; 0.59 −5.737; 1.09 −5.746; 1.59 −6.287; 2.09 −4.891; 2.59 −2.624; 3.09 −1.013; 3.59 0.312; 4.09 1.704; 4.59 2.076; 5.09 2.147; 5.59 2.161; 6.09 2.163; 6.59 2.164; 7.09 2.164; 7.59 2.164; 8.09 2.164; 8.59 2.164; 9.09 2.163; 9.59 2.163; 10.09 2.163; 10.59 2.163
```

The crystal in r²SCAN+rVV10:

```
       N       E                     dE             d eps       ncg     rms          rms(c)
DAV:   1    -0.475433220497E+03   -0.47543E+03   -0.42140E+00  1380   0.115E+01    0.284E+00
DAV:   2    -0.475425758904E+03    0.74616E-02   -0.23659E-01  1590   0.220E+00    0.203E+00
DAV:   3    -0.475421861522E+03    0.38974E-02   -0.88339E-02  1575   0.144E+00    0.449E-01
DAV:   4    -0.475421593195E+03    0.26833E-03   -0.25203E-02  1425   0.532E-01    0.321E-01
DAV:   5    -0.475421271084E+03    0.32211E-03   -0.32600E-03  1650   0.209E-01    0.130E-01
DAV:   6    -0.475421307784E+03   -0.36699E-04   -0.51079E-04  1395   0.751E-02    0.110E-01
DAV:   7    -0.475421358454E+03   -0.50670E-04   -0.25730E-04  1515   0.580E-02    0.409E-02
DAV:   8    -0.475421331212E+03    0.27242E-04   -0.47364E-05  1230   0.237E-02    0.195E-02
DAV:   9    -0.475421333374E+03   -0.21622E-05   -0.36709E-06   615   0.136E-02
   1 F= -.47542133E+03 E0= -.47542133E+03  d E =-.183067E-29

 k-point     1 :       0.0000    0.0000    0.0000
  band No.  band energies     occupation 
     92      -0.8283      2.00000
     93      -0.6760      2.00000
     94      -0.5675      2.00000
     95       3.7794      0.00000
     96       3.8492      0.00000
     97       4.0818      0.00000

 k-point     2 :       0.5000    0.0000    0.0000
  band No.  band energies     occupation 
     92      -0.8082      2.00000
     93      -0.7775      2.00000
     94      -0.6636      2.00000
     95       3.5003      0.00000
     96       3.7531      0.00000
     97       3.9103      0.00000
```

The thin slab in HSE06, with its cycles, its levels at the two edges and its planar average:

```
       N       E                     dE             d eps       ncg     rms          rms(c)
DAV:   1    -0.115101851582E+03   -0.11510E+03   -0.85729E+00   840   0.237E+01    0.102E+01
DAV:   2    -0.115074150519E+03    0.27701E-01   -0.38135E-01   750   0.339E+00    0.897E+00
DAV:   3    -0.115321748198E+03   -0.24760E+00   -0.35400E+00   810   0.152E+01    0.789E+00
DAV:   4    -0.114949866831E+03    0.37188E+00   -0.88325E-01   765   0.913E+00    0.164E+00
DAV:   5    -0.114973884565E+03   -0.24018E-01   -0.27431E-02   660   0.878E-01    0.328E+00
DAV:   6    -0.114956275873E+03    0.17609E-01   -0.12996E-01   840   0.248E+00    0.100E+00
DAV:   7    -0.114960514832E+03   -0.42390E-02   -0.14915E-02   765   0.357E-01    0.855E-01
DAV:   8    -0.114960955603E+03   -0.44077E-03   -0.10002E-03   945   0.125E-01    0.913E-01
DAV:   9    -0.114958669622E+03    0.22860E-02   -0.11843E-03   810   0.201E-01    0.809E-01
DAV:  10    -0.114956584246E+03    0.20854E-02   -0.64209E-03   825   0.449E-01    0.243E-01
DAV:  11    -0.114956869152E+03   -0.28491E-03   -0.87063E-04   780   0.991E-02    0.213E-01
DAV:  12    -0.114956888714E+03   -0.19562E-04   -0.65358E-05   840   0.374E-02    0.175E-01
DAV:  13    -0.114956980699E+03   -0.91985E-04   -0.97628E-05   810   0.603E-02    0.128E-01
DAV:  14    -0.114956979358E+03    0.13414E-05   -0.66550E-05   750   0.669E-02    0.490E-02
DAV:  15    -0.114956973344E+03    0.60143E-05   -0.10788E-05   615   0.169E-02    0.410E-02
DAV:  16    -0.114956975624E+03   -0.22809E-05   -0.21025E-06   375   0.117E-02
   1 F= -.11495698E+03 E0= -.11495698E+03  d E =-.482415E-30

 k-point     1 :       0.0000    0.0000    0.0000
  band No.  band energies     occupation 
     92      -5.9400      2.00000
     93      -5.8970      2.00000
     94      -5.6999      2.00000
     95      -0.6289      0.00000
     96      -0.5038      0.00000
     97      -0.3072      0.00000

 k-point     2 :       0.5000    0.0000    0.0000
  band No.  band energies     occupation 
     92      -5.9554      2.00000
     93      -5.9228      2.00000
     94      -5.7286      2.00000
     95      -0.9691      0.00000
     96      -0.7201      0.00000
     97      -0.4965      0.00000

−10.41 2.137; −9.91 2.137; −9.41 2.137; −8.91 2.137; −8.41 2.137; −7.91 2.136; −7.41 2.136; −6.91 2.136; −6.41 2.136; −5.91 2.135; −5.41 2.130; −4.91 2.103; −4.41 1.964; −3.91 1.227; −3.41 −0.356; −2.91 −1.828; −2.41 −3.871; −1.91 −5.743; −1.41 −6.007; −0.91 −5.297; −0.41 −5.543; 0.09 −5.315; 0.59 −5.721; 1.09 −5.719; 1.59 −6.275; 2.09 −4.891; 2.59 −2.625; 3.09 −1.019; 3.59 0.308; 4.09 1.702; 4.59 2.074; 5.09 2.146; 5.59 2.160; 6.09 2.163; 6.59 2.164; 7.09 2.164; 7.59 2.164; 8.09 2.164; 8.59 2.165; 9.09 2.165; 9.59 2.165; 10.09 2.165; 10.59 2.165
```

The crystal in HSE06:

```
       N       E                     dE             d eps       ncg     rms          rms(c)
DAV:   1    -0.114915887657E+03   -0.11492E+03   -0.84811E+00  1680   0.238E+01    0.101E+01
DAV:   2    -0.114889819428E+03    0.26068E-01   -0.38163E-01  1500   0.343E+00    0.894E+00
DAV:   3    -0.115142909156E+03   -0.25309E+00   -0.34596E+00  1605   0.154E+01    0.793E+00
DAV:   4    -0.114764358530E+03    0.37855E+00   -0.96935E-01  1560   0.977E+00    0.189E+00
DAV:   5    -0.114788616388E+03   -0.24258E-01   -0.29076E-02  1365   0.865E-01    0.361E+00
DAV:   6    -0.114775220246E+03    0.13396E-01   -0.93732E-02  1560   0.219E+00    0.110E+00
DAV:   7    -0.114778254632E+03   -0.30344E-02   -0.12268E-02  1605   0.344E-01    0.820E-01
DAV:   8    -0.114778677646E+03   -0.42301E-03   -0.83223E-04  1710   0.108E-01    0.893E-01
DAV:   9    -0.114776152346E+03    0.25253E-02   -0.20712E-03  1575   0.293E-01    0.708E-01
DAV:  10    -0.114775185668E+03    0.96668E-03   -0.39796E-03  1575   0.342E-01    0.267E-01
DAV:  11    -0.114775361726E+03   -0.17606E-03   -0.53421E-04  1575   0.774E-02    0.243E-01
DAV:  12    -0.114775368097E+03   -0.63713E-05   -0.44871E-05  1710   0.283E-02    0.215E-01
DAV:  13    -0.114775411317E+03   -0.43220E-04   -0.13050E-04  1575   0.759E-02    0.129E-01
DAV:  14    -0.114775363342E+03    0.47975E-04   -0.11788E-04  1485   0.923E-02    0.150E-02
DAV:  15    -0.114775364340E+03   -0.99868E-06   -0.17942E-05  1410   0.171E-02
   1 F= -.11477536E+03 E0= -.11477536E+03  d E =-.366660-122

 k-point     1 :       0.0000    0.0000    0.0000
  band No.  band energies     occupation 
     92      -1.2657      2.00000
     93      -1.0433      2.00000
     94      -1.0023      2.00000
     95       3.9769      0.00000
     96       4.0586      0.00000
     97       4.2935      0.00000

 k-point     2 :       0.5000    0.0000    0.0000
  band No.  band energies     occupation 
     92      -1.2475      2.00000
     93      -1.1621      2.00000
     94      -1.0874      2.00000
     95       3.6864      0.00000
     96       3.9470      0.00000
     97       4.1635      0.00000
```

| eV | r²SCAN+rVV10 | HSE06 |
| --- | --- | --- |
| Slab (2×1×1): vacuum level | 2.151 | 2.151 |
| Slab: highest filled level | −5.325 | −5.700 |
| Slab: their difference | 7.476 | 7.851 |
| Crystal (2×2×1): highest filled level | −0.568 | −1.002 |
| Crystal: lowest empty level | 3.500 | 3.686 |
| Crystal: gap on that mesh | 4.068 | 4.688 |

HSE06 changes the ionisation energy by 7.851 − 7.476 = +0.375 eV, and the gap by +0.620 eV, to 4.68. The electron affinity therefore changes by −0.245 eV. These changes are applied to every face, which assumes that the thin slab's levels respond as the crystal's do. As a test, the thin slab's own gap goes from 4.204 to 4.731 eV, a change that differs from the crystal's by 0.093 eV. That is taken as the error of the shift, though it tests the gap and not the valence top alone.

### The alignment

| Face | Ionisation energy, r²SCAN+rVV10 (eV) | Electron affinity (eV) | Ionisation energy, shifted by HSE06 (eV) | Electron affinity (eV) |
| --- | --- | --- | --- | --- |
| (011) | 7.29 | 3.23 | 7.66 | 2.98 |
| (012) | 7.25 | 3.19 | 7.62 | 2.94 |
| (001) | 7.14 | 3.08 | 7.52 | 2.83 |

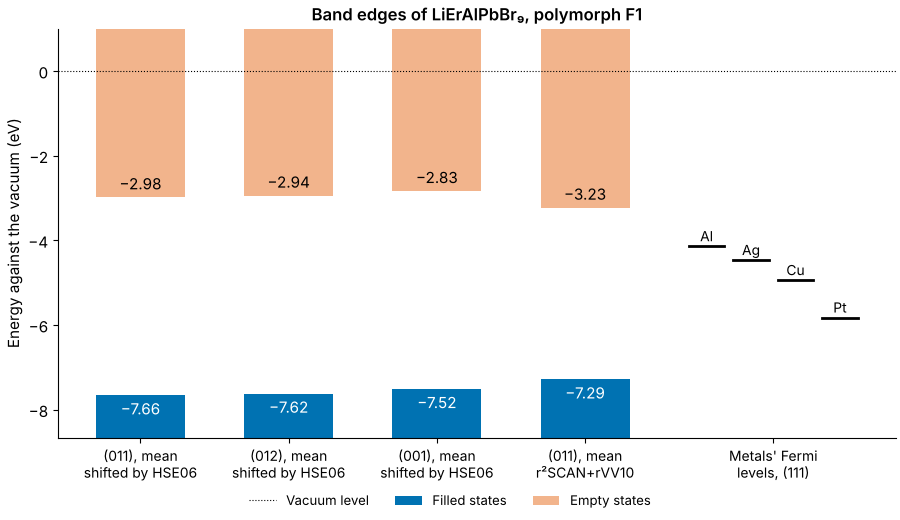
The band edges against the vacuum, face by face, beside the Fermi levels of metals as calculated in r²SCAN+rVV10. A mean is that of a slab's two unlike sides.

In r²SCAN+rVV10 the (011) slab has no state as much as 0.15 eV inside the crystal's gap, on its k-mesh.

By the Schottky–Mott rule a metal of work function Φ has a barrier of Φ less the affinity for electrons, and of the ionisation energy less Φ for holes. A negative barrier means that carriers spill in. Real interfaces have states of their own, which draw the barriers toward a common value. The metals' work functions come from (111) slabs, calculated in r²SCAN+rVV10 by the same method. For each, the Fermi level and the planar average were:

```
Al, 9 layers, 20×20×1 mesh

 E-fermi :   4.0038     XC(G=0):  -7.6679     alpha+bet : -9.9940

−14.64 8.146; −13.14 8.146; −11.64 8.032; −10.14 3.371; −8.64 −3.695; −7.14 −11.490; −5.64 3.044; −4.14 −6.661; −2.64 −9.401; −1.14 3.188; 0.36 −9.142; 1.86 −6.858; 3.36 3.047; 4.86 −11.383; 6.36 −4.547; 7.86 2.814; 9.36 −13.411; 10.86 7.278; 12.36 8.130; 13.86 8.147; 15.36 8.145
```

So Al has 8.146 − (4.004) = 4.14 eV.

```
Ag, 9 layers, 20×20×1 mesh

 E-fermi :   3.0705     XC(G=0):  -8.9833     alpha+bet : -6.3007

−15.12 7.538; −13.62 7.537; −12.12 7.489; −10.62 5.384; −9.12 −10.134; −7.62 −4.396; −6.12 2.654; −4.62 −13.264; −3.12 0.235; −1.62 −0.237; −0.12 −13.071; 1.38 2.918; 2.88 −5.026; 4.38 −9.917; 5.88 3.656; 7.38 −9.875; 8.88 −4.741; 10.38 3.585; 11.88 7.450; 13.38 7.536; 14.88 7.538
```

So Ag has 7.538 − (3.070) = 4.47 eV.

```
Cu, 10 layers, 22×22×1 mesh

 E-fermi :   1.7365     XC(G=0):  -9.4817     alpha+bet : -7.3724

−14.81 6.679; −13.31 6.674; −11.81 6.627; −10.31 4.255; −8.81 −5.879; −7.31 −8.695; −5.81 −1.137; −4.31 0.255; −2.81 −7.567; −1.31 −7.301; 0.19 0.661; 1.69 −1.623; 3.19 −9.003; 4.69 −5.147; 6.19 1.355; 7.69 −3.765; 9.19 −9.046; 10.69 5.743; 12.19 6.656; 13.69 6.675; 15.19 6.680
```

So Cu has 6.679 − (1.736) = 4.94 eV.

```
Pt, 9 layers, 20×20×1 mesh

 E-fermi :   4.3449     XC(G=0): -10.1580     alpha+bet : -9.2344

−14.69 10.172; −13.19 10.170; −11.69 10.127; −10.19 6.765; −8.69 −10.223; −7.19 −10.721; −5.69 3.965; −4.19 −12.144; −2.69 −10.215; −1.19 3.995; 0.31 −12.902; 1.81 −9.117; 3.31 3.831; 4.81 −13.684; 6.31 −8.427; 7.81 4.113; 9.31 −14.334; 10.81 9.616; 12.31 10.164; 13.81 10.171; 15.31 10.172
```

So Pt has 10.172 − (4.345) = 5.83 eV.

The barriers are those on (011), as the mean of its two sides, in the HSE06-shifted levels, whose ionisation energy is 7.66 eV and affinity 2.98 eV. Another face's differ as its edges do.

| Metal | Φ on (111) (eV) | Barrier for electrons (eV) | Barrier for holes (eV) |
| --- | --- | --- | --- |
| Al | 4.14 | 1.16 | 3.52 |
| Ag | 4.47 | 1.48 | 3.20 |
| Cu | 4.94 | 1.96 | 2.72 |
| Pt | 5.83 | 2.84 | 1.84 |

### Wall times

VASP, r²SCAN+rVV10: the crystal of 26 atoms on a 4×3×2 mesh took 12 minutes on a machine with 16 CPU cores. VASP, HSE06 and r²SCAN+rVV10 together: the crystal of 26 atoms on a 2×2×1 mesh took 9 minutes on a machine with 60 CPU cores. VASP, HSE06 and r²SCAN+rVV10 together: the thin slab of 26 atoms on a 2×1×1 mesh took 17 minutes on half of a machine with 60 CPU cores.

### Result

On (011), the lowest of the faces that give band edges in DFT, the ionisation energy is 7.66 ± 0.10 eV and the electron affinity 2.98 ± 0.10 eV in the HSE06-shifted levels, with a gap of 4.68 eV. These are the means of its two unlike sides. The error in eV is 0.013 for the inner cores' scatter, 0.031 for the field inside, 0.011 for the last step of the relaxation, 0.002 for the mesh and 0.093 for the hybrid's shift, which combine as √(0.013² + 0.031² + 0.011² + 0.002² + 0.093²) = 0.100, and leaves out the functional's own. In r²SCAN+rVV10 they are 7.29 and 3.23 eV, which shows how much the functional matters. In the HSE06-shifted levels they are 7.62 and 2.94 eV on (012) and 7.52 and 2.83 eV on (001).

By the Schottky–Mott rule, which ignores the interface's own states, the barrier for electrons from Al is 1.16 eV, and that for holes from Pt is 1.84 eV. Water's redox levels weren't simulated, so nothing is claimed about splitting it.

### Limits

The faces are clean and in vacuum. Water, adsorbates or another termination add dipoles, which would move these levels. Spin–orbit coupling is left out, and would move an edge that lies on a heavy element. The 4f shell of Er is frozen in the core, so its levels are missing, though they could lie in the gap and set an edge. The (011) slab's lowest empty level is 60% Pb p, so spin–orbit coupling could move that edge, and the gap and barriers that rest on it.

## Adsorption of small molecules on LiErAlPbBr₉, polymorph F1

### Set-up

The slabs are cut from polymorph F1, in its state F1-1, as DFT relaxed it. Its indices are those of the surface energies.

The adsorption energy is E = E_both − E_slab − E_molecule, which is negative where the molecule binds. It bears on how the crystal takes to air, and on its use as a sensor or a catalyst.

The face is (011), on its best cut. It is the upper side of the (011) slab, whose other side differs and isn't searched. It is in a slab of 52 atoms whose surface cell is 7.01 by 16.91 Å at 99.8°, with one molecule in it. The sites are searched in PET-MAD, an open machine-learned potential trained on r²SCAN, with the D3 dispersion correction added. In each try the molecule is turned at random, lowered at a random place until it touches, and relaxed together with 16 of the slab's atoms. Those over 4 Å under the top are held. Water is also started split, as OH and H. A molecule counts as split if its own bonds have changed. After each try the molecule is taken away and the face relaxed again. If that lies over 0.05 eV under the clean face, the molecule has also set off a change of the face, and E_slab is the changed face's energy. A try doesn't count if it gains over 6 eV, if it only swaps an H with the slab, or if the molecule or a piece of it ends over 4.5 Å from the slab.

### The search

PET-MAD returned −196.1967 eV for the clean slab, and the following for the molecules alone.

| Molecule | Energy (eV) | Bonds (Å) |
| --- | --- | --- |
| H₂O | −15.3019 | O–H 0.96, O–H 0.96 |
| CO₂ | −24.7570 | C–O 1.16, C–O 1.16 |
| CO | −16.0395 | O–C 1.13 |
| NH₃ | −20.7768 | N–H 1.01, N–H 1.01, N–H 1.01 |

#### H₂O

The contacts are the shortest distance from each of the molecule's elements to the slab, and name the molecule's atom first. The height is its mean above the face's outermost atom.

| Started | Ended | Energy (eV) | E_slab (eV) | Adsorption energy (eV) | Its bonds (Å) | Closest contacts (Å) | Height (Å) | Face's largest move (Å) | Counts |
| --- | --- | --- | --- | --- | --- | --- | --- | --- | --- |
| split | whole | −211.8820 | −196.1967 | −0.383 | O–H 0.99, O–H 1.02 | O–Al 1.84, H–Br 2.03 | −0.18 | 2.36 | yes |
| whole | whole | −211.8479 | −196.1967 | −0.349 | O–H 0.96, O–H 0.96 | H–Br 2.91, O–Br 3.44 | 0.68 | 0.05 | yes |
| whole | whole | −211.8405 | −196.1967 | −0.342 | O–H 0.96, O–H 0.96 | H–Br 2.82, O–Br 3.54 | 0.64 | 0.07 | yes |
| whole | whole | −211.8109 | −196.1967 | −0.312 | O–H 0.96, O–H 0.96 | H–Br 2.70, O–Br 3.62 | 0.98 | 0.04 | yes |
| whole | whole | −211.8055 | −196.1967 | −0.307 | O–H 0.96, O–H 0.96 | H–Br 2.82, O–Br 3.58 | 1.14 | 0.08 | yes |
| split | whole | −211.7986 | −196.1967 | −0.300 | O–H 0.96, O–H 0.96 | H–Br 2.74, O–Br 3.59 | 1.05 | 0.07 | yes |
| whole | whole | −211.7899 | −196.1967 | −0.291 | O–H 0.96, O–H 0.96 | H–Br 2.77, O–Br 3.63 | 1.05 | 0.08 | yes |
| whole | whole | −211.7866 | −196.1967 | −0.288 | O–H 0.97, O–H 0.97 | O–Al 2.14, H–Br 2.57 | 1.19 | 0.55 | yes |
| whole | whole | −211.7682 | −196.1967 | −0.270 | O–H 0.96, O–H 0.96 | H–Br 3.00, O–Br 3.64 | 0.42 | 0.05 | yes |
| whole | whole | −211.7666 | −196.1967 | −0.268 | O–H 0.96, O–H 0.96 | H–Br 2.63, O–Br 3.58 | 1.18 | 0.05 | yes |
| split | whole | −211.7561 | −196.1967 | −0.257 | O–H 0.96, O–H 0.96 | H–Br 2.88, O–Br 3.70 | 0.62 | 0.09 | yes, though still falling |
| whole | whole | −211.7493 | −196.1967 | −0.251 | O–H 0.96, O–H 0.96 | H–Br 2.94, O–Br 3.88 | 0.98 | 0.07 | yes |
| split | whole | −211.7325 | −196.1967 | −0.234 | O–H 0.97, O–H 0.99 | O–Li 1.99, H–Br 2.04 | −1.46 | 2.13 | yes |
| split | whole | −211.6936 | −196.1967 | −0.195 | O–H 0.96, O–H 0.96 | H–Br 3.08, O–Br 3.60 | 1.82 | 0.14 | yes |
| whole | whole | −211.6845 | −196.1967 | −0.186 | O–H 0.96, O–H 0.96 | H–Br 2.93, O–Br 3.78 | 2.42 | 0.10 | yes |
| whole | whole | −211.6755 | −196.1967 | −0.177 | O–H 0.96, O–H 0.96 | H–Br 3.02, O–Br 3.71 | 2.39 | 0.07 | yes |
| split | whole | −211.6651 | −196.1967 | −0.166 | O–H 0.96, O–H 0.96 | H–Br 2.77, O–Br 3.64 | 2.51 | 0.09 | yes |
| whole | whole | −211.6591 | −196.1967 | −0.160 | O–H 0.96, O–H 0.96 | H–Br 2.77, O–Br 3.72 | 2.74 | 0.08 | yes |
| whole | whole | −211.6551 | −196.1967 | −0.156 | O–H 0.96, O–H 0.96 | H–Br 3.29, O–Br 3.84 | 2.79 | 0.13 | yes |
| whole | whole | −211.6473 | −196.1967 | −0.149 | O–H 0.96, O–H 0.96 | H–Br 2.67, O–Br 3.63 | 3.37 | 0.09 | yes |
| split | whole | −211.5628 | −196.1967 | −0.064 | O–H 0.97, O–H 1.10 | H–Br 1.79, O–Al 1.80 | −1.50 | 1.92 | yes |
| split | split | −211.5417 | −196.1967 | −0.043 | O–H 0.97 | H–Br 1.44, O–Er 2.24 | −2.00 | 2.71 | yes |
| split | split | −211.4295 | −196.1967 | 0.069 | O–H 0.97 | H–Br 1.43, O–Li 1.95 | −2.06 | 2.81 | yes |
| split | split | −210.7720 | −196.1967 | 0.727 | O–H 0.96 | H–Br 1.49, O–Er 2.24 | −2.26 | 1.32 | yes |
| split | split | −210.0544 | −196.1967 | 1.444 | O–H 0.96 | H–Br 1.44, O–Er 2.25 | −1.47 | 1.37 | yes |
| split | split | −209.9403 | −196.1967 | 1.558 | O–H 0.96 | H–Br 1.46, O–Er 2.07 | −0.62 | 0.99 | yes, though still falling |
| split | split | −209.3569 | −196.1967 | 2.142 | O–H 0.96 | H–Br 1.45, O–Pb 2.19 | 0.22 | 1.19 | yes, though still falling |
| split | split | −207.8789 | −196.1967 | 3.620 | O–H 0.99 | H–Al 1.59, O–Br 2.02 | −0.07 | 2.15 | yes |

#### CO₂

| Started | Ended | Energy (eV) | E_slab (eV) | Adsorption energy (eV) | Its bonds (Å) | Closest contacts (Å) | Height (Å) | Face's largest move (Å) | Counts |
| --- | --- | --- | --- | --- | --- | --- | --- | --- | --- |
| whole | whole | −221.3748 | −196.1967 | −0.421 | C–O 1.16, C–O 1.16 | C–Br 3.42, O–Br 3.53 | 0.95 | 0.05 | yes |
| whole | whole | −221.3710 | −196.1967 | −0.417 | C–O 1.16, C–O 1.16 | O–Br 3.45, C–Br 3.57 | 1.09 | 0.04 | yes |
| whole | whole | −221.3354 | −196.1967 | −0.382 | C–O 1.16, C–O 1.16 | C–Br 3.37, O–Br 3.55 | 1.36 | 0.05 | yes |
| whole | whole | −221.3335 | −196.1967 | −0.380 | C–O 1.16, C–O 1.16 | O–Br 3.37, C–Br 3.49 | 1.27 | 0.06 | yes |
| whole | whole | −221.3072 | −196.1967 | −0.353 | C–O 1.16, C–O 1.16 | O–Br 3.33, C–Br 3.52 | 0.43 | 0.08 | yes |
| whole | whole | −221.2646 | −196.1967 | −0.311 | C–O 1.16, C–O 1.16 | C–Br 3.41, O–Br 3.56 | 1.42 | 0.06 | yes |
| whole | whole | −221.2297 | −196.1967 | −0.276 | C–O 1.16, C–O 1.16 | O–Br 3.61, C–Br 4.07 | 2.03 | 0.06 | yes |
| whole | whole | −221.2010 | −196.1967 | −0.247 | C–O 1.16, C–O 1.16 | C–Br 3.59, O–Br 3.61 | 1.58 | 0.07 | yes |
| whole | whole | −221.2005 | −196.1967 | −0.247 | C–O 1.16, C–O 1.16 | O–Br 3.75, C–Br 3.77 | 2.80 | 0.07 | yes |
| whole | whole | −221.1952 | −196.1967 | −0.241 | C–O 1.16, C–O 1.16 | O–Br 3.66, C–Br 3.73 | 3.37 | 0.05 | yes |
| whole | whole | −221.1928 | −196.1967 | −0.239 | C–O 1.16, C–O 1.16 | C–Br 3.64, O–Br 3.70 | 3.04 | 0.05 | yes |
| whole | whole | −221.1866 | −196.1967 | −0.233 | C–O 1.16, C–O 1.16 | O–Br 3.65, C–Br 3.65 | 3.60 | 0.07 | yes |
| whole | whole | −221.1844 | −196.1967 | −0.231 | C–O 1.16, C–O 1.16 | C–Br 3.56, O–Br 3.66 | 2.63 | 0.12 | yes |
| whole | whole | −221.1761 | −196.1967 | −0.222 | C–O 1.16, C–O 1.16 | O–Br 3.56, C–Br 3.62 | 3.04 | 0.11 | yes |

#### CO

| Started | Ended | Energy (eV) | E_slab (eV) | Adsorption energy (eV) | Its bonds (Å) | Closest contacts (Å) | Height (Å) | Face's largest move (Å) | Counts |
| --- | --- | --- | --- | --- | --- | --- | --- | --- | --- |
| whole | whole | −212.5282 | −196.1967 | −0.292 | O–C 1.13 | C–Br 3.40, O–Br 3.61 | 0.93 | 0.06 | yes |
| whole | whole | −212.5147 | −196.1967 | −0.279 | O–C 1.13 | C–Br 3.49, O–Br 3.54 | 0.98 | 0.04 | yes |
| whole | whole | −212.4857 | −196.1967 | −0.250 | O–C 1.13 | C–Br 3.51, O–Br 3.57 | 1.34 | 0.05 | yes |
| whole | whole | −212.4696 | −196.1967 | −0.233 | O–C 1.13 | C–Br 3.41, O–Br 3.62 | 1.25 | 0.07 | yes |
| whole | whole | −212.4682 | −196.1967 | −0.232 | O–C 1.12 | C–Br 3.49, O–Br 3.51 | 1.36 | 0.06 | yes |
| whole | whole | −212.4624 | −196.1967 | −0.226 | O–C 1.13 | C–Br 3.38, O–Br 3.70 | 1.35 | 0.06 | yes |
| whole | whole | −212.4610 | −196.1967 | −0.225 | O–C 1.12 | C–Br 3.53, O–Br 3.64 | 0.26 | 0.07 | yes |
| whole | whole | −212.3725 | −196.1967 | −0.136 | O–C 1.12 | C–Br 3.60, O–Br 3.76 | 1.38 | 0.08 | yes |
| whole | whole | −212.3551 | −196.1967 | −0.119 | O–C 1.12 | O–Br 3.56, C–Br 3.79 | 2.75 | 0.04 | yes |
| whole | whole | −212.3448 | −196.1967 | −0.109 | O–C 1.13 | C–Br 3.59, O–Br 3.91 | 2.76 | 0.07 | yes |
| whole | whole | −212.3321 | −196.1967 | −0.096 | O–C 1.13 | C–Br 3.73, O–Br 3.98 | 3.16 | 0.05 | yes |
| whole | whole | −212.3285 | −196.1967 | −0.092 | O–C 1.13 | C–Br 3.61, O–Br 3.92 | 3.66 | 0.07 | yes |
| whole | whole | −212.3248 | −196.1967 | −0.089 | O–C 1.12 | C–Br 3.55, O–Br 3.70 | 2.93 | 0.07 | yes |
| whole | whole | −212.3217 | −196.1967 | −0.085 | O–C 1.12 | C–Br 3.47, O–Br 3.59 | 2.85 | 0.09 | yes |

#### NH₃

| Started | Ended | Energy (eV) | E_slab (eV) | Adsorption energy (eV) | Its bonds (Å) | Closest contacts (Å) | Height (Å) | Face's largest move (Å) | Counts |
| --- | --- | --- | --- | --- | --- | --- | --- | --- | --- |
| whole | whole | −217.7520 | −196.1967 | −0.778 | N–H 1.01, N–H 1.01, N–H 1.01 | N–Al 2.10, H–Al 2.62 | 1.32 | 0.56 | yes |
| whole | whole | −217.4184 | −196.1967 | −0.445 | N–H 1.01, N–H 1.01, N–H 1.01 | H–Br 3.06, N–Br 3.71 | 0.94 | 0.07 | yes |
| whole | whole | −217.3703 | −196.1967 | −0.397 | N–H 1.01, N–H 1.01, N–H 1.01 | H–Br 2.87, N–Br 3.54 | 0.92 | 0.06 | yes |
| whole | whole | −217.3665 | −196.1967 | −0.393 | N–H 1.01, N–H 1.01, N–H 1.01 | H–Br 3.07, N–Br 3.72 | 1.29 | 0.04 | yes |
| whole | whole | −217.3655 | −196.1967 | −0.392 | N–H 1.01, N–H 1.01, N–H 1.01 | H–Br 3.14, N–Br 3.81 | 1.51 | 0.08 | yes |
| whole | whole | −217.3390 | −196.1967 | −0.365 | N–H 1.01, N–H 1.01, N–H 1.01 | H–Br 2.89, N–Br 3.68 | 1.31 | 0.07 | yes |
| whole | whole | −217.3303 | −196.1967 | −0.357 | N–H 1.01, N–H 1.01, N–H 1.01 | H–Br 2.75, N–Br 3.74 | 0.91 | 0.13 | yes |
| whole | whole | −217.3109 | −196.1967 | −0.337 | N–H 1.01, N–H 1.01, N–H 1.01 | H–Br 3.10, N–Br 3.49 | 1.29 | 0.08 | yes |
| whole | whole | −217.2063 | −196.1967 | −0.233 | N–H 1.01, N–H 1.01, N–H 1.01 | H–Br 3.27, N–Br 3.98 | 1.77 | 0.09 | yes |
| whole | whole | −217.2040 | −196.1967 | −0.230 | N–H 1.01, N–H 1.01, N–H 1.01 | H–Br 3.22, N–Br 3.95 | 2.74 | 0.11 | yes |
| whole | whole | −217.1943 | −196.1967 | −0.221 | N–H 1.01, N–H 1.01, N–H 1.01 | H–Br 3.21, N–Br 3.40 | 2.36 | 0.15 | yes |
| whole | whole | −217.1887 | −196.1967 | −0.215 | N–H 1.01, N–H 1.01, N–H 1.01 | H–Br 3.15, N–Br 3.66 | 2.89 | 0.09 | yes |
| whole | whole | −217.1747 | −196.1967 | −0.201 | N–H 1.01, N–H 1.01, N–H 1.01 | H–Br 3.42, N–Br 4.03 | 3.16 | 0.07 | yes |
| whole | whole | −217.1532 | −196.1967 | −0.180 | N–H 1.01, N–H 1.01, N–H 1.01 | H–Br 3.23, N–Br 3.72 | 3.56 | 0.05 | yes |

For the most strongly bound try, NH₃, E = −217.7520 − (−196.1967) − (−20.7768) = −0.778 eV. The whole search took 3 minutes on a machine with 60 CPU cores.

### The check in DFT

These lowest tries are run as they are in r²SCAN+rVV10, with a dipole correction, a 600 eV cutoff and a 2×1×1 mesh. Forces remain, since DFT relaxes nothing here and the held atoms never moved. For the clean slab VASP printed:

```
       N       E                     dE             d eps       ncg     rms          rms(c)
DAV:   1    -0.949559499048E+03   -0.94956E+03   -0.80950E+00  1380   0.116E+01    0.399E+00
DAV:   2    -0.949538993875E+03    0.20505E-01   -0.66289E-01  1905   0.398E+00    0.295E+00
DAV:   3    -0.949531922458E+03    0.70714E-02   -0.19660E-01  1695   0.134E+00    0.820E-01
DAV:   4    -0.949530596889E+03    0.13256E-02   -0.40937E-02  1785   0.572E-01    0.475E-01
DAV:   5    -0.949530394810E+03    0.20208E-03   -0.62142E-03  1860   0.231E-01    0.188E-01
DAV:   6    -0.949530405893E+03   -0.11084E-04   -0.12246E-03  1680   0.105E-01    0.136E-01
DAV:   7    -0.949530675202E+03   -0.26931E-03   -0.50949E-04  1365   0.655E-02    0.454E-02
DAV:   8    -0.949530650735E+03    0.24467E-04   -0.41263E-05   780   0.390E-02
   1 F= -.94953065E+03 E0= -.94953065E+03  d E =-.683532E-27

  FREE ENERGIE OF THE ION-ELECTRON SYSTEM (eV)
  ---------------------------------------------------
  free  energy   TOTEN  =      -949.53065073 eV

  energy  without entropy=     -949.53065073  energy(sigma->0) =     -949.53065073

 dipolmoment           0.000000      0.000000      0.039073 electrons x Angstroem
```

With NH₃:

```
       N       E                     dE             d eps       ncg     rms          rms(c)
DAV:   1    -0.970561400975E+03   -0.97056E+03   -0.80482E+00  1380   0.113E+01    0.388E+00
DAV:   2    -0.970541036660E+03    0.20364E-01   -0.71380E-01  2025   0.366E+00    0.297E+00
DAV:   3    -0.970530656922E+03    0.10380E-01   -0.20504E-01  1875   0.135E+00    0.998E-01
DAV:   4    -0.970529148469E+03    0.15085E-02   -0.39844E-02  1920   0.594E-01    0.481E-01
DAV:   5    -0.970528967291E+03    0.18118E-03   -0.69574E-03  1950   0.234E-01    0.135E-01
DAV:   6    -0.970528974878E+03   -0.75862E-05   -0.13135E-03  1920   0.117E-01    0.102E-01
DAV:   7    -0.970529292023E+03   -0.31715E-03   -0.37155E-04  1410   0.523E-02    0.211E-02
DAV:   8    -0.970529344482E+03   -0.52460E-04   -0.28423E-05   900   0.327E-02
   1 F= -.97052934E+03 E0= -.97052934E+03  d E =-.236630E-46

  FREE ENERGIE OF THE ION-ELECTRON SYSTEM (eV)
  ---------------------------------------------------
  free  energy   TOTEN  =      -970.52934448 eV

  energy  without entropy=     -970.52934448  energy(sigma->0) =     -970.52934448

 dipolmoment           0.000000      0.000000     -0.651110 electrons x Angstroem

 POSITION                                       TOTAL-FORCE (eV/Angst)
 -----------------------------------------------------------------------------------
      4.65322      5.23332     23.31124        -0.050732     -0.064121      0.156618
     -0.94461      5.74034     22.63651         0.177888     -0.001514      0.053984
      4.80815      6.78439     22.78452        -0.039693      0.155170      0.081269
     -2.19200     14.29070     11.50436        -0.011087      0.001803      0.039905
      1.33507     15.75342     11.85157         0.020141     -0.001221      0.023765
      0.72776      0.11221     18.48980         0.014702      0.103713     -0.004430
      4.26509      1.64531     18.80265        -0.000108      0.198608      0.041206
      5.05648      5.82219     22.59386        -0.134137     -0.146468     -0.328556
      1.40510      4.99903      9.14339         0.038166      0.011231     -0.075245
      4.08740      2.60757     13.15892        -0.016006      0.005518      0.047368
      1.47827      7.60200     16.12417        -0.001676     -0.051788      0.002589
      4.37832      5.25999     20.68621        -0.023985      0.133803      0.299521
      3.25185      4.46659      7.88323        -0.035008      0.051595      0.066801
      0.22196      6.78064      8.25647        -0.009683     -0.043169     -0.005549
      3.78736      8.31994      8.84109         0.030846      0.057581      0.051248
      0.03233     10.53236      9.22091        -0.010593      0.030100     -0.007960
     -0.09379      3.25336      9.27622        -0.005382      0.004399      0.041561
      3.57806     12.34610      9.54929        -0.029322      0.007795     -0.051272
      0.10200     14.38692     10.00579         0.003217      0.032477     -0.029350
      3.53640     16.23327     10.32569        -0.009798     -0.049103     -0.011013
      3.47791      1.96611     10.98973        -0.014400     -0.020524     -0.023633
      2.06019      5.62895     11.29326        -0.002667      0.006067      0.002912
     -1.15233      7.97493     12.06583        -0.015771      0.025196      0.013167
      2.45075      9.89763     12.19679        -0.005417      0.045808     -0.006629
     -1.06858     11.80216     12.61893         0.023532      0.019625     -0.050026
      5.61009      4.32435     12.99339         0.013383      0.009077     -0.003490
      2.47312     13.70078     13.01097        -0.018400      0.002045     -0.033264
     -1.03748     15.84274     13.30798         0.024002     -0.028486     -0.023386
      5.25226      0.76153     13.98882         0.008667      0.010915     -0.012278
      2.26579      3.11601     14.42698         0.017131      0.014497      0.006088
      3.30945      7.07738     14.84608        -0.006022     -0.018687      0.019069
      0.30535      9.40230     15.26890         0.016448      0.018409     -0.030765
      3.86063     10.93634     15.79759         0.055169      0.149699      0.148353
      0.08885     13.16264     16.15745        -0.059833      0.005491      0.166316
     -0.02955      5.86176     16.26495         0.035415      0.018180      0.011403
      3.65133     14.93500     16.51450        -0.009525     -0.138742      0.086099
      3.03148      0.30683     16.99874         0.032220     -0.152280      0.019628
      6.50442      2.14434     17.27033         0.006909     -0.083119     -0.046023
      3.67696      4.60936     18.38234         0.002183     -0.054698     -0.040756
      2.15205      8.21009     18.27026         0.026550      0.018458      0.001418
     -1.10019     10.50115     19.07345        -0.093697      0.383757     -0.091614
      2.51601     12.49249     19.21961         0.069127      0.037576     -0.051617
     -1.00169     14.41946     19.60125         0.053237     -0.103339     -0.025328
      5.80968      6.96122     19.93034         0.037022      0.054690     -0.190842
      2.59338     16.35069     19.94736        -0.127057     -0.254946     -0.088121
      1.93695      1.72614     20.28985         0.030205     -0.096010      0.002004
      5.45138      3.19549     21.10829         0.050051     -0.075225     -0.065181
      2.21465      5.70806     21.50896        -0.040429     -0.068630     -0.100933
      4.76241     10.09426     10.70925        -0.008142     -0.119757      0.017991
      1.25971     12.19727     11.10601         0.018264     -0.067051      0.059578
     -2.16524     12.67526     17.70731         0.023966     -0.228674     -0.083558
      1.34290     14.75674     18.08424         0.002474      0.224310     -0.007674
      4.93391      6.02040     10.15802        -0.002297     -0.019979     -0.062619
      0.58107      1.37942     12.12152        -0.010802      0.035759      0.008538
      5.00234      8.62332     17.08808        -0.029829     -0.174189     -0.015585
      0.74990      3.91448     19.03950        -0.009418      0.188364      0.098297
 -----------------------------------------------------------------------------------
    total drift:                               -0.005463      0.030679      0.050686
```

For NH₃ alone:

```
  FREE ENERGIE OF THE ION-ELECTRON SYSTEM (eV)
  ---------------------------------------------------
  free  energy   TOTEN  =       -20.19720939 eV

  energy  without entropy=      -20.19720939  energy(sigma->0) =      -20.19720939
```

So E = −970.5293 − (−949.5307) − (−20.1972) = −0.801 eV, against PET-MAD's −0.778. The largest force on the molecule's atoms is 0.38 eV/Å.

With CO₂:

```
       N       E                     dE             d eps       ncg     rms          rms(c)
DAV:   1    -0.974916656004E+03   -0.97492E+03   -0.83158E+00  1395   0.119E+01    0.393E+00
DAV:   2    -0.974901143216E+03    0.15513E-01   -0.70682E-01  2025   0.382E+00    0.296E+00
DAV:   3    -0.974895760395E+03    0.53828E-02   -0.19118E-01  1860   0.135E+00    0.986E-01
DAV:   4    -0.974893875658E+03    0.18847E-02   -0.39056E-02  1920   0.609E-01    0.404E-01
DAV:   5    -0.974893802387E+03    0.73271E-04   -0.56934E-03  1980   0.221E-01    0.121E-01
DAV:   6    -0.974893754806E+03    0.47581E-04   -0.95584E-04  1950   0.102E-01    0.620E-02
DAV:   7    -0.974893885880E+03   -0.13107E-03   -0.11111E-04   990   0.415E-02    0.208E-02
DAV:   8    -0.974893966604E+03   -0.80724E-04   -0.36422E-05   870   0.527E-02    0.134E-02
DAV:   9    -0.974894000383E+03   -0.33779E-04   -0.23148E-05   780   0.346E-02
   1 F= -.97489400E+03 E0= -.97489400E+03  d E =-.163764E-88

  FREE ENERGIE OF THE ION-ELECTRON SYSTEM (eV)
  ---------------------------------------------------
  free  energy   TOTEN  =      -974.89400038 eV

  energy  without entropy=     -974.89400038  energy(sigma->0) =     -974.89400038

 dipolmoment           0.000000      0.000000      0.045188 electrons x Angstroem

 POSITION                                       TOTAL-FORCE (eV/Angst)
 -----------------------------------------------------------------------------------
     -2.19200     14.29070     11.50436        -0.010590      0.001299      0.042861
      1.33507     15.75342     11.85157         0.021049     -0.003420      0.026030
      0.74720      0.13555     18.47884        -0.007337      0.084588      0.016437
      4.27039      1.62176     18.78615        -0.020202      0.126998      0.001921
      2.80972     13.77106     22.36551         0.001046     -0.003770     -0.002717
      3.93751     13.50555     22.32694         0.245878     -0.035148     -0.002810
      1.68134     14.03233     22.41045        -0.260586      0.032789      0.029668
      1.40510      4.99903      9.14339         0.039022      0.011810     -0.076725
      4.08740      2.60757     13.15892        -0.007419     -0.004701      0.038476
      1.47827      7.60200     16.12417         0.003737     -0.026036      0.004457
      4.18925      5.18034     20.18660        -0.022479      0.004952      0.009164
      3.25185      4.46659      7.88323        -0.030199      0.049148      0.062537
      0.22196      6.78064      8.25647        -0.009900     -0.039904     -0.008415
      3.78736      8.31994      8.84109         0.031261      0.055757      0.048069
      0.03233     10.53236      9.22091        -0.008734      0.028062     -0.010836
     -0.09379      3.25336      9.27622        -0.007535      0.000067      0.040748
      3.57806     12.34610      9.54929        -0.027785      0.008350     -0.051784
      0.10200     14.38692     10.00579         0.003344      0.035822     -0.029670
      3.53640     16.23327     10.32569        -0.008087     -0.044341     -0.010556
      3.47791      1.96611     10.98973        -0.012925     -0.018924     -0.024050
      2.06019      5.62895     11.29326        -0.002368      0.008173      0.011627
     -1.15233      7.97493     12.06583        -0.012246      0.022342      0.019820
      2.45075      9.89763     12.19679        -0.005205      0.043493     -0.003644
     -1.06858     11.80216     12.61893         0.025207      0.018762     -0.048615
      5.61009      4.32435     12.99339         0.016685      0.015317      0.004914
      2.47312     13.70078     13.01097        -0.017220      0.003012     -0.035588
     -1.03748     15.84274     13.30798         0.024723     -0.022991     -0.023943
      5.25226      0.76153     13.98882         0.009435      0.013296     -0.007798
      2.26579      3.11601     14.42698         0.009158      0.018399      0.006241
      3.30945      7.07738     14.84608        -0.014697     -0.015705     -0.013491
      0.30535      9.40230     15.26890         0.022278      0.010627     -0.014554
      3.86063     10.93634     15.79759         0.056671      0.101361      0.140951
      0.08885     13.16264     16.15745        -0.018210      0.015399      0.145300
     -0.02955      5.86176     16.26495         0.005513      0.006577      0.003099
      3.65133     14.93500     16.51450        -0.009031     -0.135549      0.073725
      3.03148      0.30683     16.99874         0.035781     -0.149539     -0.015474
      6.50442      2.14434     17.27033        -0.007761     -0.012678     -0.008022
      3.59138      4.52228     18.00710         0.019057      0.006164      0.002343
      2.15154      8.18859     18.27659         0.006130      0.020136     -0.022647
     -1.12029     10.49761     19.07223        -0.046609      0.327072     -0.075827
      2.51883     12.49258     19.21040         0.038094      0.014696     -0.071962
     -0.99654     14.42228     19.59679         0.068713     -0.097549     -0.052254
      5.68538      6.91947     20.02402        -0.010664     -0.016912     -0.059866
      2.60710     16.37368     19.93552        -0.091771     -0.209777     -0.056918
      1.95795      1.79175     20.25760        -0.003005     -0.099883      0.000782
      5.37384      3.37265     21.07341         0.011689      0.012511     -0.051801
      2.33505      5.67697     21.41453         0.014294     -0.028287     -0.020099
      4.76241     10.09426     10.70925        -0.006964     -0.114941      0.021583
      1.25971     12.19727     11.10601         0.020633     -0.063690      0.067774
     -2.15504     12.67552     17.70679         0.021485     -0.171245     -0.017556
      1.34647     14.75802     18.08960        -0.041164      0.190911      0.012431
      4.93391      6.02040     10.15802        -0.001413     -0.019357     -0.064687
      0.58107      1.37942     12.12152        -0.010968      0.027836      0.006176
      5.00234      8.62332     17.08808        -0.015090     -0.087159      0.012937
      0.66270      3.94838     19.08070        -0.002719      0.105779      0.032237
 -----------------------------------------------------------------------------------
    total drift:                               -0.075875      0.008134     -0.008235
```

For CO₂ alone:

```
  FREE ENERGIE OF THE ION-ELECTRON SYSTEM (eV)
  ---------------------------------------------------
  free  energy   TOTEN  =       -25.19075556 eV

  energy  without entropy=      -25.19075556  energy(sigma->0) =      -25.19075556
```

So E = −974.8940 − (−949.5307) − (−25.1908) = −0.173 eV, against PET-MAD's −0.421. The largest force on the molecule's atoms is 0.26 eV/Å.

With H₂O:

```
       N       E                     dE             d eps       ncg     rms          rms(c)
DAV:   1    -0.964871934476E+03   -0.96487E+03   -0.79822E+00  1440   0.113E+01    0.401E+00
DAV:   2    -0.964845716601E+03    0.26218E-01   -0.56864E-01  1980   0.316E+00    0.289E+00
DAV:   3    -0.964844414010E+03    0.13026E-02   -0.22299E-01  1845   0.146E+00    0.788E-01
DAV:   4    -0.964839084188E+03    0.53298E-02   -0.46703E-02  1950   0.639E-01    0.462E-01
DAV:   5    -0.964839160842E+03   -0.76655E-04   -0.91359E-03  1965   0.258E-01    0.139E-01
DAV:   6    -0.964839019027E+03    0.14182E-03   -0.16642E-03  1950   0.128E-01    0.105E-01
DAV:   7    -0.964839202883E+03   -0.18386E-03   -0.34156E-04  1500   0.516E-02    0.230E-02
DAV:   8    -0.964839229294E+03   -0.26410E-04   -0.27351E-05   825   0.322E-02
   1 F= -.96483923E+03 E0= -.96483923E+03  d E =-.903642E-66

  FREE ENERGIE OF THE ION-ELECTRON SYSTEM (eV)
  ---------------------------------------------------
  free  energy   TOTEN  =      -964.83922929 eV

  energy  without entropy=     -964.83922929  energy(sigma->0) =     -964.83922929

 dipolmoment           0.000000      0.000000      0.219019 electrons x Angstroem

 POSITION                                       TOTAL-FORCE (eV/Angst)
 -----------------------------------------------------------------------------------
      3.21008      3.77926     21.70718        -0.003065      0.013445      0.051971
      4.71535      4.06981     21.99180         0.018736     -0.018372      0.068809
     -2.19200     14.29070     11.50436        -0.009572     -0.000290      0.038267
      1.33507     15.75342     11.85157         0.020853     -0.000429      0.021387
     -2.25178     16.62788     18.24183         0.022572      0.116987      0.020650
      4.46301      1.54591     18.65214         0.007369      0.145613      0.070494
      3.79416      4.48882     22.07810         0.002987      0.082573     -0.141789
      1.40510      4.99903      9.14339         0.039850      0.014327     -0.075903
      4.08740      2.60757     13.15892        -0.025006      0.013454      0.042168
      1.47827      7.60200     16.12417        -0.051483      0.021224     -0.023239
      3.62700      6.07539     21.16620         0.012561      0.013396      0.099451
      3.25185      4.46659      7.88323        -0.035324      0.051360      0.066149
      0.22196      6.78064      8.25647        -0.008929     -0.043093     -0.005853
      3.78736      8.31994      8.84109         0.030949      0.057929      0.049894
      0.03233     10.53236      9.22091        -0.008122      0.032037     -0.009011
     -0.09379      3.25336      9.27622        -0.005082      0.003118      0.041814
      3.57806     12.34610      9.54929        -0.029732      0.011157     -0.052290
      0.10200     14.38692     10.00579         0.003876      0.035976     -0.029416
      3.53640     16.23327     10.32569        -0.009333     -0.048520     -0.010901
      3.47791      1.96611     10.98973        -0.013532     -0.022338     -0.024586
      2.06019      5.62895     11.29326        -0.002479      0.006650      0.002899
     -1.15233      7.97493     12.06583        -0.017075      0.024724      0.011391
      2.45075      9.89763     12.19679        -0.005393      0.047809     -0.005402
     -1.06858     11.80216     12.61893         0.024759      0.023005     -0.052218
      5.61009      4.32435     12.99339         0.015087      0.007430     -0.002849
      2.47312     13.70078     13.01097        -0.015135      0.005605     -0.026969
     -1.03748     15.84274     13.30798         0.024822     -0.030181     -0.020291
      5.25226      0.76153     13.98882         0.010232      0.005966     -0.011881
      2.26579      3.11601     14.42698         0.022254      0.011690      0.000183
      3.30945      7.07738     14.84608         0.014066     -0.043357      0.040519
      0.30535      9.40230     15.26890        -0.078789      0.058688     -0.133235
      3.86063     10.93634     15.79759         0.112385      0.116650      0.144849
      0.08885     13.16264     16.15745        -0.117224     -0.044309      0.174485
     -0.02955      5.86176     16.26495         0.105792      0.104416      0.013269
      3.65133     14.93500     16.51450        -0.003969     -0.258166      0.012993
      3.03148      0.30683     16.99874        -0.021232     -0.269214      0.034153
      6.50442      2.14434     17.27033         0.024640      0.033046      0.126849
      4.37318      5.54037     19.00959         0.053488      0.016733     -0.048735
      2.12231      8.35516     18.22404         0.007173      0.017674     -0.045102
     -1.14939     10.44373     19.12328        -0.093155      0.375898     -0.120897
      2.49883     12.46403     19.21728         0.122436      0.054696     -0.115961
     -1.01516     14.42525     19.59706         0.050968     -0.099808     -0.057085
      4.89489      7.67176     22.10129         0.002474     -0.016026     -0.022966
      2.64799     16.31158     19.91425        -0.096385     -0.231906     -0.091370
      2.57333      2.25834     20.16362        -0.003827     -0.091690     -0.055549
      6.34425      2.96147     21.51692         0.042321      0.020661     -0.113424
      1.37335      6.44034     21.28376        -0.034259     -0.058313     -0.034931
      4.76241     10.09426     10.70925        -0.005535     -0.123582      0.021539
      1.25971     12.19727     11.10601         0.014450     -0.075445      0.057954
     -2.15982     12.64297     17.72714         0.007042     -0.270566      0.011867
      1.33443     14.73512     18.09665        -0.002417      0.207261      0.043844
      4.93391      6.02040     10.15802        -0.001390     -0.016245     -0.061188
      0.58107      1.37942     12.12152        -0.008031      0.042633      0.003498
      5.00234      8.62332     17.08808        -0.073547     -0.142645     -0.049112
      0.52704      4.00335     19.23224        -0.035118      0.110662      0.170806
 -----------------------------------------------------------------------------------
    total drift:                               -0.041561     -0.007320      0.063874
```

For H₂O alone:

```
  FREE ENERGIE OF THE ION-ELECTRON SYSTEM (eV)
  ---------------------------------------------------
  free  energy   TOTEN  =       -15.06444121 eV

  energy  without entropy=      -15.06444121  energy(sigma->0) =      -15.06444121
```

So E = −964.8392 − (−949.5307) − (−15.0644) = −0.244 eV, against PET-MAD's −0.383. The largest force on the molecule's atoms is 0.16 eV/Å.

With H₂O, split:

```
       N       E                     dE             d eps       ncg     rms          rms(c)
DAV:   1    -0.964608748400E+03   -0.96461E+03   -0.79885E+00  1470   0.112E+01    0.406E+00
DAV:   2    -0.964586778424E+03    0.21970E-01   -0.57459E-01  1935   0.319E+00    0.286E+00
DAV:   3    -0.964585337757E+03    0.14407E-02   -0.21911E-01  1905   0.149E+00    0.712E-01
DAV:   4    -0.964580796404E+03    0.45414E-02   -0.45990E-02  1935   0.629E-01    0.469E-01
DAV:   5    -0.964580640442E+03    0.15596E-03   -0.77085E-03  1980   0.238E-01    0.175E-01
DAV:   6    -0.964580662801E+03   -0.22358E-04   -0.15103E-03  1950   0.133E-01    0.145E-01
DAV:   7    -0.964580831661E+03   -0.16886E-03   -0.43212E-04  1515   0.570E-02    0.326E-02
DAV:   8    -0.964580855684E+03   -0.24023E-04   -0.45559E-05   960   0.402E-02
   1 F= -.96458086E+03 E0= -.96458086E+03  d E =-.105047E-14

  FREE ENERGIE OF THE ION-ELECTRON SYSTEM (eV)
  ---------------------------------------------------
  free  energy   TOTEN  =      -964.58085568 eV

  energy  without entropy=     -964.58085568  energy(sigma->0) =     -964.58085568

 dipolmoment           0.000000      0.000000     -0.124553 electrons x Angstroem

 POSITION                                       TOTAL-FORCE (eV/Angst)
 -----------------------------------------------------------------------------------
     -0.95292     14.32889     19.91205         0.006262      0.021414      0.029965
      0.97992     15.47394     21.59045        -0.017290      0.029647     -0.036049
     -2.19200     14.29070     11.50436        -0.012651     -0.008739      0.041128
      1.33507     15.75342     11.85157         0.021666     -0.013547      0.020857
      0.73554      0.01265     18.21511        -0.003039      0.125567      0.036873
      4.26555      1.60047     18.77414        -0.002826      0.200761      0.013599
     -0.85588     14.24282     18.94804         0.189802     -0.232545     -0.275677
      1.40510      4.99903      9.14339         0.039067      0.016964     -0.080307
      4.08740      2.60757     13.15892         0.004000     -0.001339      0.017467
      1.47827      7.60200     16.12417        -0.007754     -0.010299     -0.014240
      4.23549      5.16561     20.19878        -0.079995     -0.002147      0.018765
      3.25185      4.46659      7.88323        -0.037727      0.051722      0.069735
      0.22196      6.78064      8.25647        -0.007778     -0.047845     -0.001172
      3.78736      8.31994      8.84109         0.032806      0.047907      0.050728
      0.03233     10.53236      9.22091        -0.010994      0.028849     -0.011902
     -0.09379      3.25336      9.27622        -0.003079      0.003611      0.044225
      3.57806     12.34610      9.54929        -0.026559      0.009016     -0.054156
      0.10200     14.38692     10.00579         0.001034      0.042103     -0.031367
      3.53640     16.23327     10.32569        -0.004490     -0.035977     -0.004026
      3.47791      1.96611     10.98973        -0.014332     -0.016515     -0.012812
      2.06019      5.62895     11.29326        -0.003175      0.004984      0.004158
     -1.15233      7.97493     12.06583        -0.014955      0.016134      0.011265
      2.45075      9.89763     12.19679        -0.002664      0.048963     -0.016016
     -1.06858     11.80216     12.61893         0.026921      0.019050     -0.058173
      5.61009      4.32435     12.99339         0.007389      0.003809      0.007081
      2.47312     13.70078     13.01097        -0.020489      0.008598     -0.041202
     -1.03748     15.84274     13.30798         0.026489     -0.016807     -0.020549
      5.25226      0.76153     13.98882         0.003158      0.014349     -0.001156
      2.26579      3.11601     14.42698         0.010115      0.019225      0.014274
      3.30945      7.07738     14.84608         0.000521     -0.018519      0.007563
      0.30535      9.40230     15.26890         0.019948     -0.014974      0.013963
      3.86063     10.93634     15.79759         0.218305      0.184558      0.452780
      0.08885     13.16264     16.15745         0.134457     -0.130211     -0.195322
     -0.02955      5.86176     16.26495         0.018652     -0.021578      0.035445
      3.65133     14.93500     16.51450        -0.236388     -0.176666      0.312433
      3.03148      0.30683     16.99874         0.100237     -0.259555     -0.004994
      6.50442      2.14434     17.27033        -0.040660     -0.084673     -0.006455
      3.61710      4.50543     18.02731         0.007787     -0.022678     -0.004247
      2.15265      8.16852     18.28100         0.002501      0.009788      0.004298
     -1.08833     10.49860     19.08882        -0.063334      0.404320     -0.062893
      2.59330     12.56408     19.35755         0.047660      0.094406     -0.115176
     -0.20233     14.86742     22.14935        -0.009395     -0.041699      0.102130
      5.73035      6.89523     20.04188         0.003220     -0.025068     -0.044635
      2.56052     16.33878     19.95783        -0.058189     -0.221935     -0.019329
      1.94160      1.66646     20.24400         0.001471     -0.083426     -0.009215
      5.39564      3.33387     21.07427         0.008730      0.009702     -0.021073
      2.38420      5.63584     21.44579         0.020300     -0.030512     -0.045169
      4.76241     10.09426     10.70925        -0.011540     -0.104915      0.034808
      1.25971     12.19727     11.10601         0.020412     -0.075513      0.078770
     -2.08476     12.76452     17.79595         0.045346     -0.086606     -0.017531
      1.19626     14.67885     18.15182        -0.253430      0.116224     -0.061349
      4.93391      6.02040     10.15802        -0.000342     -0.003315     -0.067648
      0.58107      1.37942     12.12152        -0.012795      0.020327     -0.011750
      5.00234      8.62332     17.08808        -0.072375      0.104795     -0.093144
      0.70457      3.88186     19.11028         0.009988      0.130811      0.016424
 -----------------------------------------------------------------------------------
    total drift:                               -0.048760      0.000640      0.047925
```

So E = −964.5809 − (−949.5307) − (−15.0644) = 0.014 eV, against PET-MAD's −0.043. The largest force on the molecule's atoms is 0.41 eV/Å.

### Result

| Molecule | PET-MAD (eV) | DFT at that geometry, where checked (eV) | Closest contacts (Å) |
| --- | --- | --- | --- |
| NH₃ | −0.78 | −0.80 | N–Al 2.10, H–Al 2.62 |
| CO₂ | −0.42 | −0.17 | C–Br 3.42, O–Br 3.53 |
| H₂O | −0.38 | −0.24 | O–Al 1.84, H–Br 2.03 |
| CO | −0.29 |  | C–Br 3.40, O–Br 3.61 |
| H₂O, split | −0.04 | 0.01 | H–Br 1.44, O–Er 2.24 |

DFT differs from PET-MAD by −0.02, +0.25, +0.14 and +0.06 eV. The largest in size, 0.25 eV, is taken as PET-MAD's error bar for the molecules that were checked.

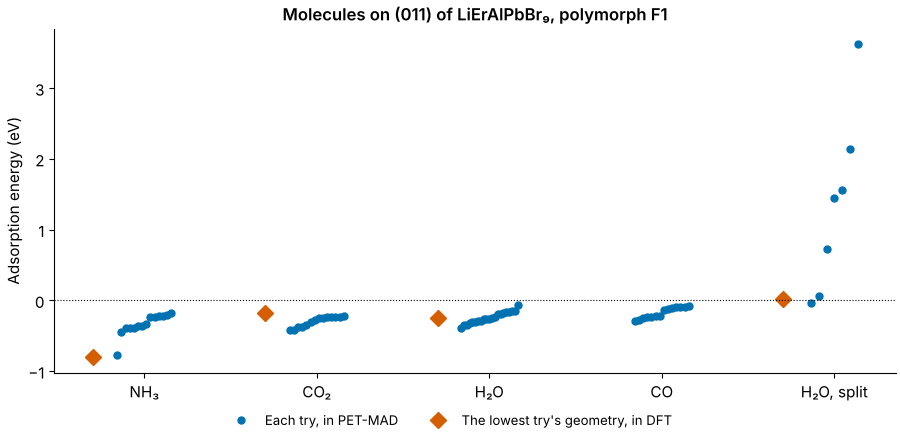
The adsorption energy at the end of each try that counts. Below zero the molecule is bound.

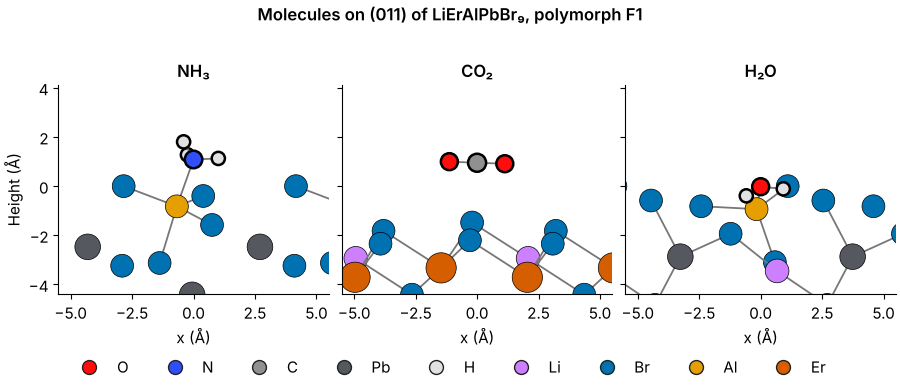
The geometries of the most strongly bound molecules in PET-MAD, seen along y, with a slice of the slab 7.2 Å deep. The molecule's atoms have heavy outlines and are drawn in front, and heights are from the face's outermost atom, which can lie outside the slice.

### Limits

These are static energies at 0 K for one molecule in each cell, with no zero-point energy or entropy. No barrier to splitting was calculated, and a search from random starts can miss the lowest site. Molecules with a spin, such as O₂, were left out, as PET-MAD has none. CO₂ was only started straight, and its lowest try stayed nearly so. Bent and bonded to the face, it might bind far more strongly. Under H₂O an atom of the face moves 2.4 Å. Under H₂O, split, an atom of the face moves 2.7 Å. Spin–orbit coupling is left out, though it is strong in Pb.

## Native point defects in polymorph F1 of LiErAlPbBr₉

### The set-up

The host is state F1-1, which belongs to polymorph F1. Its space group is P1, with 26 atoms in its smallest cell.

Each defect is put in a supercell of 78 atoms, whose edges are 10.26, 15.80 and 15.98 Å and whose angles are 83.4°, 78.4° and 74.4°. A defect lies 10.26 Å from its nearest image. The supercell's vectors are the rows (−1, −1, 0), (−2, 1, 0) and (0, 0, −1) in the small cell's. The cell is held at the perfect crystal's size and shape, as suits a dilute defect, and all the atoms move, with no symmetry imposed.

The energies are from VASP in r²SCAN+rVV10, with plane waves to 330 eV and lighter PAW datasets than the crystal's own relaxation had, as is usual for supercells. The supercell has one k-point, (0.230, 0.270, −0.292), chosen so that the waves of the shortest lattice vectors are small there, which is meant to average a defect level's dispersion. A second point, (0.147, −0.397, −0.458), is used to measure the error of that choice. VASP's output for the small cell, with these settings, ended as follows.

```
       N       E                     dE             d eps       ncg     rms          rms(c)
...
DAV:   2    -0.472534665707E+03    0.61019E-01   -0.26296E-01  5370   0.205E+00    0.192E+00
DAV:   3    -0.472525282026E+03    0.93837E-02   -0.81161E-02  5380   0.891E-01    0.115E+00
DAV:   4    -0.472526388754E+03   -0.11067E-02   -0.97371E-03  5610   0.447E-01    0.483E-01
DAV:   5    -0.472526611969E+03   -0.22322E-03   -0.21668E-03  4650   0.152E-01    0.118E-01
DAV:   6    -0.472526521015E+03    0.90955E-04   -0.26582E-04  5050   0.776E-02    0.793E-02
DAV:   7    -0.472526546364E+03   -0.25350E-04   -0.23594E-04  4500   0.392E-02    0.272E-02
DAV:   8    -0.472526526530E+03    0.19834E-04   -0.21382E-05  2340   0.261E-02    0.232E-02
DAV:   9    -0.472526533367E+03   -0.68368E-05   -0.83461E-06  2160   0.418E-02
   1 F= -.47252653E+03 E0= -.47252653E+03  d E =-.707033E-34

  free  energy   TOTEN  =      -472.52653337 eV
  energy  without entropy=     -472.52653337  energy(sigma->0) =     -472.52653337
```

The perfect supercell's runs took 7 min of wall time on 16 CPU cores. VASP's last iterations for it, and its energy in eV, were these.

```
       N       E                     dE             d eps       ncg     rms          rms(c)
...
DAV:   3    -0.141759206268E+04    0.35379E-01   -0.65062E-01  1016   0.172E+00    0.196E+00
DAV:   4    -0.141759671332E+04   -0.46506E-02   -0.70666E-02  1016   0.797E-01    0.122E+00
DAV:   5    -0.141759807356E+04   -0.13602E-02   -0.11092E-02   960   0.302E-01    0.236E-01
DAV:   6    -0.141759753152E+04    0.54204E-03   -0.18542E-03   624   0.191E-01    0.117E-01
DAV:   7    -0.141759770187E+04   -0.17035E-03   -0.22459E-03   608   0.133E-01    0.655E-02
DAV:   8    -0.141759770609E+04   -0.42213E-05   -0.21468E-04   344   0.128E-01
   1 F= -.14175977E+04 E0= -.14175977E+04  d E =-.176305E-26

  free  energy   TOTEN  =     -1417.59770609 eV
  energy  without entropy=    -1417.59770609  energy(sigma->0) =    -1417.59770609
```

With the second sampling of k, which measures the error of the first, it gave this.

```
   1 F= -.14175708E+04 E0= -.14175708E+04  d E =-.362768E-12
```

Its levels round the gap, in eV, were these.

```
 k-point     1 :       0.2300    0.2700   -0.2920
  band No.  band energies     occupation
    265      -0.5252      2.00000
    266      -0.5233      2.00000
    267      -0.4496      2.00000
    268      -0.4005      2.00000
    269      -0.3870      2.00000
    270      -0.3182      2.00000
    271       3.7833      0.00000
    272       4.0401      0.00000
    273       4.0597      0.00000
    274       4.0847      0.00000
    275       4.1369      0.00000
    276       4.1724      0.00000
```

It printed this electrostatic potential at each atom, as an electron's energy in eV. Its atoms are Li 1 to 6, Al 7 to 12, Br 13 to 66, Er 67 to 72 and Pb 73 to 78.

```
       1 -30.4006       2 -30.4333       3 -30.4007       4 -30.4334       5 -30.4008
       6 -30.4333       7 -82.9832       8 -82.9138       9 -82.9824      10 -82.9135
      11 -82.9829      12 -82.9143      13 -68.4327      14 -69.2563      15 -69.2402
      16 -68.8889      17 -69.4689      18 -69.0353      19 -68.4486      20 -69.0270
      21 -68.7671      22 -68.4648      23 -68.7799      24 -69.3474      25 -69.0992
      26 -68.9058      27 -68.4394      28 -69.2668      29 -69.4731      30 -69.2663
      31 -68.4322      32 -69.2561      33 -69.2396      34 -68.8901      35 -69.4680
      36 -69.0349      37 -68.4485      38 -69.0265      39 -68.7664      40 -68.4649
      41 -68.7795      42 -69.3470      43 -69.0984      44 -68.9066      45 -68.4399
      46 -69.2670      47 -69.4744      48 -69.2671      49 -68.4325      50 -69.2560
      51 -69.2388      52 -68.8901      53 -69.4692      54 -69.0359      55 -68.4485
      56 -69.0262      57 -68.7672      58 -68.4643      59 -68.7809      60 -69.3486
      61 -69.1003      62 -68.9058      63 -68.4396      64 -69.2665      65 -69.4734
      66 -69.2665      67 -41.4816      68 -41.6099      69 -41.4814      70 -41.6088
      71 -41.4807      72 -41.6092      73-102.2808      74-102.5723      75-102.2807
      76-102.5721      77-102.2809      78-102.5723
```

With these settings the largest force in the small cell was 0.021 eV/Å, so its atoms were relaxed again, which left 0.017 eV/Å on a 4×3×2 mesh. All the work on the small cell took 6 min of wall time on 60 CPU cores. The perfect supercell's energy is −1417.5977 eV, or −18.1743 eV per atom, against −472.5265/26 = −18.1741 from the small cell on that mesh. Defects are compared with the perfect supercell, and the second sampling shows how much of that difference cancels. The 4f electrons of Er are held in the core.

A defect's formation energy is

E_f = E_defect − E_perfect + E_corr − Σ n_i μ_i + q (E_v + E_F),

where n_i atoms of element i are added from a reservoir at the chemical potential μ_i, q is the defect's charge, E_v is the top of the valence band, E_F is the Fermi level above it, and E_corr removes what the charge owes to the cell's finite size. The sections that follow find each term.

### The band edges and the screening

These are the small cell's levels, in eV, at the k-points that hold the valence band's top and the conduction band's bottom.

```
 k-point     1 :       0.0000    0.0000    0.0000
  band No.  band energies     occupation
     87      -0.5760      2.00000
     88      -0.5500      2.00000
     89      -0.3976      2.00000
     90      -0.2896      2.00000
     91       4.0514      0.00000
     92       4.1240      0.00000
     93       4.3584      0.00000

 k-point    10 :       0.5000    0.0000    0.5000
  band No.  band energies     occupation
     88      -0.5174      2.00000
     89      -0.4993      2.00000
     90      -0.3833      2.00000
     91       3.7672      0.00000
     92       4.0274      0.00000
     93       4.1736      0.00000
     94       4.2129      0.00000
```

In the small cell the valence band's top is at −0.290 eV and the conduction band's bottom at 3.767 eV, from the cell's mean electrostatic potential. That is a gap of 4.06 eV, against 4.06 eV with the fuller PAW datasets and cutoff of the crystal's own relaxation.

A semilocal gap is too narrow, and it's mostly the edges that are wrong, while a localised level stays nearly put against the mean potential. So the edges were also calculated in HSE06, at the same geometry, and both functionals were given the same 2×2×1 mesh. Together the two took 3 min of wall time on 60 CPU cores.

r²SCAN+rVV10 gave these levels at the two edges.

```
 k-point     1 :       0.0000    0.0000    0.0000
  band No.  band energies     occupation
     87      -0.5745      2.00000
     88      -0.5481      2.00000
     89      -0.3966      2.00000
     90      -0.2876      2.00000
     91       4.0508      0.00000
     92       4.1235      0.00000
     93       4.3578      0.00000

 k-point     2 :       0.5000    0.0000    0.0000
  band No.  band energies     occupation
     88      -0.5275      2.00000
     89      -0.4970      2.00000
     90      -0.3842      2.00000
     91       3.7732      0.00000
     92       4.0275      0.00000
     93       4.1881      0.00000
     94       4.2178      0.00000
```

HSE06 gave these levels at the two edges.

```
 k-point     1 :       0.0000    0.0000    0.0000
  band No.  band energies     occupation
     87      -1.0233      2.00000
     88      -0.9839      2.00000
     89      -0.7676      2.00000
     90      -0.7297      2.00000
     91       4.2601      0.00000
     92       4.3375      0.00000
     93       4.5817      0.00000

 k-point     2 :       0.5000    0.0000   -0.0000
  band No.  band energies     occupation
     88      -0.9738      2.00000
     89      -0.8890      2.00000
     90      -0.8127      2.00000
     91       3.9729      0.00000
     92       4.2258      0.00000
     93       4.4374      0.00000
     94       4.4622      0.00000
```

| Edge on that mesh | r²SCAN+rVV10 (eV) | HSE06 (eV) | Shift (eV) |
|---|---|---|---|
| Valence top | −0.288 | −0.730 | −0.442 |
| Conduction bottom | 3.773 | 3.973 | +0.200 |

With those shifts E_v = −0.290 + (−0.442) = −0.732 eV, and the gap is 3.767 + (0.200) − (−0.732) = 4.70 eV. All Fermi levels and transition levels below are measured from this E_v. The defects' own energies stay those of r²SCAN+rVV10. Spin–orbit coupling is left out.

A charged defect is screened by both the electrons and the relaxed ions, so its correction needs the static permittivity.

The tensor is the one that DFT gave for this polymorph's dielectric response, and its principal values are 4.4, 7.8 and 8.7.

| Static permittivity | x | y | z |
|---|---|---|---|
| x | 8.57 | 0.09 | −0.33 |
| y | 0.09 | 4.94 | −1.31 |
| z | −0.33 | −1.31 | 7.33 |

### The chemical potentials

The potentials must add up to the crystal's energy, and mustn't be so high that another phase would grow instead. From the competing phases that the structure search had relaxed in its learned potential, those that bound this region were picked, with the pure elements, and calculated with the supercells' settings. Each takes the form that that potential puts lowest at 0 K, or a nearly equal one, so molecular elements are solids or lone molecules with no thermal energy. A phase whose cell had already been relaxed in DFT, for the crystal's stability, keeps that cell, and only its atoms move.

VASP's last line for each phase is this, with the cell that it's for.

```
Er2             1 F= -.67333385E+02 E0= -.67326577E+02  d E =-.136169E-01
Br8Pb4          1 F= -.34083147E+03 E0= -.34083147E+03  d E =-.285381E-15
Li1Br1          1 F= -.18864124E+02 E0= -.18864124E+02  d E =-.187269E-21
Li4             1 F= -.92857318E+01 E0= -.92817744E+01  d E =-.791478E-02
Pb1             1 F= -.55903597E+02 E0= -.55900415E+02  d E =-.636290E-02
Al1             1 F= -.66671775E+01 E0= -.66661922E+01  d E =-.197075E-02
Br6Er2          1 F= -.16269399E+03 E0= -.16269399E+03  d E =-.120989E-14
Li4Al4Br16      1 F= -.27963297E+03 E0= -.27963297E+03  d E =-.101659E-25
Al4Pb2Br16      1 F= -.37422555E+03 E0= -.37422555E+03  d E =-.111594E-15
Br4             1 F= -.52246917E+02 E0= -.52246917E+02  d E =-.217037E-35
```

A phase's energy is its E0 over its atoms, and its formation energy is that less the pure elements' in the same proportions. For the crystal that is −18.1741 − (0.0769 × (−2.3204) + 0.0769 × (−33.6633) + 0.0769 × (−6.6662) + 0.0769 × (−55.9004) + 0.6923 × (−13.0617)) = −1.551 eV per atom.

| Phase | Space group | Energy (eV/atom) | Formation energy (eV/atom) | In the learned potential | Source | Wall time |
|---|---|---|---|---|---|---|
| Er | P6_3/mmc | −33.6633 | 0.000 | 0.000 | DFT | 1 min on 16 CPU cores, with the cell's relaxation |
| PbBr₂ | Pnma | −28.4026 | −1.061 | −0.918 | DFT | 1 min on 16 CPU cores, with the cell held |
| LiBr | Fm-3m | −9.4321 | −1.741 | −1.793 | DFT | 18 s on 16 CPU cores, with the cell held |
| Li | P6_3/mmc | −2.3204 | 0.000 | 0.000 | DFT | 3 min on 16 CPU cores, with the cell's relaxation |
| Pb | Fm-3m | −55.9004 | 0.000 | 0.000 | DFT | 58 s on 16 CPU cores, with the cell's relaxation |
| Al | Fm-3m | −6.6662 | 0.000 | 0.000 | DFT | 43 s on 16 CPU cores, with the cell's relaxation |
| ErBr₃ | C2/m | −20.3367 | −2.125 | −2.138 | DFT | 2 min on 16 CPU cores, with the cell held |
| LiAlBr₄ | P2_1/c | −11.6514 | −1.446 | −1.506 | DFT | 5 min on 60 CPU cores, with the cell held |
| Al₂PbBr₈ | Pc | −17.0103 | −1.217 | −1.222 | DFT | 10 min on 60 CPU cores, with the cell's relaxation |
| Br | Cmce | −13.0617 | 0.000 | 0.000 | DFT | 4 min on 16 CPU cores, with the cell's relaxation |
| LiErAlPbBr₉ | P1 | −18.1741 | −1.551 |  | DFT |  |

With these settings the crystal lies 15 meV per atom above a mixture of PbBr₂, ErBr₃ and LiAlBr₄, so no chemical potentials make it stable. A choice has to be made, and the one made here is to raise every other phase by those 15 meV per atom. The crystal then just touches that mixture, and the potentials can move only as far as the mixture's own can. This describes a metastable crystal that is kept from splitting, and a potential can exceed its pure element's by that much.

Writing Δμ for a potential less the pure element's, the crystal requires 0.0769 Δμ(Li) + 0.0769 Δμ(Er) + 0.0769 Δμ(Al) + 0.0769 Δμ(Pb) + 0.6923 Δμ(Br) = −1.551 eV. The region's corners are these, in eV.

| Δμ(Li) | Δμ(Er) | Δμ(Al) | Δμ(Pb) | Δμ(Br) | Phases that it touches |
|---|---|---|---|---|---|
| −3.56 | −8.48 | −5.09 | −3.17 | 0.02 | PbBr₂, ErBr₃, LiAlBr₄, Al₂PbBr₈, Br |
| −3.47 | −8.48 | −5.18 | −3.17 | 0.02 | PbBr₂, LiBr, ErBr₃, LiAlBr₄, Br |
| −1.87 | −3.71 | −0.40 | 0.02 | −1.58 | PbBr₂, LiBr, Pb, ErBr₃, LiAlBr₄ |
| −1.97 | −3.71 | −0.31 | 0.02 | −1.58 | PbBr₂, Pb, ErBr₃, LiAlBr₄, Al₂PbBr₈ |

Two conditions are followed in full, each the mean of the corners at one extreme. Br-rich, where the crystal touches PbBr₂, ErBr₃, LiAlBr₄ and Br, has Δμ = −3.51 eV for Li, −8.48 eV for Er, −5.13 eV for Al, −3.17 eV for Pb and 0.02 eV for Br. Br-poor, where the crystal touches PbBr₂, Pb, ErBr₃ and LiAlBr₄, has Δμ = −1.92 eV for Li, −3.71 eV for Er, −0.36 eV for Al, 0.02 eV for Pb and −1.58 eV for Br.

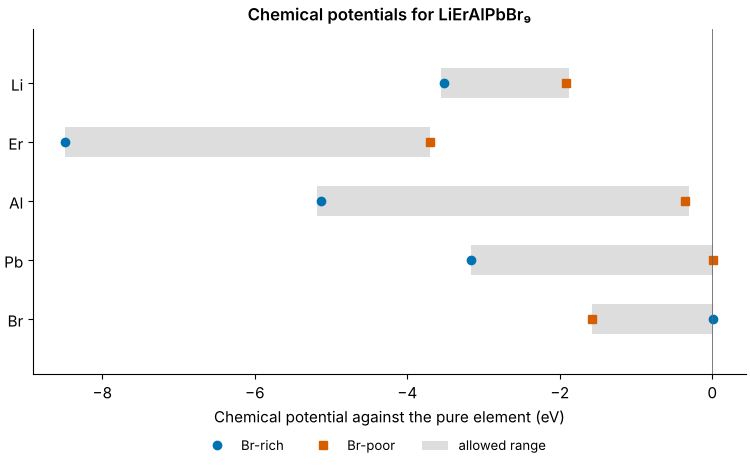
The range over which each element's chemical potential can vary, and its values under the two conditions that are used. The ranges aren't independent, since the potentials must add up to the crystal's own energy.

### Choosing each defect's site

The small cell has 26 distinct sites, and the widest corners of the atoms' Voronoi cells give 8 distinct voids. Its vectors are (7.010, −0.001, 0.005), (0.077, 7.426, −0.005) and (2.937, 1.624, 15.619) Å.

| Site | Fractional coordinates | In the small cell | Nearest atom (Å) |
|---|---|---|---|
| Li1 | 0.465 0.186 0.283 | 1 |  |
| Li2 | 0.928 0.054 0.365 | 1 |  |
| Er1 | 0.378 0.878 0.480 | 1 |  |
| Er2 | 0.831 0.703 0.597 | 1 |  |
| Al1 | 0.524 0.551 0.100 | 1 |  |
| Al2 | 0.243 0.211 0.867 | 1 |  |
| Pb1 | 0.005 0.352 0.151 | 1 |  |
| Pb2 | 0.760 0.389 0.827 | 1 |  |
| Br1 | 0.810 0.025 0.220 | 1 |  |
| Br2 | 0.984 0.124 0.974 | 1 |  |
| Br3 | 0.505 0.024 0.870 | 1 |  |
| Br4 | 0.920 0.741 0.754 | 1 |  |
| Br5 | 0.636 0.541 0.230 | 1 |  |
| Br6 | 0.020 0.038 0.536 | 1 |  |
| Br7 | 0.568 0.199 0.431 | 1 |  |
| Br8 | 0.729 0.698 0.435 | 1 |  |
| Br9 | 0.181 0.549 0.534 | 1 |  |
| Br10 | 0.117 0.364 0.309 | 1 |  |
| Br11 | 0.480 0.872 0.641 | 1 |  |
| Br12 | 0.330 0.508 0.879 | 1 |  |
| Br13 | 0.263 0.736 0.098 | 1 |  |
| Br14 | 0.668 0.371 0.659 | 1 |  |
| Br15 | 0.276 0.879 0.324 | 1 |  |
| Br16 | 0.129 0.215 0.740 | 1 |  |
| Br17 | 0.444 0.249 0.091 | 1 |  |
| Br18 | 0.785 0.634 0.994 | 1 |  |
| void 1 | 0.134 0.843 0.875 | 1 | 2.83 |
| void 2 | 0.635 0.915 0.090 | 1 | 2.8 |
| void 3 | 0.005 0.707 0.253 | 1 | 2.77 |
| void 4 | 0.888 0.363 0.470 | 1 | 2.76 |
| void 5 | 0.268 0.566 0.713 | 1 | 2.75 |
| void 6 | 0.140 0.795 0.946 | 1 | 2.71 |
| void 7 | 0.256 0.836 0.800 | 1 | 2.71 |
| void 8 | 0.629 0.963 0.021 | 1 | 2.71 |

Every vacancy, interstitial and antisite was first relaxed, shaken and neutral, in the potential PET-MAD, with the far atoms held, and the lowest site of each kind went on to DFT. Cations and anions were put on one another's sites only where their electronegativities are close. Such a potential knows no charge states, so a charged defect may prefer another site. The table gives the energy that it returned for each, in eV, with a star where the relaxation hadn't ended. The perfect supercell's was −287.932.

| Defect | Sites | Chosen |
|---|---|---|
| Li vacancy | Li1 −282.029; Li2 −281.919 | Li1 |
| Li interstitial | void 1 −292.262; void 2 −292.349; void 3 −293.006; void 4 −293.032; void 5 −293.048; void 6 −292.350; void 7 −292.662; void 8 −292.324 | void 5 |
| Li-on-Er antisite | Er1 −281.925; Er2 −282.148 | Er2 |
| Li-on-Al antisite | Al1 −282.686; Al2 −282.524 | Al1 |
| Li-on-Pb antisite | Pb1 −285.795; Pb2 −285.941 | Pb2 |
| Er vacancy | Er1 −275.787*; Er2 −275.502 | Er1 |
| Er interstitial | void 1 −294.066; void 2 −294.119; void 3 −295.491*; void 4 −295.792; void 5 −295.266; void 6 −293.883; void 7 −295.239*; void 8 −293.806 | void 4 |
| Er-on-Li antisite | Li1 −291.335; Li2 −291.754 | Li2 |
| Er-on-Al antisite | Al1 −287.628; Al2 −287.390* | Al1 |
| Er-on-Pb antisite | Pb1 −290.314; Pb2 −290.384 | Pb2 |
| Al vacancy | Al1 −276.512; Al2 −276.145* | Al1 |
| Al interstitial | void 1 −291.465; void 2 −291.704*; void 3 −293.969; void 4 −293.741; void 5 −293.485; void 6 −291.122; void 7 −291.638*; void 8 −291.233 | void 3 |
| Al-on-Li antisite | Li1 −290.162; Li2 −290.400 | Li2 |
| Al-on-Er antisite | Er1 −287.080; Er2 −286.996 | Er1 |
| Al-on-Pb antisite | Pb1 −288.734*; Pb2 −288.614 | Pb1 |
| Pb vacancy | Pb1 −280.410; Pb2 −279.608 | Pb1 |
| Pb interstitial | void 1 −292.288*; void 2 −292.214*; void 3 −293.283; void 4 −293.429; void 5 −293.126; void 6 −291.842; void 7 −292.911*; void 8 −291.850 | void 4 |
| Pb-on-Li antisite | Li1 −288.906; Li2 −289.060 | Li2 |
| Pb-on-Er antisite | Er1 −284.383; Er2 −284.486 | Er2 |
| Pb-on-Al antisite | Al1 −285.043*; Al2 −284.545* | Al1 |
| Br vacancy | Br1 −285.299; Br2 −284.956; Br3 −283.937; Br4 −284.708; Br5 −284.353; Br6 −284.393; Br7 −285.030; Br8 −284.380; Br9 −284.549; Br10 −285.282; Br11 −284.575; Br12 −284.240; Br13 −283.758; Br14 −284.713; Br15 −285.074; Br16 −284.365; Br17 −284.608*; Br18 −284.967 | Br1 |
| Br interstitial | void 1 −288.106; void 2 −288.175; void 3 −288.587*; void 4 −288.121; void 5 −288.537*; void 6 −288.086; void 7 −288.087*; void 8 −288.094 | void 3 |

Together these 90 relaxations took 2 min of wall time on 60 CPU cores.

As a check on that choice, the same relaxations were made in PET-OMat. The two potentials move the perfect crystal's atoms from DFT's places by 0.03 and 0.01 Å (root mean square). Where the second prefers another site, that one went to DFT too, and the lower energy counts.

| Defect | Sites |
|---|---|
| Li vacancy | Li1 −273.456; Li2 −273.361 |
| Li interstitial | void 1 −281.128; void 2 −281.328; void 3 −281.855; void 4 −281.788; void 5 −281.848; void 6 −281.283; void 7 −281.464; void 8 −281.298 |
| Li-on-Er antisite | Er1 −270.503; Er2 −270.747 |
| Li-on-Al antisite | Al1 −274.727; Al2 −274.635 |
| Li-on-Pb antisite | Pb1 −277.313; Pb2 −277.522 |
| Er vacancy | Er1 −264.938*; Er2 −264.673 |
| Er interstitial | void 1 −282.868*; void 2 −282.390*; void 3 −282.999; void 4 −282.728; void 5 −282.368; void 6 −281.936; void 7 −282.444; void 8 −282.307 |
| Er-on-Li antisite | Li1 −281.351; Li2 −281.660 |
| Er-on-Al antisite | Al1 −280.944; Al2 −280.855 |
| Er-on-Pb antisite | Pb1 −282.030; Pb2 −281.936 |
| Al vacancy | Al1 −268.794; Al2 −269.125 |
| Al interstitial | void 1 −280.035; void 2 −280.347*; void 3 −280.535; void 4 −280.412; void 5 −280.278; void 6 −280.003; void 7 −280.163; void 8 −280.157 |
| Al-on-Li antisite | Li1 −277.581; Li2 −277.739 |
| Al-on-Er antisite | Er1 −274.370; Er2 −274.321 |
| Al-on-Pb antisite | Pb1 −278.135*; Pb2 −277.701 |
| Pb vacancy | Pb1 −271.851; Pb2 −271.750 |
| Pb interstitial | void 1 −279.544*; void 2 −279.653*; void 3 −280.330; void 4 −280.386; void 5 −280.075; void 6 −279.341; void 7 −279.639; void 8 −279.477 |
| Pb-on-Li antisite | Li1 −277.983; Li2 −278.149 |
| Pb-on-Er antisite | Er1 −272.526; Er2 −272.656 |
| Pb-on-Al antisite | Al1 −276.076*; Al2 −275.861 |
| Br vacancy | Br1 −275.046; Br2 −273.729; Br3 −273.793; Br4 −274.437; Br5 −273.805; Br6 −274.267; Br7 −274.803; Br8 −274.257; Br9 −274.390; Br10 −275.047; Br11 −274.424; Br12 −273.806; Br13 −273.806; Br14 −274.475; Br15 −274.824; Br16 −273.895; Br17 −273.769; Br18 −273.748 |
| Br interstitial | void 1 −278.922; void 2 −278.964; void 3 −278.122; void 4 −278.253; void 5 −278.660; void 6 −278.899; void 7 −278.906; void 8 −278.891 |

Together these 90 relaxations took 1 min of wall time on 60 CPU cores.

### How a charged supercell is read

A charged supercell has a neutralising background, and its charge meets its own images. The correction is that of Kumagai and Oba: the energy of a point charge's lattice in the permittivity above is taken away, and so is q times the constant by which the potential at the far atoms differs from that point charge's. The scatter about that constant, to which strain, shifted layers and any carrier held far from the defect also add, goes into the error bar. One thing is added to their method. A host atom whose potential misses the far atoms' median by over 1.5 V, and five times their median miss, has usually changed its charge or its bonds. So it and its nearest neighbours aren't counted among the far atoms.

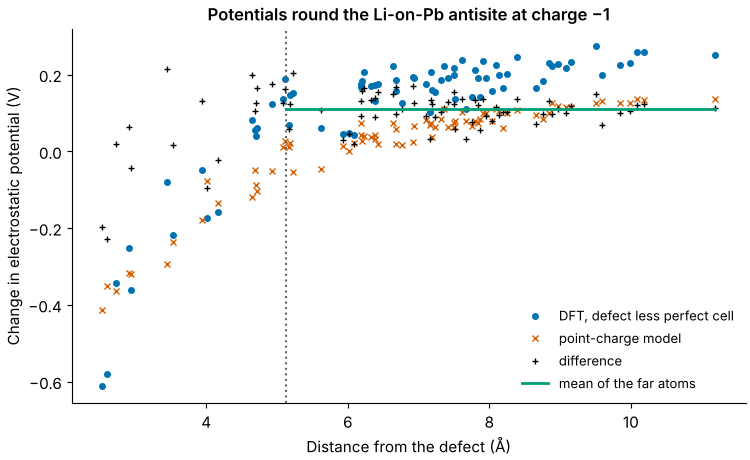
The change in potential at each atom round the Li-on-Pb antisite at charge −1, against that of a screened point charge. Beyond the dotted line, at 5.13 Å, the difference averages 0.109 V and scatters by 0.037 V.

Each defect's orbitals are measured from the perfect supercell's highest filled level, −0.318 eV, after aligning the two cells' mean potentials. Those well inside its gap, which ends at 4.10 eV on this scale, are listed, with the last filled and first empty ones. That highest level isn't E_v, since the supercell's one k-point misses the true band edges. In the same functional those lie at 0.03 and 4.09 eV on this scale. Atoms are numbered as in each supercell.

An orbital spans 1/Σw² atoms, where w are its shares in the atoms' spheres. The perfect supercell's highest filled and lowest empty orbitals span 12.4 and 12.4. A carrier counts as gone to a band if its orbital spans over 40% as many atoms as that band's, and lies no more than 0.35 eV into the gap from it. If the orbital closely resembles the band's own, twice that depth is allowed. An orbital that spans at most 12 atoms, and is centred within 3.2 Å of the defect, always counts as the defect's own. So does one that is mostly on a single ion, or whose band's edge is itself a level of single ions.

### The defects, one by one

Each energy's error bar adds these in quadrature, in this order: its change with the second sampling of k, the charge times the scatter of the far atoms' potentials, and the energy that the optimiser still expected to gain, or that of the last three steps where a large force was left. The sum goes up to the next 0.01 eV, unless it's within 0.003 eV of the one below, and is never under 0.01 eV. In VASP's lines F is the free energy and E0 the energy without smearing, which is the one used, and the count of steps starts again whenever the program did. Each defect's first charges were guessed from its ions' nominal charges or valence electrons, and go up to three steps towards neutral or just past it. The cheaper defects at least got a further charge where the last had a half-filled level or lost a carrier to a band, and some a second start where two charges had relaxed to different structures. Where a cation can lose or gain a lone pair, a charge two away from the nominal one was also started that way, though its carriers may have ended elsewhere, as its orbitals show. A transition level's error bar is found in the same way, from the difference of its two states' changes with k and from their other parts, over the change of charge.

The nominal charges, +1 for Li, +3 for Er, +3 for Al, +2 for Pb and −1 for Br, balance the formula and choose the charges and dopants that are tried. They needn't be the ions' real ones.

#### The Li vacancy, on site Li1

##### Charge +1, started with one Pb oxidised by two

VASP printed this energy after each step of the relaxation, in eV, and then these last iterations.

```
   1 F= -.14072814E+04 E0= -.14072733E+04  d E =-.163448E-01
   1 F= -.14092427E+04 E0= -.14092324E+04  d E =-.140924E+04
   1 F= -.14100948E+04 E0= -.14100841E+04  d E =-.214796E-01
   1 F= -.14102677E+04 E0= -.14102569E+04  d E =-.217414E-01
   1 F= -.14103463E+04 E0= -.14103357E+04  d E =-.212121E-01
   1 F= -.14103945E+04 E0= -.14103885E+04  d E =-.120110E-01
   1 F= -.14104631E+04 E0= -.14104616E+04  d E =-.296260E-02
   1 F= -.14106311E+04 E0= -.14106311E+04  d E =-.192167E-16
   1 F= -.14107772E+04 E0= -.14107772E+04  d E =-.175810E-14
   1 F= -.14106870E+04 E0= -.14106870E+04  d E =-.561502E-30
   1 F= -.14108977E+04 E0= -.14108977E+04  d E =-.169340E-11
   1 F= -.14109320E+04 E0= -.14109320E+04  d E =-.102625E-33
   1 F= -.14109505E+04 E0= -.14109505E+04  d E =-.475532E-32
   1 F= -.14109588E+04 E0= -.14109588E+04  d E =-.132703E-37
   1 F= -.14109639E+04 E0= -.14109639E+04  d E =-.109815E-37
   1 F= -.14109659E+04 E0= -.14109659E+04  d E =-.218156E-31

       N       E                     dE             d eps       ncg     rms          rms(c)
DAV:   1    -0.141096582784E+04   -0.14110E+04   -0.51503E-04   344   0.204E-01    0.224E-02
DAV:   2    -0.141096585176E+04   -0.23921E-04   -0.24290E-04   344   0.109E-01    0.166E-02
DAV:   3    -0.141096586684E+04   -0.15081E-04   -0.15343E-04   344   0.114E-01
   1 F= -.14109659E+04 E0= -.14109659E+04  d E =-.218156E-31

  free  energy   TOTEN  =     -1410.96586684 eV
  energy  without entropy=    -1410.96586684  energy(sigma->0) =    -1410.96586684
```

It has 2 holes more than the nominal charges would give. It started from the atoms of charge 0, with that cation's neighbours drawn in. In 16 steps F fell by 3.68 eV, E0 ended at −1410.9659 eV, and the largest force ended at 0.123 eV/Å. Its electrons are even in number, and this run had no unpaired spins. The relaxation and the second sampling of k took 128 min of wall time on 16 CPU cores.

Its atoms are Li 1 to 5, Al 6 to 11, Br 12 to 65, Er 66 to 71 and Pb 72 to 77. These are the relaxed atoms nearest to the defect, and any others that moved far.

| Atom | From the defect (Å) | Offset x, y, z (Å) | Moved (Å) |
|---|---|---|---|
| Br26 | 2.02 | −1.24 −1.54 0.39 | 0.70 |
| Br57 | 2.05 | −1.86 0.68 0.54 | 0.87 |
| Br54 | 2.79 | 1.29 0.39 2.44 | 0.20 |
| Br52 | 2.90 | 1.07 2.55 −0.86 | 0.03 |
| Br48 | 2.96 | 2.39 −1.42 −1.02 | 0.23 |
| Br64 | 3.15 | −0.73 0.09 −3.06 | 0.10 |
| Al10 | 3.68 | −0.12 2.34 −2.83 | 0.09 |
| Li5 | 3.77 | 3.46 −0.83 1.26 | 0.02 |
| Er66 | 3.79 | 0.09 −1.77 3.35 | 0.37 |
| Pb72 | 4.05 | 3.36 0.94 −2.06 | 0.10 |
| Li4 | 4.42 | −4.06 −1.00 1.44 | 0.57 |
| Pb76 | 4.61 | −3.69 0.86 −2.62 | 0.58 |
| Br53 | 4.64 | −2.42 −0.65 3.91 | 0.06 |
| Br19 | 4.69 | 2.20 −3.32 2.47 | 0.11 |
| Br20 | 5.68 | −1.33 −4.17 3.63 | 0.32 |

These pairs are much closer than any of their kind in the perfect crystal: Br–Br at 2.31 Å.

VASP's levels round the last filled one were these, in eV.

```
 k-point     1 :       0.2300    0.2700   -0.2920
  band No.  band energies     occupation
    264      -0.5037      2.00000
    265      -0.4479      2.00000
    266      -0.3903      2.00000
    267      -0.3229      2.00000
    268      -0.2518      2.00000
    269      -0.2145      2.00000
    270       0.9760      0.00000
    271       3.4062      0.00000
    272       3.7462      0.00000
    273       3.9738      0.00000
    274       4.0166      0.00000
    275       4.0713      0.00000
```

The mean potential at the atoms differs from the perfect cell's so that +0.069 eV is added to each, and the perfect cell's highest filled level, −0.318 eV, is taken away. The shares are from VASP's projections on the atoms.

| Band | Level (eV) | Filling | Atoms spanned | Largest shares |
|---|---|---|---|---|
| 268 | 0.13 | 1.00 | 3.8 | Br48 49%, Br54 8%, Pb72 7% |
| 269 | 0.17 | 1.00 | 4.8 | Br48 42%, Pb72 12%, Br21 10% |
| 270 | 1.36 | 0.00 | 2.1 | Br57 49%, Br26 48% |
| 271 | 3.79 | 0.00 | 2.5 | Pb76 62%, Br47 7%, Br31 6% |

VASP's potentials at the atoms were these, in eV.

```
       1 -30.2838       2 -30.3898       3 -30.5230       4 -30.8182       5 -30.2300
       6 -82.8812       7 -82.8229       8 -83.0365       9 -82.8338      10 -82.8904
      11 -83.0288      12 -68.3718      13 -69.1800      14 -69.1484      15 -68.8066
      16 -69.4209      17 -68.9491      18 -68.3762      19 -69.0641      20 -68.8980
      21 -68.3215      22 -69.0658      23 -69.2476      24 -68.9937      25 -68.8105
      26 -71.2397      27 -69.2147      28 -69.3335      29 -69.1485      30 -68.6251
      31 -69.6887      32 -69.1833      33 -68.8680      34 -69.4320      35 -69.0594
      36 -68.6658      37 -69.0001      38 -68.7491      39 -68.4426      40 -68.7203
      41 -69.3114      42 -69.0536      43 -68.9410      44 -68.3127      45 -69.1597
      46 -69.5262      47 -69.5195      48 -68.0376      49 -69.1716      50 -69.2511
      51 -68.9013      52 -69.1601      53 -69.1904      54 -68.2435      55 -69.2319
      56 -68.8544      57 -71.0780      58 -68.8181      59 -69.3921      60 -69.2316
      61 -68.8895      62 -68.5077      63 -69.3042      64 -69.4189      65 -69.1767
      66 -41.7453      67 -41.6162      68 -41.3855      69 -41.5800      70 -41.5668
      71 -41.7139      72-101.9919      73-102.4759      74-102.2680      75-102.5433
      76-102.8535      77-102.5563
```

The point-charge model gives +0.220 eV for the images. Beyond 5.13 Å the 58 far atoms' potentials differ from the model's by +0.069 V, with a scatter of 0.103 V. So E_corr = 0.220 − (+1)(0.069) = +0.150 eV.

E_defect − E_perfect = −1410.9659 − (−1417.5977) = 6.632 eV.

With the second sampling of k the same atoms gave this.

```
   1 F= -.14109405E+04 E0= -.14109405E+04  d E =-.237856E-12
```

There the difference is −1410.9405 − (−1417.5708) = 6.630 eV. The error bar is √(0.002² + 0.103² + 0.015²), which is rounded to 0.11 eV.

Against the pure elements, with E_F = 0, E_f = 6.632 + (0.150) + (−2.320) + (+1)(−0.732) = 3.73 ± 0.11 eV. It becomes 3.73 + (−3.51) = 0.22 eV when Br-rich and 3.73 + (−1.92) = 1.81 eV when Br-poor.

##### Charge +1, another start

VASP printed this energy after each step of the relaxation, in eV, and then these last iterations.

```
   1 F= -.14102476E+04 E0= -.14102476E+04  d E =-.943479E-10  mag=     2.0000
   1 F= -.14106031E+04 E0= -.14106031E+04  d E =-.141060E+04  mag=     2.0008
   2 F= -.14107246E+04 E0= -.14107246E+04  d E =-.141072E+04  mag=     1.9998
   3 F= -.14107962E+04 E0= -.14107962E+04  d E =-.141080E+04  mag=     1.9997
   4 F= -.14108322E+04 E0= -.14108322E+04  d E =-.141083E+04  mag=     2.0003
   5 F= -.14108520E+04 E0= -.14108520E+04  d E =-.141085E+04  mag=     1.9994
   6 F= -.14108579E+04 E0= -.14108579E+04  d E =-.141086E+04  mag=     2.0001
   7 F= -.14108611E+04 E0= -.14108611E+04  d E =-.141086E+04  mag=     1.9996
   8 F= -.14108624E+04 E0= -.14108624E+04  d E =-.141086E+04  mag=     1.9999
   9 F= -.14108631E+04 E0= -.14108631E+04  d E =-.141086E+04  mag=     2.0002
  10 F= -.14108637E+04 E0= -.14108637E+04  d E =-.141086E+04  mag=     1.9998
   1 F= -.14108641E+04 E0= -.14108641E+04  d E =-.143537E-31  mag=     2.0000

       N       E                     dE             d eps       ncg     rms          rms(c)
...
DAV:   4    -0.141086502674E+04    0.39456E-02   -0.47607E-02  1830   0.489E-01    0.177E-01
DAV:   5    -0.141086533011E+04   -0.30337E-03   -0.15052E-02  1755   0.307E-01    0.282E-01
DAV:   6    -0.141086488918E+04    0.44093E-03   -0.19097E-03  1530   0.150E-01    0.102E-01
DAV:   7    -0.141086449808E+04    0.39110E-03   -0.21878E-04   660   0.997E-02    0.587E-02
DAV:   8    -0.141086415803E+04    0.34005E-03   -0.15606E-03  1260   0.145E-01    0.544E-02
DAV:   9    -0.141086412441E+04    0.33618E-04   -0.67621E-04   990   0.121E-01
   1 F= -.14108641E+04 E0= -.14108641E+04  d E =-.143537E-31  mag=     2.0000

  free  energy   TOTEN  =     -1410.86412441 eV
  energy  without entropy=    -1410.86412441  energy(sigma->0) =    -1410.86412441
```

It has 2 holes more than the nominal charges would give. It started from the perfect crystal's positions, with the bonds round one or two ions bent to hold the extra charge, slightly shaken. In 12 steps F fell by 0.62 eV, E0 ended at −1410.8641 eV, and the largest force ended at 0.022 eV/Å. The cell's moment is 2.00 μB. The relaxation and the second sampling of k took 8 min of wall time on 60 CPU cores.

Its atoms are Li 1 to 5, Al 6 to 11, Br 12 to 65, Er 66 to 71 and Pb 72 to 77. These are the relaxed atoms nearest to the defect, and any others that moved far or hold much spin, with the moments that VASP found in their spheres.

| Atom | From the defect (Å) | Offset x, y, z (Å) | Moved (Å) | Moment (μB) |
|---|---|---|---|---|
| Br54 | 2.38 | 1.33 0.24 1.96 | 0.40 | 0.34 |
| Br57 | 2.40 | −2.18 0.91 0.44 | 0.49 | 0.38 |
| Br48 | 2.40 | 2.08 −1.07 −0.54 | 0.52 | 0.37 |
| Br26 | 2.47 | −1.44 −1.93 0.53 | 0.35 | 0.34 |
| Br52 | 3.00 | 1.11 2.65 −0.89 | 0.10 | 0.00 |
| Br64 | 3.15 | −0.65 0.13 −3.08 | 0.09 | 0.00 |
| Er66 | 3.61 | −0.06 −1.99 3.01 | 0.06 | −0.01 |
| Al10 | 3.74 | −0.08 2.39 −2.87 | 0.03 | 0.00 |
| Pb72 | 4.13 | 3.41 1.16 −2.03 | 0.14 | 0.00 |
| Li5 | 4.18 | 3.86 −0.75 1.40 | 0.41 | 0.00 |
| Li4 | 4.24 | −3.90 −0.98 1.34 | 0.40 | 0.00 |
| Pb76 | 4.29 | −3.56 0.89 −2.21 | 0.19 | 0.00 |
| Br53 | 4.63 | −2.35 −0.68 3.94 | 0.04 | 0.00 |
| Br19 | 4.73 | 2.21 −3.43 2.38 | 0.08 | 0.00 |

These pairs are much closer than any of their kind in the perfect crystal: Br–Br at 2.92 Å and Br–Br at 2.94 Å.

VASP's levels round the last filled one were these, in eV.

```
 spin component 1
 k-point     1 :       0.2300    0.2700   -0.2920
  band No.  band energies     occupation
    265      -0.5957      1.00000
    266      -0.5889      1.00000
    267      -0.5617      1.00000
    268      -0.5065      1.00000
    269      -0.4311      1.00000
    270      -0.4115      1.00000
    271       3.7662      0.00000
    272       3.8970      0.00000
    273       3.9370      0.00000
    274       4.0179      0.00000
    275       4.0519      0.00000
    276       4.0594      0.00000
 spin component 2
 k-point     1 :       0.2300    0.2700   -0.2920
  band No.  band energies     occupation
    263      -0.5923      1.00000
    264      -0.5808      1.00000
    265      -0.5625      1.00000
    266      -0.5026      1.00000
    267      -0.4322      1.00000
    268      -0.4217      1.00000
    269       0.4353      0.00000
    270       0.4721      0.00000
    271       3.7715      0.00000
    272       3.9141      0.00000
    273       3.9626      0.00000
    274       4.0284      0.00000
```

The mean potential at the atoms differs from the perfect cell's so that +0.065 eV is added to each, and the perfect cell's highest filled level, −0.318 eV, is taken away. The shares are from VASP's projections on the atoms.

| Spin | Band | Level (eV) | Filling | Atoms spanned | Largest shares |
|---|---|---|---|---|---|
| up | 270 | −0.03 | 1.00 | 9.7 | Br39 23%, Br62 13%, Br12 12% |
| up | 271 | 4.15 | 0.00 | 13.3 | Pb76 19%, Pb75 10%, Pb77 9% |
| down | 268 | −0.04 | 1.00 | 10.5 | Br39 21%, Br12 16%, Br62 9% |
| down | 269 | 0.82 | 0.00 | 4.6 | Br48 27%, Br54 23%, Br57 23% |
| down | 270 | 0.86 | 0.00 | 4.6 | Br57 26%, Br26 25%, Br48 22% |

VASP's potentials at the atoms were these, in eV.

```
       1 -30.4279       2 -30.3807       3 -30.3958       4 -30.4924       5 -30.4464
       6 -83.0302       7 -82.8656       8 -82.9755       9 -82.8156      10 -82.8792
      11 -82.8831      12 -68.4116      13 -69.1583      14 -69.1575      15 -68.8293
      16 -69.4845      17 -69.1323      18 -68.4417      19 -69.0604      20 -68.9927
      21 -68.6515      22 -68.9959      23 -69.2797      24 -69.3354      25 -68.8664
      26 -69.5408      27 -69.2034      28 -69.4692      29 -69.2446      30 -68.5042
      31 -69.3528      32 -69.1440      33 -68.8126      34 -69.4250      35 -69.0177
      36 -68.5497      37 -69.0211      38 -68.7772      39 -68.4471      40 -68.7699
      41 -69.2537      42 -69.0889      43 -68.8505      44 -68.5457      45 -69.1656
      46 -69.4745      47 -69.2555      48 -69.5090      49 -69.2291      50 -69.1850
      51 -68.8697      52 -69.3192      53 -69.1131      54 -69.5602      55 -69.1549
      56 -68.8092      57 -69.5246      58 -68.7986      59 -69.2954      60 -69.0751
      61 -68.8784      62 -68.4555      63 -69.2003      64 -69.3198      65 -69.2109
      66 -41.9018      67 -41.6392      68 -41.5097      69 -41.5769      70 -41.5095
      71 -41.6679      72-102.5405      73-102.4880      74-102.2767      75-102.4796
      76-102.5407      77-102.5350
```

The point-charge model gives +0.220 eV for the images. Beyond 5.13 Å the 59 far atoms' potentials differ from the model's by +0.059 V, with a scatter of 0.050 V. So E_corr = 0.220 − (+1)(0.059) = +0.161 eV.

E_defect − E_perfect = −1410.8641 − (−1417.5977) = 6.734 eV.

With the second sampling of k the same atoms gave this.

```
   1 F= -.14108430E+04 E0= -.14108430E+04  d E =-.176376E-35  mag=     2.0001
```

There the difference is −1410.8430 − (−1417.5708) = 6.728 eV. The error bar is √(0.006² + 0.050² + 0.001²), which is rounded to 0.05 eV.

Against the pure elements, with E_F = 0, E_f = 6.734 + (0.161) + (−2.320) + (+1)(−0.732) = 3.84 ± 0.05 eV. It becomes 3.84 + (−3.51) = 0.33 eV when Br-rich and 3.84 + (−1.92) = 1.92 eV when Br-poor. The first start shown for this charge has a formation energy lower by 0.112 eV, and that one counts.

##### Charge 0

VASP printed this energy after each step of the relaxation, in eV, and then these last iterations.

```
   1 F= -.14102349E+04 E0= -.14102344E+04  d E =-.103122E-02  mag=     1.0075
   1 F= -.14106285E+04 E0= -.14106275E+04  d E =-.141063E+04  mag=     1.0012
   2 F= -.14107535E+04 E0= -.14107534E+04  d E =-.141075E+04  mag=     1.0007
   3 F= -.14108156E+04 E0= -.14108156E+04  d E =-.141082E+04  mag=     0.9992
   4 F= -.14108594E+04 E0= -.14108594E+04  d E =-.141086E+04  mag=     1.0000
   5 F= -.14108973E+04 E0= -.14108973E+04  d E =-.141090E+04  mag=     0.9998
   6 F= -.14109368E+04 E0= -.14109368E+04  d E =-.141094E+04  mag=     1.0008
   7 F= -.14109662E+04 E0= -.14109662E+04  d E =-.141097E+04  mag=     1.0002
   8 F= -.14109749E+04 E0= -.14109749E+04  d E =-.141097E+04  mag=     1.0001
   9 F= -.14109786E+04 E0= -.14109786E+04  d E =-.141098E+04  mag=     1.0000
  10 F= -.14109801E+04 E0= -.14109801E+04  d E =-.141098E+04  mag=     0.9997
  11 F= -.14109815E+04 E0= -.14109815E+04  d E =-.141098E+04  mag=     0.9997
   1 F= -.14109818E+04 E0= -.14109818E+04  d E =-.137003E-15  mag=     1.0000
   1 F= -.14109581E+04 E0= -.14109581E+04  d E =-.594773E-35  mag=     1.0000
   1 F= -.14109819E+04 E0= -.14109819E+04  d E =-.113488E-12  mag=     1.0000

       N       E                     dE             d eps       ncg     rms          rms(c)
...
DAV:  14    -0.141098487937E+04    0.85219E-03   -0.11733E-03  1216   0.153E-01    0.418E-01
DAV:  15    -0.141098438477E+04    0.49460E-03   -0.19738E-04   688   0.106E-01    0.399E-01
DAV:  16    -0.141098289167E+04    0.14931E-02   -0.31742E-03  1496   0.139E-01    0.306E-01
DAV:  17    -0.141098197941E+04    0.91226E-03   -0.32862E-03  1656   0.166E-01    0.213E-01
DAV:  18    -0.141098194271E+04    0.36696E-04   -0.16525E-03  1152   0.121E-01    0.158E-01
DAV:  19    -0.141098193065E+04    0.12059E-04   -0.17291E-04   688   0.120E-01
   1 F= -.14109819E+04 E0= -.14109819E+04  d E =-.113488E-12  mag=     1.0000

  free  energy   TOTEN  =     -1410.98193065 eV
  energy  without entropy=    -1410.98193065  energy(sigma->0) =    -1410.98193065
```

It has 1 hole more than the nominal charges would give. It started from PET-MAD's structure, with the bonds round one or two ions bent to hold the extra charge, slightly shaken. In 15 steps F fell by 0.75 eV, E0 ended at −1410.9819 eV, and the largest force ended at 0.035 eV/Å. The cell's moment is 1.00 μB. The relaxation and the second sampling of k took 52 min of wall time on 16 CPU cores.

Its atoms are Li 1 to 5, Al 6 to 11, Br 12 to 65, Er 66 to 71 and Pb 72 to 77. These are the relaxed atoms nearest to the defect, and any others that moved far or hold much spin, with the moments that VASP found in their spheres.

| Atom | From the defect (Å) | Offset x, y, z (Å) | Moved (Å) | Moment (μB) |
|---|---|---|---|---|
| Br26 | 2.31 | −1.33 −1.81 0.54 | 0.41 | 0.36 |
| Br57 | 2.47 | −2.22 0.97 0.46 | 0.43 | 0.36 |
| Br54 | 2.70 | 1.28 0.42 2.34 | 0.14 | 0.00 |
| Br52 | 2.85 | 1.07 2.50 −0.84 | 0.06 | 0.00 |
| Br48 | 3.02 | 2.44 −1.44 −1.04 | 0.27 | 0.00 |
| Br64 | 3.16 | −0.68 0.09 −3.09 | 0.11 | 0.00 |
| Er66 | 3.55 | 0.00 −1.77 3.07 | 0.20 | 0.00 |
| Al10 | 3.68 | −0.09 2.34 −2.83 | 0.09 | 0.00 |
| Li5 | 3.75 | 3.45 −0.79 1.24 | 0.06 | 0.00 |
| Pb72 | 4.05 | 3.36 0.94 −2.05 | 0.10 | 0.00 |
| Li4 | 4.20 | −3.86 −0.97 1.37 | 0.37 | 0.00 |
| Pb76 | 4.25 | −3.55 0.84 −2.18 | 0.22 | 0.00 |
| Br19 | 4.65 | 2.22 −3.32 2.38 | 0.06 | 0.00 |
| Br53 | 4.68 | −2.40 −0.63 3.96 | 0.05 | 0.00 |

These pairs are much closer than any of their kind in the perfect crystal: Br–Br at 2.92 Å.

VASP's levels round the last filled one were these, in eV.

```
 spin component 1
 k-point     1 :       0.2300    0.2700   -0.2920
  band No.  band energies     occupation
    265      -0.5233      1.00000
    266      -0.4610      1.00000
    267      -0.4020      1.00000
    268      -0.3611      1.00000
    269      -0.2589      1.00000
    270      -0.2376      1.00000
    271       3.7011      0.00000
    272       3.8839      0.00000
    273       3.9502      0.00000
    274       3.9869      0.00000
    275       4.0447      0.00000
    276       4.0933      0.00000
 spin component 2
 k-point     1 :       0.2300    0.2700   -0.2920
  band No.  band energies     occupation
    264      -0.5305      1.00000
    265      -0.4653      1.00000
    266      -0.4061      1.00000
    267      -0.3497      1.00000
    268      -0.2559      1.00000
    269      -0.2376      1.00000
    270       0.5466      0.00000
    271       3.7041      0.00000
    272       3.8946      0.00000
    273       3.9616      0.00000
    274       3.9900      0.00000
    275       4.0468      0.00000
```

The mean potential at the atoms differs from the perfect cell's so that +0.050 eV is added to each, and the perfect cell's highest filled level, −0.318 eV, is taken away. The shares are from VASP's projections on the atoms.

| Spin | Band | Level (eV) | Filling | Atoms spanned | Largest shares |
|---|---|---|---|---|---|
| up | 269 | 0.11 | 1.00 | 6 | Br48 35%, Pb72 15%, Br21 11% |
| up | 270 | 0.13 | 1.00 | 3.3 | Br48 52%, Br54 18%, Br44 5% |
| up | 271 | 4.07 | 0.00 | 11.3 | Pb76 19%, Pb75 16%, Pb73 10% |
| down | 268 | 0.11 | 1.00 | 6 | Br48 35%, Pb72 15%, Br21 11% |
| down | 269 | 0.13 | 1.00 | 3.2 | Br48 53%, Br54 18%, Br44 4% |
| down | 270 | 0.92 | 0.00 | 2.3 | Br26 47%, Br57 46% |

E_defect − E_perfect = −1410.9819 − (−1417.5977) = 6.616 eV.

With the second sampling of k the same atoms gave this.

```
   1 F= -.14109565E+04 E0= -.14109565E+04  d E =-.916996E-13  mag=     1.0000
```

There the difference is −1410.9564 − (−1417.5708) = 6.614 eV. The error bar is √(0.001² + 0.001²), which is rounded to 0.01 eV.

Against the pure elements, with E_F = 0, E_f = 6.616 + (−2.320) = 4.30 ± 0.01 eV. It becomes 4.30 + (−3.51) = 0.78 eV when Br-rich and 4.30 + (−1.92) = 2.38 eV when Br-poor.

##### Charge −1

VASP printed this energy after each step of the relaxation, in eV, and then these last iterations.

```
   1 F= -.14106778E+04 E0= -.14106778E+04  d E =-.635952E-15
   1 F= -.14108790E+04 E0= -.14108790E+04  d E =-.141088E+04
   2 F= -.14109322E+04 E0= -.14109322E+04  d E =-.141093E+04
   3 F= -.14109434E+04 E0= -.14109434E+04  d E =-.141094E+04
   4 F= -.14109488E+04 E0= -.14109488E+04  d E =-.141095E+04
   5 F= -.14109538E+04 E0= -.14109538E+04  d E =-.141095E+04
   6 F= -.14109558E+04 E0= -.14109558E+04  d E =-.141096E+04
   1 F= -.14109572E+04 E0= -.14109572E+04  d E =-.868614E-34
   1 F= -.14108214E+04 E0= -.14108214E+04  d E =-.867028E-35
   1 F= -.14109568E+04 E0= -.14109568E+04  d E =-.518249E-33

       N       E                     dE             d eps       ncg     rms          rms(c)
...
DAV:  12    -0.141095163906E+04    0.24959E-01   -0.82885E-02  1008   0.769E-01    0.544E-01
DAV:  13    -0.141095737151E+04   -0.57325E-02   -0.65350E-02   984   0.564E-01    0.433E-01
DAV:  14    -0.141095721644E+04    0.15508E-03   -0.98283E-03   912   0.244E-01    0.273E-01
DAV:  15    -0.141095695829E+04    0.25815E-03   -0.42079E-03   920   0.213E-01    0.231E-01
DAV:  16    -0.141095683442E+04    0.12387E-03   -0.24088E-03   776   0.105E-01    0.129E-01
DAV:  17    -0.141095680465E+04    0.29764E-04   -0.14993E-04   344   0.845E-02
   1 F= -.14109568E+04 E0= -.14109568E+04  d E =-.518249E-33

  free  energy   TOTEN  =     -1410.95680465 eV
  energy  without entropy=    -1410.95680465  energy(sigma->0) =    -1410.95680465
```

At this charge every ion could keep its nominal one. It started from the perfect crystal's positions, slightly shaken. In 10 steps F fell by 0.28 eV, E0 ended at −1410.9568 eV, and the largest force ended at 0.042 eV/Å. Its electrons are even in number, and this run had no unpaired spins. The relaxation and the second sampling of k took 24 min of wall time on 16 CPU cores.

Its atoms are Li 1 to 5, Al 6 to 11, Br 12 to 65, Er 66 to 71 and Pb 72 to 77. These are the relaxed atoms nearest to the defect, and any others that moved far.

| Atom | From the defect (Å) | Offset x, y, z (Å) | Moved (Å) |
|---|---|---|---|
| Br26 | 2.63 | −1.30 −2.20 0.61 | 0.07 |
| Br54 | 2.68 | 1.28 0.35 2.32 | 0.13 |
| Br52 | 2.87 | 1.08 2.53 −0.82 | 0.04 |
| Br57 | 2.95 | −2.51 1.48 0.49 | 0.21 |
| Br48 | 3.05 | 2.44 −1.48 −1.06 | 0.30 |
| Br64 | 3.12 | −0.70 0.14 −3.04 | 0.03 |
| Er66 | 3.48 | −0.04 −1.88 2.93 | 0.16 |
| Al10 | 3.69 | −0.07 2.38 −2.82 | 0.07 |
| Li5 | 3.70 | 3.39 −0.82 1.24 | 0.10 |
| Li4 | 3.73 | −3.43 −0.81 1.21 | 0.11 |
| Pb72 | 4.01 | 3.34 0.94 −2.02 | 0.12 |
| Pb76 | 4.20 | −3.54 1.03 −2.00 | 0.10 |
| Br53 | 4.64 | −2.36 −0.65 3.94 | 0.04 |
| Br19 | 4.71 | 2.26 −3.39 2.37 | 0.02 |

VASP's levels round the last filled one were these, in eV.

```
 k-point     1 :       0.2300    0.2700   -0.2920
  band No.  band energies     occupation
    265      -0.3939      2.00000
    266      -0.3521      2.00000
    267      -0.2568      2.00000
    268      -0.2318      2.00000
    269      -0.1973      2.00000
    270      -0.0142      2.00000
    271       3.6550      0.00000
    272       3.8970      0.00000
    273       3.9411      0.00000
    274       4.0133      0.00000
    275       4.0503      0.00000
    276       4.1142      0.00000
```

The mean potential at the atoms differs from the perfect cell's so that +0.031 eV is added to each, and the perfect cell's highest filled level, −0.318 eV, is taken away. The shares are from VASP's projections on the atoms.

| Band | Level (eV) | Filling | Atoms spanned | Largest shares |
|---|---|---|---|---|
| 268 | 0.12 | 1.00 | 7.5 | Br48 27%, Br57 18%, Br26 12% |
| 269 | 0.15 | 1.00 | 5.1 | Br54 31%, Br48 24%, Br57 19% |
| 270 | 0.34 | 1.00 | 3.8 | Br26 44%, Br54 21%, Br57 15% |
| 271 | 4.00 | 0.00 | 9.3 | Pb75 20%, Pb73 19%, Pb77 15% |

VASP's potentials at the atoms were these, in eV.

```
       1 -30.4717       2 -30.5605       3 -30.4613       4 -30.2521       5 -30.2418
       6 -83.0344       7 -83.0464       8 -83.0519       9 -83.0943      10 -82.8424
      11 -83.0409      12 -68.5433      13 -69.4188      14 -69.4104      15 -69.0371
      16 -69.5347      17 -69.0948      18 -68.5529      19 -69.0281      20 -68.6918
      21 -68.4166      22 -68.7223      23 -69.5300      24 -69.0400      25 -69.0387
      26 -67.9684      27 -69.3867      28 -69.4826      29 -69.3768      30 -68.3716
      31 -69.3385      32 -69.4172      33 -69.0599      34 -69.4802      35 -69.1610
      36 -68.4750      37 -69.1408      38 -68.8604      39 -68.5880      40 -68.9268
      41 -69.5296      42 -69.1898      43 -69.0517      44 -68.4697      45 -69.4381
      46 -69.5712      47 -69.3822      48 -68.1162      49 -69.3629      50 -69.3621
      51 -68.9975      52 -69.1239      53 -69.0290      54 -67.9998      55 -69.0352
      56 -68.8753      57 -68.1448      58 -68.8574      59 -69.4836      60 -69.0516
      61 -68.9525      62 -68.5100      63 -69.4128      64 -69.2092      65 -69.2170
      66 -41.2834      67 -41.6810      68 -41.5440      69 -41.7345      70 -41.5521
      71 -41.6627      72-102.1245      73-102.7286      74-102.4091      75-102.7459
      76-102.1457      77-102.6839
```

The point-charge model gives +0.220 eV for the images. Beyond 5.13 Å the 58 far atoms' potentials differ from the model's by +0.029 V, with a scatter of 0.034 V. So E_corr = 0.220 − (−1)(0.029) = +0.249 eV.

E_defect − E_perfect = −1410.9568 − (−1417.5977) = 6.641 eV.

With the second sampling of k the same atoms gave this.

```
   1 F= -.14109300E+04 E0= -.14109300E+04  d E =-.242243E-15
```

There the difference is −1410.9300 − (−1417.5708) = 6.641 eV. The error bar is √(0.000² + 0.034² + 0.001²), which is rounded to 0.04 eV.

Against the pure elements, with E_F = 0, E_f = 6.641 + (0.249) + (−2.320) + (−1)(−0.732) = 5.30 ± 0.04 eV. It becomes 5.30 + (−3.51) = 1.79 eV when Br-rich and 5.30 + (−1.92) = 3.38 eV when Br-poor.

##### Its transition levels

Its lowest states cross where E_F = (4.30 − (3.73))/1 = 0.57 eV, from +1 to 0 and E_F = (5.30 − (4.30))/1 = 1.01 eV, from 0 to −1.

#### The Li interstitial, from void 5

##### Charge +1, from void 3

VASP printed this energy after each step of the relaxation, in eV, and then these last iterations.

```
   1 F= -.14236886E+04 E0= -.14236886E+04  d E =-.417493E-26
   1 F= -.14237249E+04 E0= -.14237249E+04  d E =-.142372E+04
   2 F= -.14237424E+04 E0= -.14237424E+04  d E =-.142374E+04
   3 F= -.14237480E+04 E0= -.14237480E+04  d E =-.142375E+04
   4 F= -.14237503E+04 E0= -.14237503E+04  d E =-.142375E+04
   1 F= -.14237524E+04 E0= -.14237524E+04  d E =-.818198E-19
   1 F= -.14235678E+04 E0= -.14235678E+04  d E =-.121893E-32
   1 F= -.14237525E+04 E0= -.14237525E+04  d E =-.168215E-16
   1 F= -.14237534E+04 E0= -.14237534E+04  d E =-.121736E-14
   1 F= -.14237526E+04 E0= -.14237526E+04  d E =-.952100E-15
   1 F= -.14237547E+04 E0= -.14237547E+04  d E =-.898682E-16

       N       E                     dE             d eps       ncg     rms          rms(c)
...
DAV:   5    -0.142376344850E+04   -0.19516E-01   -0.30053E-01  1000   0.124E+00    0.105E+00
DAV:   6    -0.142376053130E+04    0.29172E-02   -0.21286E-02   944   0.526E-01    0.655E-01
DAV:   7    -0.142375739743E+04    0.31339E-02   -0.62812E-03   952   0.288E-01    0.550E-01
DAV:   8    -0.142375609336E+04    0.13041E-02   -0.31590E-02   848   0.358E-01    0.361E-01
DAV:   9    -0.142375485068E+04    0.12427E-02   -0.50490E-03   936   0.230E-01    0.244E-01
DAV:  10    -0.142375469852E+04    0.15216E-03   -0.87230E-04   536   0.830E-02
   1 F= -.14237547E+04 E0= -.14237547E+04  d E =-.898682E-16

  free  energy   TOTEN  =     -1423.75469852 eV
  energy  without entropy=    -1423.75469852  energy(sigma->0) =    -1423.75469852
```

At this charge every ion could keep its nominal one. It started from PET-OMat's structure, slightly shaken. In 11 steps F fell by 0.07 eV, E0 ended at −1423.7547 eV, and the largest force ended at 0.025 eV/Å. Its electrons are even in number, and this run had no unpaired spins. The relaxation and the second sampling of k took 33 min of wall time on 16 CPU cores.

Its atoms are Li 1 to 7, Al 8 to 13, Br 14 to 67, Er 68 to 73 and Pb 74 to 79. These are the relaxed atoms nearest to the defect, and any others that moved far.

| Atom | From the defect (Å) | Offset x, y, z (Å) | Moved (Å) |
|---|---|---|---|
| Li7 (the defect's) | 0.00 | 0.00 0.00 0.00 |  |
| Br64 | 2.53 | 2.02 1.32 0.77 | 0.08 |
| Br59 | 2.60 | 0.64 −2.48 0.42 | 0.21 |
| Br14 | 2.66 | −1.42 2.12 −0.75 | 0.21 |
| Br39 | 2.93 | −1.55 0.11 2.48 | 0.03 |
| Br62 | 2.93 | 1.12 −0.21 −2.70 | 0.11 |
| Br36 | 3.21 | −2.78 −1.40 −0.78 | 0.08 |
| Li2 | 3.41 | −0.39 2.99 1.57 | 0.40 |
| Pb78 | 3.83 | −0.56 −3.13 −2.14 | 0.29 |
| Al12 | 4.31 | 2.97 −1.58 −2.68 | 0.09 |
| Br54 | 4.45 | 4.15 −1.44 −0.68 | 0.06 |
| Br58 | 4.49 | 1.88 −0.82 3.99 | 0.06 |
| Li3 | 4.80 | 3.22 3.56 0.12 | 0.09 |
| Er72 | 4.82 | 3.18 1.53 3.28 | 0.09 |

VASP's levels round the last filled one were these, in eV.

```
 k-point     1 :       0.2300    0.2700   -0.2920
  band No.  band energies     occupation
    265      -0.5271      2.00000
    266      -0.5045      2.00000
    267      -0.4907      2.00000
    268      -0.4523      2.00000
    269      -0.3880      2.00000
    270      -0.3545      2.00000
    271       3.7734      0.00000
    272       4.0087      0.00000
    273       4.0558      0.00000
    274       4.0860      0.00000
    275       4.1566      0.00000
    276       4.1848      0.00000
```

The mean potential at the atoms differs from the perfect cell's so that −0.030 eV is added to each, and the perfect cell's highest filled level, −0.318 eV, is taken away. The shares are from VASP's projections on the atoms.

| Band | Level (eV) | Filling | Atoms spanned | Largest shares |
|---|---|---|---|---|
| 270 | −0.07 | 1.00 | 15.6 | Br23 17%, Br46 10%, Br50 9% |
| 271 | 4.06 | 0.00 | 8.2 | Pb78 30%, Pb76 12%, Pb77 7% |

VASP's potentials at the atoms were these, in eV.

```
       1 -30.4149       2 -30.4993       3 -30.5026       4 -30.5178       5 -30.3542
       6 -30.3517       7 -30.8600       8 -82.9222       9 -82.7499      10 -83.0521
      11 -82.7893      12 -83.0648      13 -82.8187      14 -68.6658      15 -69.1467
      16 -69.0669      17 -68.7022      18 -69.4632      19 -68.9576      20 -68.5024
      21 -68.9251      22 -68.6729      23 -68.4060      24 -68.6504      25 -69.1666
      26 -68.9927      27 -68.7582      28 -68.3825      29 -69.1065      30 -69.4381
      31 -69.1609      32 -68.5224      33 -69.2569      34 -69.1333      35 -68.8225
      36 -69.5935      37 -69.0714      38 -68.4746      39 -69.1624      40 -68.6907
      41 -68.5471      42 -68.7046      43 -69.2192      44 -69.1780      45 -68.8554
      46 -68.4203      47 -69.1263      48 -69.5562      49 -69.2892      50 -68.3753
      51 -69.0917      52 -69.0683      53 -68.7622      54 -69.4458      55 -68.9427
      56 -68.3559      57 -68.9615      58 -68.7685      59 -68.6628      60 -68.8022
      61 -69.2281      62 -69.3752      63 -68.7853      64 -68.7809      65 -69.1753
      66 -69.5227      67 -69.1935      68 -41.3906      69 -41.4828      70 -41.4768
      71 -41.5763      72 -41.5453      73 -41.5197      74-102.2376      75-102.3946
      76-102.4122      77-102.4671      78-102.4255      79-102.4261
```

The point-charge model gives +0.220 eV for the images. Beyond 5.13 Å the 58 far atoms' potentials differ from the model's by −0.012 V, with a scatter of 0.045 V. So E_corr = 0.220 − (+1)(−0.012) = +0.232 eV.

E_defect − E_perfect = −1423.7547 − (−1417.5977) = −6.157 eV.

With the second sampling of k the same atoms gave this.

```
   1 F= -.14237254E+04 E0= -.14237254E+04  d E =-.634766E-27
```

There the difference is −1423.7254 − (−1417.5708) = −6.155 eV. The error bar is √(0.002² + 0.045² + 0.003²), which is rounded to 0.05 eV.

Against the pure elements, with E_F = 0, E_f = −6.157 + (0.232) − (−2.320) + (+1)(−0.732) = −4.34 ± 0.05 eV. It becomes −4.34 − (−3.51) = −0.82 eV when Br-rich and −4.34 − (−1.92) = −2.42 eV when Br-poor.

Another start ended at nearly the same energy, in 17 min of wall time on 16 CPU cores.

```
1 F= -.14237431E+04 E0= -.14237431E+04  d E =-.141017E-28
```

Another start, from the atoms of charge 0, ended at nearly the same energy, in 33 min of wall time on 16 CPU cores.

```
1 F= -.14237419E+04 E0= -.14237419E+04  d E =-.182588E-25
```

##### Charge 0

VASP printed this energy after each step of the relaxation, in eV, and then these last iterations.

```
   1 F= -.14197539E+04 E0= -.14197539E+04  d E =-.195506E-09  mag=     0.9999
   1 F= -.14201321E+04 E0= -.14201321E+04  d E =-.142013E+04  mag=     1.0000
   2 F= -.14202362E+04 E0= -.14202362E+04  d E =-.142024E+04  mag=     1.0000
   3 F= -.14203297E+04 E0= -.14203297E+04  d E =-.142033E+04  mag=     1.0000
   4 F= -.14203107E+04 E0= -.14203107E+04  d E =-.142031E+04  mag=     1.0000
   5 F= -.14204374E+04 E0= -.14204374E+04  d E =-.142044E+04  mag=     1.0000
   6 F= -.14204711E+04 E0= -.14204711E+04  d E =-.142047E+04  mag=     1.0000
   7 F= -.14204854E+04 E0= -.14204854E+04  d E =-.142049E+04  mag=     1.0000
   8 F= -.14204994E+04 E0= -.14204994E+04  d E =-.142050E+04  mag=     1.0000
   9 F= -.14205016E+04 E0= -.14205016E+04  d E =-.142050E+04  mag=     1.0000
  10 F= -.14205032E+04 E0= -.14205032E+04  d E =-.142050E+04  mag=     1.0000
   1 F= -.14205035E+04 E0= -.14205035E+04  d E =-.509273E-11  mag=     1.0000

       N       E                     dE             d eps       ncg     rms          rms(c)
...
DAV:   5    -0.142051001785E+04   -0.49086E-02   -0.13247E-01  2048   0.997E-01    0.894E-01
DAV:   6    -0.142050865795E+04    0.13599E-02   -0.16964E-02  1952   0.382E-01    0.335E-01
DAV:   7    -0.142050480533E+04    0.38526E-02   -0.15024E-02  1856   0.342E-01    0.230E-01
DAV:   8    -0.142050374013E+04    0.10652E-02   -0.68332E-03  1768   0.258E-01    0.232E-01
DAV:   9    -0.142050365770E+04    0.82428E-04   -0.42847E-03  1648   0.151E-01    0.165E-01
DAV:  10    -0.142050354602E+04    0.11168E-03   -0.22719E-04   720   0.834E-02
   1 F= -.14205035E+04 E0= -.14205035E+04  d E =-.509273E-11  mag=     1.0000

  free  energy   TOTEN  =     -1420.50354602 eV
  energy  without entropy=    -1420.50354602  energy(sigma->0) =    -1420.50354602
```

It has 1 electron more than the nominal charges would give. It started from PET-MAD's structure, with the bonds round one or two ions bent to hold the extra charge, slightly shaken. In 12 steps F fell by 0.75 eV, E0 ended at −1420.5035 eV, and the largest force ended at 0.047 eV/Å. The cell's moment is 1.00 μB. The relaxation and the second sampling of k took 44 min of wall time on 16 CPU cores.

Its atoms are Li 1 to 7, Al 8 to 13, Br 14 to 67, Er 68 to 73 and Pb 74 to 79. These are the relaxed atoms nearest to the defect, and any others that moved far or hold much spin, with the moments that VASP found in their spheres.

| Atom | From the defect (Å) | Offset x, y, z (Å) | Moved (Å) | Moment (μB) |
|---|---|---|---|---|
| Li7 (the defect's) | 0.00 | 0.00 0.00 0.00 |  | 0.00 |
| Br63 | 2.62 | 2.20 −1.28 −0.63 | 0.21 | 0.01 |
| Br60 | 2.68 | 1.04 2.33 −0.83 | 0.03 | 0.00 |
| Br65 | 2.76 | −1.14 −2.41 0.72 | 0.05 | 0.00 |
| Br58 | 2.78 | −1.32 −0.27 −2.43 | 0.12 | 0.00 |
| Br61 | 2.86 | 0.49 0.07 2.82 | 0.19 | 0.02 |
| Br35 | 2.97 | −2.44 1.44 0.88 | 0.15 | 0.00 |
| Al13 | 3.51 | 0.07 −2.22 2.73 | 0.10 | 0.00 |
| Er73 | 3.85 | 3.41 0.94 −1.53 | 0.07 | 0.00 |
| Er72 | 4.01 | −0.13 2.11 −3.41 | 0.07 | 0.00 |
| Er71 | 4.11 | −3.68 0.98 −1.54 | 0.03 | 0.00 |
| Pb77 | 4.24 | −3.50 −1.01 2.15 | 0.09 | 0.00 |
| Br57 | 4.66 | 2.18 0.71 −4.06 | 0.05 | 0.00 |
| Pb79 | 4.67 | 3.93 −0.86 2.37 | 0.53 | 0.25 |
| Al9 | 7.52 | 6.72 −2.05 2.69 | 0.33 | 0.03 |

VASP's levels round the last filled one were these, in eV.

```
 spin component 1
 k-point     1 :       0.2300    0.2700   -0.2920
  band No.  band energies     occupation
    266      -0.4510      1.00000
    267      -0.4381      1.00000
    268      -0.3793      1.00000
    269      -0.3401      1.00000
    270      -0.3163      1.00000
    271       2.5180      1.00000
    272       3.8884      0.00000
    273       4.0403      0.00000
    274       4.0612      0.00000
    275       4.0862      0.00000
    276       4.1139      0.00000
    277       4.1472      0.00000
 spin component 2
 k-point     1 :       0.2300    0.2700   -0.2920
  band No.  band energies     occupation
    265      -0.4923      1.00000
    266      -0.4495      1.00000
    267      -0.4259      1.00000
    268      -0.3746      1.00000
    269      -0.3338      1.00000
    270      -0.3153      1.00000
    271       3.6975      0.00000
    272       3.9335      0.00000
    273       4.0459      0.00000
    274       4.0824      0.00000
    275       4.0935      0.00000
    276       4.1222      0.00000
```

The mean potential at the atoms differs from the perfect cell's so that −0.047 eV is added to each, and the perfect cell's highest filled level, −0.318 eV, is taken away. The shares are from VASP's projections on the atoms.

| Spin | Band | Level (eV) | Filling | Atoms spanned | Largest shares |
|---|---|---|---|---|---|
| up | 271 | 2.79 | 1.00 | 3.7 | Pb79 48%, Br29 11%, Br51 11% |
| up | 272 | 4.16 | 0.00 | 7.1 | Pb77 32%, Pb78 16%, Br43 5% |
| down | 270 | −0.04 | 1.00 | 11.5 | Br23 19%, Br46 13%, Br28 11% |
| down | 271 | 3.97 | 0.00 | 6.8 | Pb79 35%, Pb75 9%, Pb77 6% |

E_defect − E_perfect = −1420.5035 − (−1417.5977) = −2.906 eV.

With the second sampling of k the same atoms gave this.

```
   1 F= -.14204756E+04 E0= -.14204756E+04  d E =-.613966E-27  mag=     1.0001
```

There the difference is −1420.4756 − (−1417.5708) = −2.905 eV. The error bar is √(0.001² + 0.002²), which is rounded to 0.01 eV.

Against the pure elements, with E_F = 0, E_f = −2.906 − (−2.320) = −0.59 ± 0.01 eV. It becomes −0.59 − (−3.51) = 2.93 eV when Br-rich and −0.59 − (−1.92) = 1.33 eV when Br-poor.

##### Charge 0, another start, from the atoms of charge +1

VASP printed this energy after each step of the relaxation, in eV, and then these last iterations.

```
   1 F= -.14199577E+04 E0= -.14199577E+04  d E =-.228963E-11  mag=     1.0000
   1 F= -.14201157E+04 E0= -.14201157E+04  d E =-.142012E+04  mag=     1.0008
   2 F= -.14202344E+04 E0= -.14202344E+04  d E =-.142023E+04  mag=     0.9995
   3 F= -.14202711E+04 E0= -.14202711E+04  d E =-.142027E+04  mag=     1.0001
   4 F= -.14203540E+04 E0= -.14203540E+04  d E =-.142035E+04  mag=     0.9995
   5 F= -.14203817E+04 E0= -.14203817E+04  d E =-.142038E+04  mag=     1.0001
   6 F= -.14204043E+04 E0= -.14204043E+04  d E =-.142040E+04  mag=     1.0001
   7 F= -.14204153E+04 E0= -.14204153E+04  d E =-.142042E+04  mag=     1.0001
   8 F= -.14204336E+04 E0= -.14204336E+04  d E =-.142043E+04  mag=     1.0003
   9 F= -.14204315E+04 E0= -.14204315E+04  d E =-.142043E+04  mag=     0.9999
  10 F= -.14204486E+04 E0= -.14204486E+04  d E =-.142045E+04  mag=     1.0001
  11 F= -.14204533E+04 E0= -.14204533E+04  d E =-.142045E+04  mag=     0.9998
  12 F= -.14204571E+04 E0= -.14204571E+04  d E =-.142046E+04  mag=     0.9999
   1 F= -.14204585E+04 E0= -.14204585E+04  d E =-.163500E-22  mag=     1.0000
   1 F= -.14204401E+04 E0= -.14204401E+04  d E =-.188187E-23  mag=     0.9997
   1 F= -.14204594E+04 E0= -.14204594E+04  d E =-.324745E-18  mag=     1.0000

       N       E                     dE             d eps       ncg     rms          rms(c)
...
DAV:  13    -0.142046181283E+04   -0.20548E-02   -0.29686E-02  1905   0.347E-01    0.391E-01
DAV:  14    -0.142046145647E+04    0.35636E-03   -0.89678E-04  1140   0.148E-01    0.374E-01
DAV:  15    -0.142046075737E+04    0.69910E-03   -0.25525E-04   720   0.105E-01    0.331E-01
DAV:  16    -0.142045922489E+04    0.15325E-02   -0.64905E-03  1740   0.215E-01    0.207E-01
DAV:  17    -0.142045942467E+04   -0.19979E-03   -0.43255E-03  1815   0.147E-01    0.126E-01
DAV:  18    -0.142045942114E+04    0.35300E-05   -0.90338E-05   660   0.715E-02
   1 F= -.14204594E+04 E0= -.14204594E+04  d E =-.324745E-18  mag=     1.0000

  free  energy   TOTEN  =     -1420.45942114 eV
  energy  without entropy=    -1420.45942114  energy(sigma->0) =    -1420.45942114
```

It has 1 electron more than the nominal charges would give. It started from an earlier relaxed structure of charge +1, whose atoms had ended in other places. In 16 steps F fell by 0.50 eV, E0 ended at −1420.4594 eV, and the largest force ended at 0.039 eV/Å. The cell's moment is 1.00 μB. The relaxation and the second sampling of k took 33 min of wall time on 60 CPU cores.

Its atoms are Li 1 to 7, Al 8 to 13, Br 14 to 67, Er 68 to 73 and Pb 74 to 79. These are the relaxed atoms nearest to the defect, and any others that moved far or hold much spin, with the moments that VASP found in their spheres.

| Atom | From the defect (Å) | Offset x, y, z (Å) | Moved (Å) | Moment (μB) |
|---|---|---|---|---|
| Li7 (the defect's) | 0.00 | 0.00 0.00 0.00 |  | 0.00 |
| Br59 | 2.58 | 0.76 −2.41 0.55 | 0.21 | 0.01 |
| Br64 | 2.65 | 2.02 1.42 0.96 | 0.04 | 0.00 |
| Br14 | 2.71 | −1.31 2.29 −0.63 | 0.20 | 0.00 |
| Br62 | 2.84 | 1.18 −0.18 −2.58 | 0.19 | 0.00 |
| Br36 | 2.98 | −2.72 −1.16 −0.34 | 0.22 | 0.06 |
| Br39 | 3.07 | −1.49 0.26 2.67 | 0.04 | 0.00 |
| Li2 | 3.48 | −0.28 3.04 1.67 | 0.28 | 0.00 |
| Pb78 | 3.88 | −0.66 −3.17 −2.14 | 0.59 | 0.24 |
| Al12 | 4.26 | 3.08 −1.50 −2.54 | 0.11 | 0.00 |
| Br54 | 4.45 | 4.22 −1.30 −0.52 | 0.06 | 0.00 |
| Al10 | 4.59 | −3.47 −1.64 −2.52 | 0.49 | 0.04 |
| Br58 | 4.65 | 1.93 −0.72 4.17 | 0.07 | 0.00 |
| Li4 | 4.83 | −0.34 −4.56 1.53 | 0.11 | 0.00 |
| Br44 | 6.01 | −5.40 −0.27 −2.61 | 0.40 | 0.00 |

VASP's levels round the last filled one were these, in eV.

```
 spin component 1
 k-point     1 :       0.2300    0.2700   -0.2920
  band No.  band energies     occupation
    266      -0.4624      1.00000
    267      -0.4478      1.00000
    268      -0.4030      1.00000
    269      -0.3523      1.00000
    270      -0.3158      1.00000
    271       2.4949      1.00000
    272       3.8283      0.00000
    273       4.0162      0.00000
    274       4.0475      0.00000
    275       4.1231      0.00000
    276       4.1391      0.00000
    277       4.1449      0.00000
 spin component 2
 k-point     1 :       0.2300    0.2700   -0.2920
  band No.  band energies     occupation
    265      -0.4927      1.00000
    266      -0.4438      1.00000
    267      -0.4309      1.00000
    268      -0.3909      1.00000
    269      -0.3457      1.00000
    270      -0.3066      1.00000
    271       3.6447      0.00000
    272       3.8741      0.00000
    273       4.0409      0.00000
    274       4.0747      0.00000
    275       4.1349      0.00000
    276       4.1498      0.00000
```

The mean potential at the atoms differs from the perfect cell's so that −0.049 eV is added to each, and the perfect cell's highest filled level, −0.318 eV, is taken away. The shares are from VASP's projections on the atoms.

| Spin | Band | Level (eV) | Filling | Atoms spanned | Largest shares |
|---|---|---|---|---|---|
| up | 271 | 2.76 | 1.00 | 3.8 | Pb78 47%, Br36 14%, Br49 10% |
| up | 272 | 4.10 | 0.00 | 9.3 | Pb79 22%, Pb75 17%, Pb77 15% |
| down | 270 | −0.04 | 1.00 | 13.1 | Br23 15%, Br46 14%, Br59 10% |
| down | 271 | 3.91 | 0.00 | 7 | Pb78 34%, Pb76 10%, Br36 8% |

E_defect − E_perfect = −1420.4594 − (−1417.5977) = −2.862 eV.

With the second sampling of k the same atoms gave this.

```
   1 F= -.14204320E+04 E0= -.14204320E+04  d E =-.530917E-18  mag=     1.0001
```

There the difference is −1420.4320 − (−1417.5708) = −2.861 eV. The error bar is √(0.001² + 0.002²), which is rounded to 0.01 eV.

Against the pure elements, with E_F = 0, E_f = −2.862 − (−2.320) = −0.54 ± 0.01 eV. It becomes −0.54 − (−3.51) = 2.97 eV when Br-rich and −0.54 − (−1.92) = 1.38 eV when Br-poor. The first start shown for this charge has a formation energy lower by 0.044 eV, and that one counts.

Another start, from void 3, ended at nearly the same energy, in 27 min of wall time on 60 CPU cores.

```
1 F= -.14204585E+04 E0= -.14204585E+04  d E =-.567142E-21  mag=     1.0000
```

##### Charge −1

VASP printed this energy after each step of the relaxation, in eV, and then these last iterations.

```
   1 F= -.14158793E+04 E0= -.14158793E+04  d E =-.102729E-04
   1 F= -.14163488E+04 E0= -.14163488E+04  d E =-.141635E+04
   2 F= -.14165479E+04 E0= -.14165479E+04  d E =-.141655E+04
   3 F= -.14166413E+04 E0= -.14166413E+04  d E =-.141664E+04
   4 F= -.14166734E+04 E0= -.14166734E+04  d E =-.141667E+04
   5 F= -.14166906E+04 E0= -.14166906E+04  d E =-.141669E+04
   6 F= -.14167116E+04 E0= -.14167116E+04  d E =-.141671E+04
   7 F= -.14167555E+04 E0= -.14167555E+04  d E =-.141676E+04
   8 F= -.14167598E+04 E0= -.14167598E+04  d E =-.141676E+04
   9 F= -.14168881E+04 E0= -.14168881E+04  d E =-.141689E+04
  10 F= -.14170568E+04 E0= -.14170568E+04  d E =-.141706E+04
  11 F= -.14170673E+04 E0= -.14170673E+04  d E =-.141707E+04
  12 F= -.14172262E+04 E0= -.14172262E+04  d E =-.141723E+04
  13 F= -.14172667E+04 E0= -.14172667E+04  d E =-.141727E+04
  14 F= -.14173041E+04 E0= -.14173041E+04  d E =-.141730E+04
  15 F= -.14173183E+04 E0= -.14173183E+04  d E =-.141732E+04
  16 F= -.14173258E+04 E0= -.14173258E+04  d E =-.141733E+04
  17 F= -.14173282E+04 E0= -.14173282E+04  d E =-.141733E+04
  18 F= -.14173299E+04 E0= -.14173299E+04  d E =-.141733E+04
  19 F= -.14173302E+04 E0= -.14173302E+04  d E =-.141733E+04
   1 F= -.14173318E+04 E0= -.14173318E+04  d E =-.687162E-11

       N       E                     dE             d eps       ncg     rms          rms(c)
...
DAV:   5    -0.141733308128E+04   -0.34165E-02   -0.57566E-02   888   0.523E-01    0.460E-01
DAV:   6    -0.141733252186E+04    0.55943E-03   -0.46588E-03   896   0.264E-01    0.238E-01
DAV:   7    -0.141733197978E+04    0.54207E-03   -0.76539E-04   488   0.126E-01    0.161E-01
DAV:   8    -0.141733194010E+04    0.39682E-04   -0.46391E-03   784   0.164E-01    0.129E-01
DAV:   9    -0.141733175188E+04    0.18822E-03   -0.27701E-04   360   0.130E-01    0.100E-01
DAV:  10    -0.141733175270E+04   -0.81618E-06   -0.17754E-04   344   0.847E-02
   1 F= -.14173318E+04 E0= -.14173318E+04  d E =-.687162E-11

  free  energy   TOTEN  =     -1417.33175270 eV
  energy  without entropy=    -1417.33175270  energy(sigma->0) =    -1417.33175270
```

It has 2 electrons more than the nominal charges would give. It started from PET-MAD's structure, slightly shaken. In 21 steps F fell by 1.45 eV, E0 ended at −1417.3318 eV, and the largest force ended at 0.028 eV/Å. Its electrons are even in number, and this run had no unpaired spins. The relaxation and the second sampling of k took 47 min of wall time on 16 CPU cores.

Its atoms are Li 1 to 7, Al 8 to 13, Br 14 to 67, Er 68 to 73 and Pb 74 to 79. These are the relaxed atoms nearest to the defect, and any others that moved far.

| Atom | From the defect (Å) | Offset x, y, z (Å) | Moved (Å) |
|---|---|---|---|
| Li7 (the defect's) | 0.00 | 0.00 0.00 0.00 |  |
| Br63 | 2.58 | 2.10 −1.30 −0.73 | 0.30 |
| Br60 | 2.67 | 1.02 2.32 −0.85 | 0.03 |
| Br65 | 2.78 | −1.18 −2.42 0.68 | 0.04 |
| Br61 | 2.80 | 0.31 0.11 2.78 | 0.34 |
| Br58 | 2.81 | −1.37 −0.26 −2.45 | 0.11 |
| Br35 | 3.07 | −2.53 1.52 0.85 | 0.10 |
| Al13 | 3.47 | 0.03 −2.19 2.69 | 0.11 |
| Er73 | 3.83 | 3.40 0.89 −1.51 | 0.11 |
| Er72 | 4.01 | −0.15 2.11 −3.41 | 0.07 |
| Er71 | 4.17 | −3.73 1.00 −1.56 | 0.05 |
| Pb77 | 4.20 | −3.48 −0.96 2.15 | 0.12 |
| Br57 | 4.68 | 2.15 0.73 −4.09 | 0.07 |
| Pb79 | 4.70 | 3.93 −0.79 2.45 | 0.64 |
| Al9 | 7.23 | 6.46 −1.79 2.70 | 0.68 |
| Br16 | 7.39 | −5.53 4.11 2.69 | 0.49 |
| Br25 | 7.71 | 0.82 −7.17 2.72 | 0.42 |
| Br51 | 7.93 | 5.59 −2.97 4.78 | 0.51 |

These pairs are much closer than any of their kind in the perfect crystal: Al–Pb at 2.73 Å.

VASP's levels round the last filled one were these, in eV.

```
 k-point     1 :       0.2300    0.2700   -0.2920
  band No.  band energies     occupation
    266      -0.3404      2.00000
    267      -0.2850      2.00000
    268      -0.1538      2.00000
    269      -0.0838      2.00000
    270       0.0041      2.00000
    271       2.7108      2.00000
    272       3.7918      0.00000
    273       3.9468      0.00000
    274       3.9972      0.00000
    275       4.0195      0.00000
    276       4.0735      0.00000
    277       4.0969      0.00000
```

The mean potential at the atoms differs from the perfect cell's so that −0.064 eV is added to each, and the perfect cell's highest filled level, −0.318 eV, is taken away. The shares are from VASP's projections on the atoms.

| Band | Level (eV) | Filling | Atoms spanned | Largest shares |
|---|---|---|---|---|
| 268 | 0.10 | 1.00 | 6.2 | Br51 31%, Br16 17%, Br29 16% |
| 269 | 0.17 | 1.00 | 4.4 | Br29 42%, Br16 21%, Br51 9% |
| 270 | 0.26 | 1.00 | 4.1 | Br29 45%, Br16 17%, Br17 11% |
| 271 | 2.97 | 1.00 | 4.4 | Pb79 41%, Al9 15%, Br29 12% |
| 272 | 4.05 | 0.00 | 8 | Pb78 26%, Pb77 20%, Pb74 9% |

VASP's potentials at the atoms were these, in eV.

```
       1 -30.4055       2 -30.5718       3 -30.6281       4 -30.5346       5 -30.3795
       6 -30.3587       7 -30.9040       8 -82.9200       9 -81.5712      10 -83.0744
      11 -82.9156      12 -83.0194      13 -82.8791      14 -68.5030      15 -69.2329
      16 -68.4175      17 -68.4852      18 -69.4739      19 -69.0417      20 -68.5467
      21 -68.9702      22 -68.8251      23 -68.2198      24 -68.7513      25 -68.7078
      26 -68.9903      27 -68.6752      28 -68.4818      29 -67.9514      30 -69.4129
      31 -69.1421      32 -68.5627      33 -69.3082      34 -69.3454      35 -69.1668
      36 -69.6119      37 -69.2114      38 -68.6908      39 -69.2097      40 -68.7964
      41 -68.5618      42 -68.9014      43 -69.4260      44 -69.1554      45 -68.9990
      46 -68.4991      47 -68.9839      48 -69.5965      49 -69.3975      50 -68.3939
      51 -68.2296      52 -68.8014      53 -68.6183      54 -69.3967      55 -69.0479
      56 -68.4667      57 -69.1032      58 -69.2561      59 -68.5998      60 -69.2128
      61 -69.1764      62 -69.2054      63 -68.4273      64 -68.6909      65 -69.5154
      66 -69.5461      67 -69.3414      68 -41.4922      69 -41.4602      70 -41.5718
      71 -41.8082      72 -41.7260      73 -41.5480      74-102.2081      75-102.0646
      76-102.3919      77-102.7862      78-102.4455      79-100.8164
```

Pb79, 4.7 Å away, lies 1.6 V from the far atoms' median. So the alignment leaves out Al9, Br29 and Br67.

The point-charge model gives +0.220 eV for the images. Beyond 5.13 Å the 57 remaining far atoms' potentials differ from the model's by −0.104 V, with a scatter of 0.250 V. So E_corr = 0.220 − (−1)(−0.104) = +0.116 eV.

E_defect − E_perfect = −1417.3318 − (−1417.5977) = 0.266 eV.

With the second sampling of k the same atoms gave this.

```
   1 F= -.14173021E+04 E0= -.14173021E+04  d E =-.243069E-20
```

There the difference is −1417.3021 − (−1417.5708) = 0.269 eV. The error bar is √(0.003² + 0.250² + 0.002²), which is rounded to 0.25 eV.

Against the pure elements, with E_F = 0, E_f = 0.266 + (0.116) − (−2.320) + (−1)(−0.732) = 3.43 ± 0.25 eV. It becomes 3.43 − (−3.51) = 6.95 eV when Br-rich and 3.43 − (−1.92) = 5.35 eV when Br-poor.

##### Its transition levels

Its lowest states cross where E_F = (−0.59 − (−4.34))/1 = 3.75 eV, from +1 to 0 and E_F = (3.43 − (−0.59))/1 = 4.02 eV, from 0 to −1.

#### The Li-on-Er antisite, on site Er2

##### Charge 0, started with one Pb oxidised by two

VASP printed this energy after each step of the relaxation, in eV, and then these last iterations.

```
   1 F= -.13758725E+04 E0= -.13758725E+04  d E =-.403998E-09
   1 F= -.13779609E+04 E0= -.13779602E+04  d E =-.137796E+04
   2 F= -.13787297E+04 E0= -.13787242E+04  d E =-.137873E+04
   3 F= -.13789142E+04 E0= -.13789072E+04  d E =-.137891E+04
   4 F= -.13790101E+04 E0= -.13790027E+04  d E =-.137901E+04
   5 F= -.13790497E+04 E0= -.13790419E+04  d E =-.137905E+04
   6 F= -.13790621E+04 E0= -.13790544E+04  d E =-.137906E+04
   7 F= -.13790734E+04 E0= -.13790658E+04  d E =-.137907E+04
   8 F= -.13790833E+04 E0= -.13790756E+04  d E =-.137908E+04
   9 F= -.13790910E+04 E0= -.13790833E+04  d E =-.137909E+04
  10 F= -.13790963E+04 E0= -.13790887E+04  d E =-.137910E+04
  11 F= -.13791003E+04 E0= -.13790929E+04  d E =-.137910E+04
  12 F= -.13791165E+04 E0= -.13791121E+04  d E =-.137912E+04
  13 F= -.13792011E+04 E0= -.13792000E+04  d E =-.137920E+04
  14 F= -.13792910E+04 E0= -.13792910E+04  d E =-.137929E+04
  15 F= -.13794848E+04 E0= -.13794848E+04  d E =-.137948E+04
  16 F= -.13795335E+04 E0= -.13795335E+04  d E =-.137953E+04
  17 F= -.13794471E+04 E0= -.13794471E+04  d E =-.137945E+04
  18 F= -.13796469E+04 E0= -.13796469E+04  d E =-.137965E+04
  19 F= -.13796659E+04 E0= -.13796659E+04  d E =-.137967E+04
  20 F= -.13796772E+04 E0= -.13796772E+04  d E =-.137968E+04
  21 F= -.13796830E+04 E0= -.13796830E+04  d E =-.137968E+04
  22 F= -.13796858E+04 E0= -.13796858E+04  d E =-.137969E+04
  23 F= -.13796890E+04 E0= -.13796890E+04  d E =-.137969E+04
  24 F= -.13796906E+04 E0= -.13796906E+04  d E =-.137969E+04
   1 F= -.13796917E+04 E0= -.13796917E+04  d E =-.199885E-31

       N       E                     dE             d eps       ncg     rms          rms(c)
...
DAV:   3    -0.137969459266E+04    0.59083E-01   -0.17233E-01   920   0.110E+00    0.646E-01
DAV:   4    -0.137969192988E+04    0.26628E-02   -0.10306E-01   968   0.729E-01    0.416E-01
DAV:   5    -0.137969261705E+04   -0.68717E-03   -0.17238E-02   984   0.324E-01    0.341E-01
DAV:   6    -0.137969208293E+04    0.53412E-03   -0.15730E-03   648   0.136E-01    0.161E-01
DAV:   7    -0.137969176101E+04    0.32192E-03   -0.17899E-03   632   0.128E-01    0.593E-02
DAV:   8    -0.137969171569E+04    0.45319E-04   -0.23434E-04   328   0.125E-01
   1 F= -.13796917E+04 E0= -.13796917E+04  d E =-.199885E-31

  free  energy   TOTEN  =     -1379.69171569 eV
  energy  without entropy=    -1379.69171569  energy(sigma->0) =    -1379.69171569
```

It has 2 holes more than the nominal charges would give. It started from the atoms of charge −1, with that cation's neighbours drawn in. In 26 steps F fell by 3.82 eV, E0 ended at −1379.6917 eV, and the largest force ended at 0.036 eV/Å. Its electrons are even in number, and this run had no unpaired spins. The relaxation and the second sampling of k took 80 min of wall time on 16 CPU cores.

Its atoms are Li 1 to 7, Al 8 to 13, Br 14 to 67, Er 68 to 72 and Pb 73 to 78. These are the relaxed atoms nearest to the defect, and any others that moved far.

| Atom | From the defect (Å) | Offset x, y, z (Å) | Moved (Å) |
|---|---|---|---|
| Li7 (the defect's) | 0.00 | 0.00 0.00 0.00 | 0.60 |
| Br22 | 2.47 | 1.90 −1.37 −0.77 | 0.19 |
| Br55 | 2.53 | 0.69 2.31 −0.77 | 0.08 |
| Br53 | 2.68 | 0.47 0.40 2.60 | 0.11 |
| Br57 | 2.82 | −1.67 −0.37 −2.24 | 0.09 |
| Br63 | 3.03 | −2.24 −1.74 1.06 | 1.03 |
| Br60 | 3.25 | −2.98 0.45 1.22 | 0.84 |
| Er68 | 3.47 | 2.92 0.98 −1.60 | 0.04 |
| Li4 | 3.82 | −0.46 2.00 −3.22 | 0.23 |
| Pb78 | 4.46 | −0.32 −1.76 4.09 | 0.42 |
| Er72 | 4.50 | −4.06 0.77 −1.79 | 0.29 |
| Br24 | 4.54 | 4.23 1.38 0.89 | 0.18 |
| Br28 | 4.54 | 1.83 0.76 −4.09 | 0.07 |
| Br29 | 4.57 | 1.76 −3.42 2.47 | 0.19 |

These pairs are much closer than any of their kind in the perfect crystal: Br–Br at 2.32 Å.

VASP's levels round the last filled one were these, in eV.

```
 k-point     1 :       0.2300    0.2700   -0.2920
  band No.  band energies     occupation
    261      -0.4660      2.00000
    262      -0.4423      2.00000
    263      -0.4003      2.00000
    264      -0.3717      2.00000
    265      -0.2738      2.00000
    266      -0.1721      2.00000
    267       0.9094      0.00000
    268       3.3263      0.00000
    269       3.7386      0.00000
    270       3.9422      0.00000
    271       3.9828      0.00000
    272       3.9938      0.00000
```

The mean potential at the atoms differs from the perfect cell's so that +0.074 eV is added to each, and the perfect cell's highest filled level, −0.318 eV, is taken away. The shares are from VASP's projections on the atoms.

| Band | Level (eV) | Filling | Atoms spanned | Largest shares |
|---|---|---|---|---|
| 265 | 0.12 | 1.00 | 15.6 | Br28 12%, Br22 11%, Br23 10% |
| 266 | 0.22 | 1.00 | 2.9 | Br22 56%, Br28 13%, Br59 5% |
| 267 | 1.30 | 0.00 | 2.1 | Br63 49%, Br60 48% |
| 268 | 3.72 | 0.00 | 2.6 | Pb78 60%, Br51 5%, Br67 5% |

E_defect − E_perfect = −1379.6917 − (−1417.5977) = 37.906 eV.

With the second sampling of k the same atoms gave this.

```
   1 F= -.13796578E+04 E0= -.13796578E+04  d E =-.692937E-18
```

There the difference is −1379.6578 − (−1417.5708) = 37.913 eV. The error bar is √(0.007² + 0.002²), which is rounded to 0.01 eV.

Against the pure elements, with E_F = 0, E_f = 37.906 − (−2.320) + (−33.663) = 6.56 ± 0.01 eV. It becomes 6.56 − (−3.51) + (−8.48) = 1.59 eV when Br-rich and 6.56 − (−1.92) + (−3.71) = 4.78 eV when Br-poor.

##### Charge 0, another start

VASP printed this energy after each step of the relaxation, in eV, and then these last iterations.

```
   1 F= -.13784052E+04 E0= -.13784017E+04  d E =-.705157E-02  mag=     2.0021
   1 F= -.13789696E+04 E0= -.13789670E+04  d E =-.137897E+04  mag=     0.0168
   2 F= -.13791350E+04 E0= -.13791344E+04  d E =-.137914E+04  mag=     0.0357
   3 F= -.13792346E+04 E0= -.13792335E+04  d E =-.137923E+04  mag=     0.0031
   4 F= -.13793281E+04 E0= -.13793269E+04  d E =-.137933E+04  mag=     0.0023
   5 F= -.13793546E+04 E0= -.13793536E+04  d E =-.137935E+04  mag=     0.0043
   6 F= -.13793707E+04 E0= -.13793701E+04  d E =-.137937E+04  mag=    -0.0033
   7 F= -.13793815E+04 E0= -.13793812E+04  d E =-.137938E+04  mag=     0.0012
   8 F= -.13793864E+04 E0= -.13793863E+04  d E =-.137939E+04  mag=     0.0000
   9 F= -.13793887E+04 E0= -.13793886E+04  d E =-.137939E+04  mag=     0.0020
   1 F= -.13793900E+04 E0= -.13793899E+04  d E =-.215047E-03  mag=     0.0000

       N       E                     dE             d eps       ncg     rms          rms(c)
DAV:   1    -0.137948496399E+04   -0.13795E+04   -0.28560E+00  1472   0.360E+00    0.346E+00
DAV:   2    -0.137941905703E+04    0.65907E-01   -0.28225E-01  1872   0.201E+00    0.116E+00
DAV:   3    -0.137939001339E+04    0.29044E-01   -0.10873E-01  1728   0.786E-01    0.449E-01
DAV:   4    -0.137938989490E+04    0.11850E-03   -0.35336E-02  2000   0.469E-01    0.322E-01
DAV:   5    -0.137939007623E+04   -0.18133E-03   -0.47640E-03  1904   0.204E-01    0.199E-01
DAV:   6    -0.137938998475E+04    0.91481E-04   -0.43254E-04   776   0.104E-01
   1 F= -.13793900E+04 E0= -.13793899E+04  d E =-.215047E-03  mag=     0.0000

  free  energy   TOTEN  =     -1379.38998475 eV
  energy  without entropy=    -1379.38976970  energy(sigma->0) =    -1379.38987722
```

It has 2 holes more than the nominal charges would give. It started from PET-MAD's structure, with the bonds round one or two ions bent to hold the extra charge, slightly shaken. In 11 steps F fell by 0.98 eV, E0 ended at −1379.3899 eV, and the largest force ended at 0.024 eV/Å. The cell's moment is 0.00 μB. The relaxation and the second sampling of k took 50 min of wall time on 16 CPU cores.

Its atoms are Li 1 to 7, Al 8 to 13, Br 14 to 67, Er 68 to 72 and Pb 73 to 78. These are the relaxed atoms nearest to the defect, and any others that moved far or hold much spin, with the moments that VASP found in their spheres.

| Atom | From the defect (Å) | Offset x, y, z (Å) | Moved (Å) | Moment (μB) |
|---|---|---|---|---|
| Li7 (the defect's) | 0.00 | 0.00 0.00 0.00 | 0.35 | 0.00 |
| Br22 | 2.62 | 2.07 −1.36 −0.84 | 0.11 | −0.22 |
| Br55 | 2.62 | 0.99 2.31 −0.76 | 0.12 | −0.03 |
| Br53 | 2.72 | 1.06 0.42 2.47 | 0.27 | −0.09 |
| Br63 | 2.74 | −1.52 −2.01 1.08 | 0.66 | 0.35 |
| Br57 | 2.75 | −1.32 −0.46 −2.37 | 0.09 | −0.03 |
| Br60 | 2.81 | −2.52 0.73 1.02 | 0.42 | 0.36 |
| Li4 | 3.71 | −0.22 1.89 −3.19 | 0.27 | 0.00 |
| Er68 | 3.75 | 3.29 1.03 −1.48 | 0.19 | 0.01 |
| Er72 | 4.05 | −3.63 0.74 −1.63 | 0.18 | 0.00 |
| Pb78 | 4.05 | −0.07 −1.82 3.62 | 0.39 | −0.01 |
| Br28 | 4.52 | 2.14 0.59 −3.94 | 0.13 | −0.12 |
| Br38 | 4.62 | −2.53 3.15 −2.23 | 0.17 | 0.00 |
| Br29 | 4.73 | 2.18 −3.48 2.36 | 0.18 | −0.01 |

These pairs are much closer than any of their kind in the perfect crystal: Br–Br at 2.92 Å.

VASP's levels round the last filled one were these, in eV.

```
 spin component 1
 k-point     1 :       0.2300    0.2700   -0.2920
  band No.  band energies     occupation
    261      -0.5586      1.00000
    262      -0.5500      1.00000
    263      -0.5322      1.00000
    264      -0.4808      1.00000
    265      -0.4267      1.00000
    266      -0.3879      0.99756
    267      -0.3083      0.00244
    268       3.7169      0.00000
    269       3.9249      0.00000
    270       3.9477      0.00000
    271       3.9629      0.00000
    272       4.0149      0.00000
 spin component 2
 k-point     1 :       0.2300    0.2700   -0.2920
  band No.  band energies     occupation
    261      -0.5926      1.00000
    262      -0.5748      1.00000
    263      -0.5521      1.00000
    264      -0.4944      1.00000
    265      -0.4420      1.00000
    266      -0.4283      1.00000
    267       0.5540      0.00000
    268       3.7173      0.00000
    269       3.9294      0.00000
    270       3.9480      0.00000
    271       3.9612      0.00000
    272       4.0212      0.00000
```

The mean potential at the atoms differs from the perfect cell's so that +0.081 eV is added to each, and the perfect cell's highest filled level, −0.318 eV, is taken away. The shares are from VASP's projections on the atoms.

| Spin | Band | Level (eV) | Filling | Atoms spanned | Largest shares |
|---|---|---|---|---|---|
| up | 266 | 0.01 | 1.00 | 21.7 | Br23 10%, Br53 8%, Br22 7% |
| up | 267 | 0.09 | 0.00 | 7.2 | Br22 29%, Br28 16%, Br53 12% |
| down | 266 | −0.03 | 1.00 | 24.8 | Br41 8%, Br23 7%, Br57 7% |
| down | 267 | 0.95 | 0.00 | 2.3 | Br60 47%, Br63 46% |

E_defect − E_perfect = −1379.3899 − (−1417.5977) = 38.208 eV.

With the second sampling of k the same atoms gave this.

```
   1 F= -.13790781E+04 E0= -.13790680E+04  d E =-.200151E-01  mag=    -0.0000
```

There the difference is −1379.0681 − (−1417.5708) = 38.503 eV. The error bar is √(0.295² + 0.002²), which is rounded to 0.30 eV.

Against the pure elements, with E_F = 0, E_f = 38.208 − (−2.320) + (−33.663) = 6.86 ± 0.30 eV. It becomes 6.86 − (−3.51) + (−8.48) = 1.89 eV when Br-rich and 6.86 − (−1.92) + (−3.71) = 5.08 eV when Br-poor. The first start shown for this charge has a formation energy lower by 0.302 eV, and that one counts.

##### Charge −1

VASP printed this energy after each step of the relaxation, in eV, and then these last iterations.

```
   1 F= -.13785947E+04 E0= -.13785932E+04  d E =-.295599E-02  mag=     0.9999
   1 F= -.13791991E+04 E0= -.13791991E+04  d E =-.137920E+04  mag=     1.0015
   2 F= -.13793334E+04 E0= -.13793334E+04  d E =-.137933E+04  mag=     1.0010
   3 F= -.13794285E+04 E0= -.13794282E+04  d E =-.137943E+04  mag=     0.9996
   4 F= -.13794966E+04 E0= -.13794965E+04  d E =-.137950E+04  mag=     1.0000
   5 F= -.13795588E+04 E0= -.13795588E+04  d E =-.137956E+04  mag=     1.0007
   6 F= -.13796185E+04 E0= -.13796185E+04  d E =-.137962E+04  mag=     0.9995
   7 F= -.13796418E+04 E0= -.13796418E+04  d E =-.137964E+04  mag=     1.0001
   8 F= -.13796474E+04 E0= -.13796474E+04  d E =-.137965E+04  mag=     1.0000
   9 F= -.13796521E+04 E0= -.13796521E+04  d E =-.137965E+04  mag=     1.0001
  10 F= -.13796549E+04 E0= -.13796549E+04  d E =-.137965E+04  mag=     1.0007
  11 F= -.13796572E+04 E0= -.13796572E+04  d E =-.137966E+04  mag=     0.9999
  12 F= -.13796586E+04 E0= -.13796586E+04  d E =-.137966E+04  mag=     0.9996
  13 F= -.13796598E+04 E0= -.13796598E+04  d E =-.137966E+04  mag=     1.0000
  14 F= -.13796607E+04 E0= -.13796607E+04  d E =-.137966E+04  mag=     1.0001
  15 F= -.13796614E+04 E0= -.13796614E+04  d E =-.137966E+04  mag=     1.0002
   1 F= -.13796615E+04 E0= -.13796615E+04  d E =-.148091E-14  mag=     1.0000

       N       E                     dE             d eps       ncg     rms          rms(c)
...
DAV:   5    -0.137966458011E+04   -0.62646E-03   -0.38134E-02  1896   0.478E-01    0.411E-01
DAV:   6    -0.137966356446E+04    0.10156E-02   -0.52784E-03  1768   0.216E-01    0.163E-01
DAV:   7    -0.137966254653E+04    0.10179E-02   -0.19432E-03  1288   0.158E-01    0.130E-01
DAV:   8    -0.137966157435E+04    0.97217E-03   -0.21978E-03  1472   0.183E-01    0.851E-02
DAV:   9    -0.137966155919E+04    0.15160E-04   -0.22182E-03  1336   0.137E-01    0.787E-02
DAV:  10    -0.137966151111E+04    0.48079E-04   -0.32832E-04   696   0.944E-02
   1 F= -.13796615E+04 E0= -.13796615E+04  d E =-.148091E-14  mag=     1.0000

  free  energy   TOTEN  =     -1379.66151111 eV
  energy  without entropy=    -1379.66151111  energy(sigma->0) =    -1379.66151111
```

It has 1 hole more than the nominal charges would give. It started from the perfect crystal's positions, with the bonds round one or two ions bent to hold the extra charge, slightly shaken. In 17 steps F fell by 1.07 eV, E0 ended at −1379.6615 eV, and the largest force ended at 0.026 eV/Å. The cell's moment is 1.00 μB. The relaxation and the second sampling of k took 57 min of wall time on 16 CPU cores.

Its atoms are Li 1 to 7, Al 8 to 13, Br 14 to 67, Er 68 to 72 and Pb 73 to 78. These are the relaxed atoms nearest to the defect, and any others that moved far or hold much spin, with the moments that VASP found in their spheres.

| Atom | From the defect (Å) | Offset x, y, z (Å) | Moved (Å) | Moment (μB) |
|---|---|---|---|---|
| Li7 (the defect's) | 0.00 | 0.00 0.00 0.00 | 0.41 | 0.00 |
| Br22 | 2.56 | 2.00 −1.37 −0.82 | 0.10 | 0.00 |
| Br55 | 2.61 | 0.84 2.31 −0.87 | 0.10 | 0.00 |
| Br53 | 2.72 | 0.82 0.55 2.54 | 0.19 | 0.00 |
| Br63 | 2.77 | −1.65 −1.96 1.05 | 0.63 | 0.36 |
| Br57 | 2.86 | −1.46 −0.41 −2.43 | 0.11 | 0.00 |
| Br60 | 2.95 | −2.68 0.77 0.96 | 0.43 | 0.35 |
| Er68 | 3.60 | 3.06 0.95 −1.65 | 0.10 | 0.00 |
| Li4 | 3.85 | −0.30 1.94 −3.31 | 0.22 | 0.00 |
| Pb78 | 4.00 | −0.21 −1.73 3.59 | 0.40 | 0.00 |
| Er72 | 4.18 | −3.74 0.79 −1.69 | 0.21 | 0.00 |
| Br29 | 4.64 | 2.03 −3.45 2.34 | 0.13 | 0.00 |
| Br24 | 4.67 | 4.40 1.32 0.82 | 0.15 | 0.00 |
| Br28 | 4.68 | 2.01 0.72 −4.16 | 0.07 | 0.00 |

These pairs are much closer than any of their kind in the perfect crystal: Br–Br at 2.92 Å.

VASP's levels round the last filled one were these, in eV.

```
 spin component 1
 k-point     1 :       0.2300    0.2700   -0.2920
  band No.  band energies     occupation
    262      -0.4724      1.00000
    263      -0.4581      1.00000
    264      -0.4073      1.00000
    265      -0.3495      1.00000
    266      -0.2855      1.00000
    267      -0.1605      1.00000
    268       3.6718      0.00000
    269       3.8910      0.00000
    270       3.9102      0.00000
    271       3.9319      0.00000
    272       3.9919      0.00000
    273       4.0169      0.00000
 spin component 2
 k-point     1 :       0.2300    0.2700   -0.2920
  band No.  band energies     occupation
    261      -0.4682      1.00000
    262      -0.4480      1.00000
    263      -0.4056      1.00000
    264      -0.3431      1.00000
    265      -0.2938      1.00000
    266      -0.1596      1.00000
    267       0.5957      0.00000
    268       3.6748      0.00000
    269       3.8948      0.00000
    270       3.9130      0.00000
    271       3.9341      0.00000
    272       3.9997      0.00000
```

The mean potential at the atoms differs from the perfect cell's so that +0.059 eV is added to each, and the perfect cell's highest filled level, −0.318 eV, is taken away. The shares are from VASP's projections on the atoms.

| Spin | Band | Level (eV) | Filling | Atoms spanned | Largest shares |
|---|---|---|---|---|---|
| up | 267 | 0.22 | 1.00 | 2.7 | Br22 59%, Br28 9%, Br53 8% |
| up | 268 | 4.05 | 0.00 | 11.6 | Pb74 20%, Pb76 13%, Pb78 13% |
| down | 266 | 0.22 | 1.00 | 2.7 | Br22 59%, Br28 9%, Br53 8% |
| down | 267 | 0.97 | 0.00 | 2.3 | Br63 46%, Br60 46% |

VASP's potentials at the atoms were these, in eV.

```
       1 -30.5499       2 -30.6039       3 -30.5302       4 -30.3164       5 -30.3770
       6 -30.4711       7 -30.1231       8 -83.1530       9 -83.0195      10 -83.1547
      11 -83.0805      12 -83.1085      13 -82.9552      14 -68.6147      15 -69.4258
      16 -69.3626      17 -69.0049      18 -69.6420      19 -69.1356      20 -68.5795
      21 -68.9432      22 -67.9402      23 -68.5534      24 -68.7507      25 -69.4883
      26 -69.2504      27 -69.0474      28 -68.3457      29 -69.3116      30 -69.6361
      31 -69.4177      32 -68.5175      33 -69.3419      34 -69.3946      35 -69.0339
      36 -69.6318      37 -69.0397      38 -68.4968      39 -69.1661      40 -68.8729
      41 -68.6467      42 -68.9184      43 -69.4879      44 -69.2874      45 -69.0195
      46 -68.5666      47 -69.4302      48 -69.6360      49 -69.4105      50 -68.5399
      51 -69.2767      52 -69.1097      53 -68.2728      54 -69.5666      55 -68.3571
      56 -68.2723      57 -68.3373      58 -68.8455      59 -68.5044      60 -69.3834
      61 -69.3733      62 -69.2278      63 -69.4649      64 -68.5366      65 -69.3555
      66 -69.5867      67 -69.4021      68 -41.1607      69 -41.6667      70 -41.6041
      71 -41.7357      72 -41.4549      73-102.4031      74-102.7352      75-102.4745
      76-102.7052      77-102.3716      78-102.4180
```

The point-charge model gives +0.220 eV for the images. Beyond 5.13 Å the 62 far atoms' potentials differ from the model's by +0.044 V, with a scatter of 0.050 V. So E_corr = 0.220 − (−1)(0.044) = +0.264 eV.

E_defect − E_perfect = −1379.6615 − (−1417.5977) = 37.936 eV.

With the second sampling of k the same atoms gave this.

```
   1 F= -.13796279E+04 E0= -.13796279E+04  d E =-.337327E-19  mag=     1.0000
```

There the difference is −1379.6279 − (−1417.5708) = 37.943 eV. The error bar is √(0.007² + 0.050² + 0.002²), which is rounded to 0.05 eV.

Against the pure elements, with E_F = 0, E_f = 37.936 + (0.264) − (−2.320) + (−33.663) + (−1)(−0.732) = 7.59 ± 0.05 eV. It becomes 7.59 − (−3.51) + (−8.48) = 2.62 eV when Br-rich and 7.59 − (−1.92) + (−3.71) = 5.80 eV when Br-poor.

##### Charge −2

VASP printed this energy after each step of the relaxation, in eV, and then these last iterations.

```
   1 F= -.13787244E+04 E0= -.13787244E+04  d E =-.545356E-24
   1 F= -.13793333E+04 E0= -.13793333E+04  d E =-.137933E+04
   2 F= -.13794464E+04 E0= -.13794464E+04  d E =-.137945E+04
   3 F= -.13794895E+04 E0= -.13794895E+04  d E =-.137949E+04
   4 F= -.13795100E+04 E0= -.13795100E+04  d E =-.137951E+04
   5 F= -.13795202E+04 E0= -.13795202E+04  d E =-.137952E+04
   6 F= -.13795270E+04 E0= -.13795270E+04  d E =-.137953E+04
   7 F= -.13795301E+04 E0= -.13795301E+04  d E =-.137953E+04
   8 F= -.13795314E+04 E0= -.13795314E+04  d E =-.137953E+04
   1 F= -.13795321E+04 E0= -.13795321E+04  d E =-.220438E-21

       N       E                     dE             d eps       ncg     rms          rms(c)
...
DAV:   5    -0.137953336246E+04   -0.39905E-02   -0.62861E-02   880   0.588E-01    0.466E-01
DAV:   6    -0.137953285993E+04    0.50253E-03   -0.44251E-03   856   0.253E-01    0.255E-01
DAV:   7    -0.137953230537E+04    0.55456E-03   -0.34781E-04   368   0.117E-01    0.180E-01
DAV:   8    -0.137953230388E+04    0.14952E-05   -0.63189E-03   808   0.167E-01    0.153E-01
DAV:   9    -0.137953209566E+04    0.20822E-03   -0.42350E-04   400   0.129E-01    0.124E-01
DAV:  10    -0.137953205764E+04    0.38023E-04   -0.18637E-04   328   0.917E-02
   1 F= -.13795321E+04 E0= -.13795321E+04  d E =-.220438E-21

  free  energy   TOTEN  =     -1379.53205764 eV
  energy  without entropy=    -1379.53205764  energy(sigma->0) =    -1379.53205764
```

At this charge every ion could keep its nominal one. It started from the perfect crystal's positions, slightly shaken. In 10 steps F fell by 0.81 eV, E0 ended at −1379.5321 eV, and the largest force ended at 0.025 eV/Å. Its electrons are even in number, and this run had no unpaired spins. The relaxation and the second sampling of k took 27 min of wall time on 16 CPU cores.

Its atoms are Li 1 to 7, Al 8 to 13, Br 14 to 67, Er 68 to 72 and Pb 73 to 78. These are the relaxed atoms nearest to the defect, and any others that moved far.

| Atom | From the defect (Å) | Offset x, y, z (Å) | Moved (Å) |
|---|---|---|---|
| Li7 (the defect's) | 0.00 | 0.00 0.00 0.00 | 0.06 |
| Br63 | 2.69 | −1.03 −2.32 0.91 | 0.14 |
| Br53 | 2.71 | 1.10 0.60 2.41 | 0.14 |
| Br22 | 2.78 | 2.28 −1.29 −0.94 | 0.03 |
| Br60 | 2.79 | −2.35 1.32 0.74 | 0.04 |
| Br57 | 2.81 | −1.15 −0.28 −2.55 | 0.10 |
| Br55 | 2.85 | 1.15 2.41 −0.98 | 0.11 |
| Pb78 | 3.76 | 0.13 −1.79 3.31 | 0.39 |
| Er68 | 3.88 | 3.33 1.02 −1.71 | 0.19 |
| Er72 | 3.88 | −3.34 1.02 −1.70 | 0.20 |
| Li4 | 3.96 | 0.00 2.04 −3.39 | 0.25 |
| Br29 | 4.80 | 2.51 −3.43 2.24 | 0.06 |
| Br38 | 4.87 | −2.34 3.42 −2.56 | 0.06 |
| Br28 | 4.93 | 2.34 0.81 −4.26 | 0.05 |

VASP's levels round the last filled one were these, in eV.

```
 k-point     1 :       0.2300    0.2700   -0.2920
  band No.  band energies     occupation
    262      -0.2479      2.00000
    263      -0.1672      2.00000
    264      -0.1235      2.00000
    265      -0.0649      2.00000
    266      -0.0239      2.00000
    267       0.0322      2.00000
    268       3.6385      0.00000
    269       3.8123      0.00000
    270       3.8572      0.00000
    271       3.8949      0.00000
    272       3.9413      0.00000
    273       4.0387      0.00000
```

The mean potential at the atoms differs from the perfect cell's so that +0.047 eV is added to each, and the perfect cell's highest filled level, −0.318 eV, is taken away. The shares are from VASP's projections on the atoms.

| Band | Level (eV) | Filling | Atoms spanned | Largest shares |
|---|---|---|---|---|
| 262 | 0.12 | 1.00 | 13.1 | Br22 13%, Br63 12%, Br53 12% |
| 263 | 0.20 | 1.00 | 6.8 | Br53 24%, Br60 20%, Br22 17% |
| 264 | 0.24 | 1.00 | 6.6 | Br22 25%, Br53 18%, Br60 16% |
| 265 | 0.30 | 1.00 | 6.7 | Br53 23%, Br22 20%, Br63 20% |
| 266 | 0.34 | 1.00 | 6.3 | Br22 29%, Br53 22%, Br63 10% |
| 267 | 0.40 | 1.00 | 3.7 | Br63 36%, Br60 36%, Br22 7% |
| 268 | 4.00 | 0.00 | 11 | Pb74 18%, Pb75 18%, Pb76 10% |

VASP's potentials at the atoms were these, in eV.

```
       1 -30.6798       2 -30.6239       3 -30.4627       4 -30.2988       5 -30.4122
       6 -30.5875       7 -29.9315       8 -83.3147       9 -83.0388      10 -83.2870
      11 -83.1637      12 -83.1390      13 -82.9417      14 -68.7468      15 -69.5453
      16 -69.4428      17 -69.0903      18 -69.7823      19 -69.1876      20 -68.6526
      21 -68.9747      22 -67.7937      23 -68.6497      24 -68.7622      25 -69.5400
      26 -69.3957      27 -69.1278      28 -68.3632      29 -69.2469      30 -69.7793
      31 -69.5846      32 -68.5741      33 -69.3727      34 -69.4405      35 -69.0738
      36 -69.7057      37 -69.0034      38 -68.3849      39 -69.2190      40 -68.9516
      41 -68.7495      42 -68.9826      43 -69.5698      44 -69.4315      45 -69.0540
      46 -68.6749      47 -69.5014      48 -69.7840      49 -69.5270      50 -68.6612
      51 -69.3084      52 -69.0662      53 -68.0163      54 -69.6273      55 -68.2197
      56 -68.2562      57 -68.2198      58 -68.7537      59 -68.5600      60 -67.8400
      61 -69.2912      62 -69.3012      63 -67.9964      64 -68.3287      65 -69.3792
      66 -69.6457      67 -69.3107      68 -41.1033      69 -41.7332      70 -41.6889
      71 -41.7320      72 -41.1187      73-102.5333      74-102.8026      75-102.6178
      76-102.7513      77-102.4496      78-101.9097
```

The point-charge model gives +0.878 eV for the images. Beyond 5.13 Å the 62 far atoms' potentials differ from the model's by +0.041 V, with a scatter of 0.074 V. So E_corr = 0.878 − (−2)(0.041) = +0.959 eV.

E_defect − E_perfect = −1379.5321 − (−1417.5977) = 38.066 eV.

With the second sampling of k the same atoms gave this.

```
   1 F= -.13794990E+04 E0= -.13794990E+04  d E =-.287057E-25
```

There the difference is −1379.4990 − (−1417.5708) = 38.072 eV. The error bar is √(0.006² + 0.147² + 0.001²), which is rounded to 0.15 eV.

Against the pure elements, with E_F = 0, E_f = 38.066 + (0.959) − (−2.320) + (−33.663) + (−2)(−0.732) = 9.15 ± 0.15 eV. It becomes 9.15 − (−3.51) + (−8.48) = 4.17 eV when Br-rich and 9.15 − (−1.92) + (−3.71) = 7.36 eV when Br-poor.

##### Its transition levels

Its lowest states cross where E_F = (7.59 − (6.56))/1 = 1.03 eV, from 0 to −1 and E_F = (9.15 − (7.59))/1 = 1.56 eV, from −1 to −2.

#### The Li-on-Al antisite, on site Al1

##### Charge 0

VASP printed this energy after each step of the relaxation, in eV, and then these last iterations.

```
   1 F= -.14086136E+04 E0= -.14086050E+04  d E =-.172437E-01  mag=     0.0160
   1 F= -.14096218E+04 E0= -.14096188E+04  d E =-.140962E+04  mag=     0.0402
   2 F= -.14098300E+04 E0= -.14098260E+04  d E =-.140983E+04  mag=     0.1823
   3 F= -.14099445E+04 E0= -.14099405E+04  d E =-.140994E+04  mag=    -0.2752
   4 F= -.14100045E+04 E0= -.14100009E+04  d E =-.141000E+04  mag=    -0.2532
   5 F= -.14100623E+04 E0= -.14100576E+04  d E =-.141006E+04  mag=    -0.5092
   6 F= -.14100478E+04 E0= -.14100431E+04  d E =-.141005E+04  mag=    -1.1374
   7 F= -.14101025E+04 E0= -.14101002E+04  d E =-.141010E+04  mag=    -0.3260
   8 F= -.14101306E+04 E0= -.14101306E+04  d E =-.141013E+04  mag=    -0.0435
   9 F= -.14100183E+04 E0= -.14100183E+04  d E =-.141002E+04  mag=    -0.0019
  10 F= -.14101598E+04 E0= -.14101598E+04  d E =-.141016E+04  mag=    -0.0001
  11 F= -.14101846E+04 E0= -.14101846E+04  d E =-.141018E+04  mag=     0.0011
  12 F= -.14102018E+04 E0= -.14102018E+04  d E =-.141020E+04  mag=     0.0006
  13 F= -.14102085E+04 E0= -.14102085E+04  d E =-.141021E+04  mag=     0.0006
  14 F= -.14102139E+04 E0= -.14102139E+04  d E =-.141021E+04  mag=    -0.0014
  15 F= -.14102165E+04 E0= -.14102165E+04  d E =-.141022E+04  mag=     0.0007
  16 F= -.14102187E+04 E0= -.14102187E+04  d E =-.141022E+04  mag=     0.0015
  17 F= -.14102194E+04 E0= -.14102194E+04  d E =-.141022E+04  mag=    -0.0007
  18 F= -.14102205E+04 E0= -.14102205E+04  d E =-.141022E+04  mag=    -0.0021
   1 F= -.14102206E+04 E0= -.14102206E+04  d E =-.442920E-22  mag=     0.0000
   1 F= -.14101602E+04 E0= -.14101602E+04  d E =-.809812E-21  mag=     0.0000
   1 F= -.14102204E+04 E0= -.14102204E+04  d E =-.100413E-22  mag=    -0.0000

       N       E                     dE             d eps       ncg     rms          rms(c)
...
DAV:  13    -0.141022424690E+04   -0.69060E-02   -0.93232E-02  1888   0.647E-01    0.504E-01
DAV:  14    -0.141022325711E+04    0.98979E-03   -0.58533E-03  1856   0.228E-01    0.422E-01
DAV:  15    -0.141022263171E+04    0.62540E-03   -0.27200E-04   688   0.940E-02    0.383E-01
DAV:  16    -0.141022086408E+04    0.17676E-02   -0.38415E-03  1608   0.171E-01    0.234E-01
DAV:  17    -0.141022040134E+04    0.46274E-03   -0.48750E-03  1808   0.173E-01    0.120E-01
DAV:  18    -0.141022041311E+04   -0.11769E-04   -0.85076E-04  1000   0.115E-01
   1 F= -.14102204E+04 E0= -.14102204E+04  d E =-.100413E-22  mag=    -0.0000

  free  energy   TOTEN  =     -1410.22041311 eV
  energy  without entropy=    -1410.22041311  energy(sigma->0) =    -1410.22041311
```

It has 2 holes more than the nominal charges would give. It started from PET-MAD's structure, with the bonds round one or two ions bent to hold the extra charge, slightly shaken. In 22 steps F fell by 1.61 eV, E0 ended at −1410.2204 eV, and the largest force ended at 0.033 eV/Å. The cell's moment is 0.00 μB. The relaxation and the second sampling of k took 97 min of wall time on 16 CPU cores.

Its atoms are Li 1 to 7, Al 8 to 12, Br 13 to 66, Er 67 to 72 and Pb 73 to 78. These are the relaxed atoms nearest to the defect, and any others that moved far or hold much spin, with the moments that VASP found in their spheres.

| Atom | From the defect (Å) | Offset x, y, z (Å) | Moved (Å) | Moment (μB) |
|---|---|---|---|---|
| Li7 (the defect's) | 0.00 | 0.00 0.00 0.00 | 0.16 | 0.00 |
| Br66 | 2.41 | 1.72 0.17 −1.67 | 0.26 | 0.00 |
| Br53 | 2.48 | 1.27 0.09 2.12 | 0.02 | 0.00 |
| Br61 | 2.60 | −2.43 0.89 0.21 | 0.87 | 0.00 |
| Br65 | 2.67 | −0.82 −2.53 0.30 | 0.54 | 0.00 |
| Pb77 | 3.59 | −2.99 −1.42 1.39 | 0.65 | 0.00 |
| Pb73 | 3.75 | 3.44 −1.27 0.80 | 0.27 | 0.00 |
| Li5 | 3.81 | 0.50 −2.39 2.93 | 0.29 | 0.00 |
| Br60 | 3.88 | −1.82 −0.66 −3.36 | 0.10 | 0.00 |
| Pb78 | 4.43 | 1.06 −1.60 −3.99 | 0.22 | 0.00 |
| Br58 | 4.47 | −2.15 −0.92 3.81 | 0.49 | 0.00 |
| Br63 | 4.58 | −0.89 2.83 3.50 | 0.12 | 0.00 |
| Br33 | 4.67 | −0.63 3.05 −3.48 | 0.06 | 0.00 |
| Br49 | 4.83 | 2.41 −3.75 1.88 | 0.10 | 0.00 |
| Li4 | 6.61 | −3.28 −3.45 4.59 | 0.40 | 0.00 |

VASP's levels round the last filled one were these, in eV. The second spin's were the same.

```
 spin component 1
 k-point     1 :       0.2300    0.2700   -0.2920
  band No.  band energies     occupation
    264      -0.5738      1.00000
    265      -0.5483      1.00000
    266      -0.4929      1.00000
    267      -0.4095      1.00000
    268      -0.3772      1.00000
    269      -0.1714      1.00000
    270       0.1258      0.00000
    271       3.8196      0.00000
    272       4.0271      0.00000
    273       4.0488      0.00000
    274       4.0652      0.00000
    275       4.1331      0.00000
```

The mean potential at the atoms differs from the perfect cell's so that +0.077 eV is added to each, and the perfect cell's highest filled level, −0.318 eV, is taken away. The shares are from VASP's projections on the atoms.

| Band | Level (eV) | Filling | Atoms spanned | Largest shares |
|---|---|---|---|---|
| 269 | 0.22 | 1.00 | 7.7 | Br66 19%, Pb73 18%, Br22 17% |
| 270 | 0.52 | 0.00 | 6 | Pb77 26%, Br31 19%, Br61 18% |

E_defect − E_perfect = −1410.2204 − (−1417.5977) = 7.377 eV.

With the second sampling of k the same atoms gave this.

```
   1 F= -.14102044E+04 E0= -.14102044E+04  d E =-.153832E-16  mag=    -0.0000
```

There the difference is −1410.2044 − (−1417.5708) = 7.366 eV. The error bar is √(0.011² + 0.001²), which is rounded to 0.01 eV.

Against the pure elements, with E_F = 0, E_f = 7.377 − (−2.320) + (−6.666) = 3.03 ± 0.01 eV. It becomes 3.03 − (−3.51) + (−5.13) = 1.41 eV when Br-rich and 3.03 − (−1.92) + (−0.36) = 4.60 eV when Br-poor.

Another start, started with one Pb oxidised by two, ended at nearly the same energy, in 54 min of wall time on 16 CPU cores.

```
1 F= -.14102151E+04 E0= -.14102151E+04  d E =-.760947E-18
```

##### Charge −1

VASP printed this energy after each step of the relaxation, in eV, and then these last iterations.

```
   1 F= -.14077438E+04 E0= -.14077408E+04  d E =-.598939E-02  mag=     0.9094
   1 F= -.14089701E+04 E0= -.14089701E+04  d E =-.140897E+04  mag=     1.0009
   2 F= -.14095100E+04 E0= -.14095100E+04  d E =-.140951E+04  mag=     1.0003
   3 F= -.14097549E+04 E0= -.14097549E+04  d E =-.140975E+04  mag=     0.9990
   4 F= -.14098724E+04 E0= -.14098724E+04  d E =-.140987E+04  mag=     1.0010
   5 F= -.14099501E+04 E0= -.14099501E+04  d E =-.140995E+04  mag=     1.0005
   6 F= -.14100543E+04 E0= -.14100543E+04  d E =-.141005E+04  mag=     1.0012
   7 F= -.14100954E+04 E0= -.14100954E+04  d E =-.141010E+04  mag=     1.0004
   8 F= -.14101576E+04 E0= -.14101576E+04  d E =-.141016E+04  mag=     1.0006
   9 F= -.14101921E+04 E0= -.14101921E+04  d E =-.141019E+04  mag=     0.9998
  10 F= -.14102177E+04 E0= -.14102177E+04  d E =-.141022E+04  mag=     0.9999
  11 F= -.14102378E+04 E0= -.14102378E+04  d E =-.141024E+04  mag=     0.9998
  12 F= -.14102495E+04 E0= -.14102495E+04  d E =-.141025E+04  mag=     0.9998
  13 F= -.14102574E+04 E0= -.14102574E+04  d E =-.141026E+04  mag=     1.0000
  14 F= -.14102619E+04 E0= -.14102619E+04  d E =-.141026E+04  mag=     0.9996
  15 F= -.14102640E+04 E0= -.14102640E+04  d E =-.141026E+04  mag=     0.9998
  16 F= -.14102653E+04 E0= -.14102653E+04  d E =-.141027E+04  mag=     1.0000
  17 F= -.14102660E+04 E0= -.14102660E+04  d E =-.141027E+04  mag=     1.0001
   1 F= -.14102667E+04 E0= -.14102667E+04  d E =-.204056E-37  mag=     1.0000
   1 F= -.14101788E+04 E0= -.14101788E+04  d E =-.172527E-30  mag=     1.0016
   1 F= -.14102667E+04 E0= -.14102667E+04  d E =-.125629E-37  mag=     1.0000

       N       E                     dE             d eps       ncg     rms          rms(c)
...
DAV:  13    -0.141027008013E+04    0.54758E-03   -0.23718E-02  1904   0.388E-01    0.551E-01
DAV:  14    -0.141026936427E+04    0.71586E-03   -0.22086E-03  1560   0.150E-01    0.472E-01
DAV:  15    -0.141026693501E+04    0.24293E-02   -0.16641E-03  1328   0.170E-01    0.357E-01
DAV:  16    -0.141026643710E+04    0.49791E-03   -0.19697E-02  1864   0.274E-01    0.183E-01
DAV:  17    -0.141026681251E+04   -0.37541E-03   -0.43223E-03  1544   0.178E-01    0.186E-01
DAV:  18    -0.141026671239E+04    0.10011E-03   -0.73609E-05   688   0.787E-02
   1 F= -.14102667E+04 E0= -.14102667E+04  d E =-.125629E-37  mag=     1.0000

  free  energy   TOTEN  =     -1410.26671239 eV
  energy  without entropy=    -1410.26671239  energy(sigma->0) =    -1410.26671239
```

It has 1 hole more than the nominal charges would give. It started from the perfect crystal's positions, with the bonds round one or two ions bent to hold the extra charge, slightly shaken. In 21 steps F fell by 2.52 eV, E0 ended at −1410.2667 eV, and the largest force ended at 0.033 eV/Å. The cell's moment is 1.00 μB. The relaxation and the second sampling of k took 69 min of wall time on 16 CPU cores.

Its atoms are Li 1 to 7, Al 8 to 12, Br 13 to 66, Er 67 to 72 and Pb 73 to 78. These are the relaxed atoms nearest to the defect, and any others that moved far or hold much spin, with the moments that VASP found in their spheres.

| Atom | From the defect (Å) | Offset x, y, z (Å) | Moved (Å) | Moment (μB) |
|---|---|---|---|---|
| Li7 (the defect's) | 0.00 | 0.00 0.00 0.00 | 0.13 | 0.00 |
| Br66 | 2.44 | 1.73 0.21 −1.71 | 0.23 | 0.00 |
| Br53 | 2.49 | 1.29 0.08 2.12 | 0.05 | 0.01 |
| Br61 | 2.50 | −2.24 1.09 0.13 | 0.58 | 0.19 |
| Br65 | 2.60 | −0.68 −2.51 0.15 | 0.35 | 0.09 |
| Pb77 | 3.54 | −3.08 −1.42 1.02 | 0.36 | 0.15 |
| Li5 | 3.69 | 0.32 −2.36 2.81 | 0.20 | 0.00 |
| Pb73 | 3.72 | 3.40 −1.28 0.80 | 0.28 | 0.00 |
| Br60 | 3.90 | −1.87 −0.69 −3.36 | 0.07 | 0.00 |
| Br58 | 4.29 | −2.16 −1.05 3.56 | 0.23 | 0.05 |
| Pb78 | 4.38 | 1.03 −1.54 −3.97 | 0.29 | 0.00 |
| Br63 | 4.58 | −0.93 2.78 3.52 | 0.05 | 0.01 |
| Br33 | 4.69 | −0.67 3.05 −3.50 | 0.06 | 0.00 |
| Br49 | 4.84 | 2.41 −3.75 1.90 | 0.05 | 0.01 |
| Br31 | 4.90 | 2.57 3.72 1.89 | 0.09 | 0.20 |

VASP's levels round the last filled one were these, in eV.

```
 spin component 1
 k-point     1 :       0.2300    0.2700   -0.2920
  band No.  band energies     occupation
    265      -0.5405      1.00000
    266      -0.5054      1.00000
    267      -0.4429      1.00000
    268      -0.3677      1.00000
    269      -0.1952      1.00000
    270      -0.1290      1.00000
    271       3.6980      0.00000
    272       3.9227      0.00000
    273       3.9812      0.00000
    274       4.0300      0.00000
    275       4.0707      0.00000
    276       4.0938      0.00000
 spin component 2
 k-point     1 :       0.2300    0.2700   -0.2920
  band No.  band energies     occupation
    264      -0.5347      1.00000
    265      -0.5101      1.00000
    266      -0.4830      1.00000
    267      -0.4334      1.00000
    268      -0.3584      1.00000
    269      -0.1510      1.00000
    270       0.2920      0.00000
    271       3.6993      0.00000
    272       3.9235      0.00000
    273       3.9830      0.00000
    274       4.0291      0.00000
    275       4.0731      0.00000
```

The mean potential at the atoms differs from the perfect cell's so that +0.052 eV is added to each, and the perfect cell's highest filled level, −0.318 eV, is taken away. The shares are from VASP's projections on the atoms.

| Spin | Band | Level (eV) | Filling | Atoms spanned | Largest shares |
|---|---|---|---|---|---|
| up | 269 | 0.18 | 1.00 | 13 | Pb77 12%, Br61 11%, Br31 11% |
| up | 270 | 0.24 | 1.00 | 13.6 | Br49 12%, Pb73 10%, Br66 10% |
| up | 271 | 4.07 | 0.00 | 9.3 | Pb76 21%, Pb74 18%, Pb78 16% |
| down | 269 | 0.22 | 1.00 | 8 | Pb73 18%, Br49 18%, Br66 15% |
| down | 270 | 0.66 | 0.00 | 5.5 | Br31 24%, Pb77 23%, Br61 23% |

VASP's potentials at the atoms were these, in eV.

```
       1 -30.4308       2 -30.6192       3 -30.6394       4 -30.6683       5 -30.2838
       6 -30.4266       7 -29.8147       8 -82.9936       9 -82.9464      10 -83.1068
      11 -83.0878      12 -82.9935      13 -68.5337      14 -69.4036      15 -69.3400
      16 -69.0117      17 -69.5507      18 -69.1598      19 -68.5954      20 -69.1322
      21 -68.8552      22 -68.2626      23 -68.8938      24 -69.4556      25 -69.0837
      26 -69.0257      27 -68.4871      28 -69.1707      29 -69.3149      30 -69.3461
      31 -69.0209      32 -69.3058      33 -69.4030      34 -69.0510      35 -69.5243
      36 -69.2377      37 -68.6511      38 -69.2012      39 -68.9307      40 -68.6395
      41 -68.9631      42 -69.5105      43 -69.2124      44 -69.0479      45 -68.5659
      46 -69.4028      47 -69.6181      48 -69.3173      49 -68.3220      50 -69.2369
      51 -69.1987      52 -68.8919      53 -68.3968      54 -69.1149      55 -68.4783
      56 -69.1616      57 -68.9817      58 -68.8508      59 -68.8953      60 -69.4123
      61 -68.8512      62 -68.5950      63 -68.6152      64 -69.3879      65 -68.9258
      66 -68.2946      67 -41.5501      68 -41.7292      69 -41.6193      70 -41.8067
      71 -41.6731      72 -41.5958      73-101.9841      74-102.7049      75-102.4332
      76-102.7496      77-102.5549      78-102.4696
```

The point-charge model gives +0.220 eV for the images. Beyond 5.13 Å the 61 far atoms' potentials differ from the model's by +0.030 V, with a scatter of 0.098 V. So E_corr = 0.220 − (−1)(0.030) = +0.250 eV.

E_defect − E_perfect = −1410.2667 − (−1417.5977) = 7.331 eV.

With the second sampling of k the same atoms gave this.

```
   1 F= -.14102456E+04 E0= -.14102456E+04  d E =-.737566E-12  mag=     1.0000
```

There the difference is −1410.2456 − (−1417.5708) = 7.325 eV. The error bar is √(0.006² + 0.098² + 0.001²), which is rounded to 0.10 eV.

Against the pure elements, with E_F = 0, E_f = 7.331 + (0.250) − (−2.320) + (−6.666) + (−1)(−0.732) = 3.97 ± 0.10 eV. It becomes 3.97 − (−3.51) + (−5.13) = 2.35 eV when Br-rich and 3.97 − (−1.92) + (−0.36) = 5.53 eV when Br-poor.

##### Charge −2

VASP printed this energy after each step of the relaxation, in eV, and then these last iterations.

```
   1 F= -.14085598E+04 E0= -.14085598E+04  d E =-.848675E-23
   1 F= -.14096397E+04 E0= -.14096397E+04  d E =-.140964E+04
   2 F= -.14097819E+04 E0= -.14097819E+04  d E =-.140978E+04
   3 F= -.14099268E+04 E0= -.14099268E+04  d E =-.140993E+04
   4 F= -.14099778E+04 E0= -.14099778E+04  d E =-.140998E+04
   5 F= -.14100090E+04 E0= -.14100090E+04  d E =-.141001E+04
   6 F= -.14100199E+04 E0= -.14100199E+04  d E =-.141002E+04
   7 F= -.14100265E+04 E0= -.14100265E+04  d E =-.141003E+04
   8 F= -.14100316E+04 E0= -.14100316E+04  d E =-.141003E+04
   9 F= -.14100350E+04 E0= -.14100350E+04  d E =-.141004E+04
  10 F= -.14100362E+04 E0= -.14100362E+04  d E =-.141004E+04
   1 F= -.14100370E+04 E0= -.14100370E+04  d E =-.293367E-24

       N       E                     dE             d eps       ncg     rms          rms(c)
...
DAV:   4    -0.141003619710E+04    0.39042E-02   -0.70724E-02   968   0.610E-01    0.198E-01
DAV:   5    -0.141003754336E+04   -0.13463E-02   -0.22550E-02   864   0.358E-01    0.300E-01
DAV:   6    -0.141003730701E+04    0.23635E-03   -0.16093E-03   624   0.173E-01    0.166E-01
DAV:   7    -0.141003695193E+04    0.35508E-03   -0.50917E-04   392   0.127E-01    0.645E-02
DAV:   8    -0.141003707435E+04   -0.12241E-03   -0.25045E-03   712   0.144E-01    0.928E-02
DAV:   9    -0.141003698314E+04    0.91203E-04   -0.14197E-04   344   0.108E-01
   1 F= -.14100370E+04 E0= -.14100370E+04  d E =-.293367E-24

  free  energy   TOTEN  =     -1410.03698314 eV
  energy  without entropy=    -1410.03698314  energy(sigma->0) =    -1410.03698314
```

At this charge every ion could keep its nominal one. It started from the perfect crystal's positions, slightly shaken. In 12 steps F fell by 1.48 eV, E0 ended at −1410.0370 eV, and the largest force ended at 0.028 eV/Å. Its electrons are even in number, and this run had no unpaired spins. The relaxation and the second sampling of k took 23 min of wall time on 16 CPU cores.

Its atoms are Li 1 to 7, Al 8 to 12, Br 13 to 66, Er 67 to 72 and Pb 73 to 78. These are the relaxed atoms nearest to the defect, and any others that moved far.

| Atom | From the defect (Å) | Offset x, y, z (Å) | Moved (Å) |
|---|---|---|---|
| Li7 (the defect's) | 0.00 | 0.00 0.00 0.00 | 0.13 |
| Br61 | 2.42 | −2.04 1.29 0.02 | 0.27 |
| Br66 | 2.48 | 1.75 0.19 −1.74 | 0.24 |
| Br53 | 2.50 | 1.28 −0.03 2.14 | 0.13 |
| Br65 | 2.58 | −0.62 −2.50 0.00 | 0.17 |
| Pb77 | 3.49 | −3.16 −1.31 0.68 | 0.39 |
| Li5 | 3.57 | 0.12 −2.39 2.65 | 0.29 |
| Pb73 | 3.68 | 3.32 −1.37 0.80 | 0.27 |
| Br60 | 3.97 | −1.97 −0.78 −3.36 | 0.08 |
| Br58 | 4.16 | −2.21 −1.11 3.35 | 0.08 |
| Pb78 | 4.31 | 0.95 −1.57 −3.90 | 0.40 |
| Br63 | 4.54 | −1.03 2.68 3.52 | 0.01 |
| Br33 | 4.71 | −0.74 3.00 −3.56 | 0.03 |
| Br31 | 4.78 | 2.46 3.65 1.86 | 0.07 |

VASP's levels round the last filled one were these, in eV.

```
 k-point     1 :       0.2300    0.2700   -0.2920
  band No.  band energies     occupation
    265      -0.3467      2.00000
    266      -0.3207      2.00000
    267      -0.1816      2.00000
    268      -0.0995      2.00000
    269      -0.0046      2.00000
    270       0.2753      2.00000
    271       3.5787      0.00000
    272       3.8017      0.00000
    273       3.8902      0.00000
    274       3.9581      0.00000
    275       3.9833      0.00000
    276       4.0094      0.00000
```

The mean potential at the atoms differs from the perfect cell's so that +0.029 eV is added to each, and the perfect cell's highest filled level, −0.318 eV, is taken away. The shares are from VASP's projections on the atoms.

| Band | Level (eV) | Filling | Atoms spanned | Largest shares |
|---|---|---|---|---|
| 267 | 0.17 | 1.00 | 7.7 | Br31 24%, Br58 20%, Br53 14% |
| 268 | 0.25 | 1.00 | 8.9 | Br49 17%, Pb73 16%, Br53 16% |
| 269 | 0.34 | 1.00 | 1.7 | Br61 76%, Br53 3%, Br63 3% |
| 270 | 0.62 | 1.00 | 4.6 | Br31 31%, Br61 30%, Pb77 15% |
| 271 | 3.93 | 0.00 | 8.5 | Pb76 22%, Pb78 19%, Pb74 17% |

VASP's potentials at the atoms were these, in eV.

```
       1 -30.5104       2 -30.6469       3 -30.4000       4 -30.2550       5 -30.1675
       6 -30.4232       7 -29.3692       8 -83.0564       9 -83.0825      10 -83.0455
      11 -83.2019      12 -83.0569      13 -68.5867      14 -69.5214      15 -69.5010
      16 -69.1470      17 -69.5842      18 -69.2625      19 -68.6803      20 -69.1928
      21 -68.8944      22 -68.2838      23 -68.9726      24 -69.5899      25 -69.0877
      26 -69.1393      27 -68.4569      28 -69.2482      29 -69.3788      30 -69.4359
      31 -67.7923      32 -69.3475      33 -69.5138      34 -69.1649      35 -69.2718
      36 -69.2875      37 -68.5976      38 -69.3017      39 -69.0559      40 -68.6207
      41 -69.0765      42 -69.6242      43 -69.2154      44 -69.1404      45 -68.6461
      46 -69.5253      47 -69.5821      48 -69.3964      49 -68.2293      50 -69.3595
      51 -69.2449      52 -68.9551      53 -68.2771      54 -69.1017      55 -68.4569
      56 -69.0990      57 -69.0183      58 -68.2291      59 -68.9523      60 -69.5212
      61 -67.6925      62 -68.5866      63 -68.5523      64 -69.4715      65 -68.2574
      66 -68.3333      67 -41.5693      68 -41.8568      69 -41.7367      70 -41.8909
      71 -41.6503      72 -41.6322      73-101.9588      74-102.8523      75-102.4668
      76-102.8727      77-101.7677      78-102.5688
```

The point-charge model gives +0.878 eV for the images. Beyond 5.13 Å the 61 far atoms' potentials differ from the model's by +0.010 V, with a scatter of 0.117 V. So E_corr = 0.878 − (−2)(0.010) = +0.899 eV.

E_defect − E_perfect = −1410.0370 − (−1417.5977) = 7.561 eV.

With the second sampling of k the same atoms gave this.

```
   1 F= -.14100154E+04 E0= -.14100154E+04  d E =-.441489E-35
```

There the difference is −1410.0153 − (−1417.5708) = 7.555 eV. The error bar is √(0.005² + 0.234² + 0.002²), which is rounded to 0.24 eV.

Against the pure elements, with E_F = 0, E_f = 7.561 + (0.899) − (−2.320) + (−6.666) + (−2)(−0.732) = 5.58 ± 0.24 eV. It becomes 5.58 − (−3.51) + (−5.13) = 3.96 eV when Br-rich and 5.58 − (−1.92) + (−0.36) = 7.14 eV when Br-poor.

##### Its transition levels

Its lowest states cross where E_F = (3.97 − (3.03))/1 = 0.93 eV, from 0 to −1 and E_F = (5.58 − (3.97))/1 = 1.61 eV, from −1 to −2.

#### The Li-on-Pb antisite, on site Pb2

##### Charge +1, started with one Pb oxidised by two

VASP printed this energy after each step of the relaxation, in eV, and then these last iterations.

```
   1 F= -.13607413E+04 E0= -.13607352E+04  d E =-.122805E-01
   1 F= -.13621502E+04 E0= -.13621455E+04  d E =-.136215E+04
   2 F= -.13625505E+04 E0= -.13625442E+04  d E =-.136255E+04
   3 F= -.13626610E+04 E0= -.13626554E+04  d E =-.136266E+04
   4 F= -.13626986E+04 E0= -.13626929E+04  d E =-.136270E+04
   5 F= -.13627188E+04 E0= -.13627130E+04  d E =-.136272E+04
   6 F= -.13627272E+04 E0= -.13627211E+04  d E =-.136273E+04
   7 F= -.13627310E+04 E0= -.13627249E+04  d E =-.136273E+04
   8 F= -.13627347E+04 E0= -.13627287E+04  d E =-.136273E+04
   9 F= -.13627386E+04 E0= -.13627327E+04  d E =-.136274E+04
  10 F= -.13627413E+04 E0= -.13627355E+04  d E =-.136274E+04
  11 F= -.13627426E+04 E0= -.13627370E+04  d E =-.136274E+04
   1 F= -.13627436E+04 E0= -.13627384E+04  d E =-.105693E-01

       N       E                     dE             d eps       ncg     rms          rms(c)
...
DAV:   8    -0.136274944538E+04    0.14808E-01   -0.43789E-02   968   0.393E-01    0.492E-01
DAV:   9    -0.136274720192E+04    0.22435E-02   -0.13079E-02   944   0.271E-01    0.403E-01
DAV:  10    -0.136274587534E+04    0.13266E-02   -0.45680E-03   728   0.139E-01    0.300E-01
DAV:  11    -0.136274403129E+04    0.18441E-02   -0.22628E-02   880   0.193E-01    0.254E-01
DAV:  12    -0.136274365226E+04    0.37903E-03   -0.65279E-03   704   0.152E-01    0.107E-01
DAV:  13    -0.136274364038E+04    0.11879E-04   -0.80237E-04   336   0.924E-02
   1 F= -.13627436E+04 E0= -.13627384E+04  d E =-.105693E-01

  free  energy   TOTEN  =     -1362.74364038 eV
  energy  without entropy=    -1362.73307106  energy(sigma->0) =    -1362.73835572
```

It started from the atoms of charge −1, with that cation's neighbours drawn in. In 13 steps F fell by 2.00 eV, E0 ended at −1362.7384 eV, and the largest force ended at 0.029 eV/Å. Its electrons are even in number, and this run had no unpaired spins. The relaxation and the second sampling of k took 37 min of wall time on 16 CPU cores.

Its atoms are Li 1 to 7, Al 8 to 13, Br 14 to 67, Er 68 to 73 and Pb 74 to 78. These are the relaxed atoms nearest to the defect, and any others that moved far.

| Atom | From the defect (Å) | Offset x, y, z (Å) | Moved (Å) |
|---|---|---|---|
| Li7 (the defect's) | 0.00 | 0.00 0.00 0.00 | 0.69 |
| Br63 | 2.60 | −0.99 −0.27 −2.38 | 0.38 |
| Br53 | 2.67 | 1.16 2.34 −0.58 | 0.41 |
| Br29 | 2.73 | 2.36 −1.19 −0.66 | 0.34 |
| Br52 | 2.78 | −1.12 −2.29 1.12 | 0.27 |
| Br61 | 2.84 | −2.29 1.22 1.15 | 0.29 |
| Al13 | 3.34 | −2.99 −0.98 1.12 | 0.20 |
| Er73 | 3.69 | 0.15 2.07 −3.05 | 0.13 |
| Al9 | 3.97 | 3.65 −0.95 1.23 | 0.20 |
| Br51 | 4.12 | 2.35 −1.43 3.07 | 0.23 |
| Br67 | 4.12 | 1.10 2.34 3.20 | 0.09 |
| Br65 | 4.59 | −4.32 −1.33 −0.77 | 0.15 |
| Br60 | 4.72 | −2.15 3.47 −2.38 | 0.06 |
| Br25 | 4.83 | 4.48 1.23 1.33 | 0.04 |

VASP's levels round the last filled one were these, in eV.

```
 k-point     1 :       0.2300    0.2700   -0.2920
  band No.  band energies     occupation
    258      -0.7271      2.00000
    259      -0.6897      2.00000
    260      -0.6796      2.00000
    261      -0.6330      1.99784
    262      -0.6203      1.97024
    263      -0.6090      1.82990
    264      -0.5716      0.20202
    265       3.7286      0.00000
    266       3.9167      0.00000
    267       3.9290      0.00000
    268       3.9642      0.00000
    269       4.0082      0.00000
```

The mean potential at the atoms differs from the perfect cell's so that +0.163 eV is added to each, and the perfect cell's highest filled level, −0.318 eV, is taken away. The shares are from VASP's projections on the atoms.

| Band | Level (eV) | Filling | Atoms spanned | Largest shares |
|---|---|---|---|---|
| 263 | −0.13 | 0.91 | 29.1 | Br32 9%, Br59 7%, Pb78 6% |
| 264 | −0.09 | 0.10 | 28.5 | Br23 7%, Br63 7%, Br53 6% |

The orbital that holds the hole, or part of it, spans 28.5 atoms and lies near the valence band's edge, so the hole has gone to the band. From this start the defect doesn't localise that carrier, so this isn't counted as a charge state of its own. The carrier is taken as free, which leaves out any weaker binding.

##### Charge 0

VASP printed this energy after each step of the relaxation, in eV, and then these last iterations.

```
   1 F= -.13626231E+04 E0= -.13626200E+04  d E =-.625110E-02  mag=     0.9830
   1 F= -.13631099E+04 E0= -.13631048E+04  d E =-.136311E+04  mag=     1.0185
   2 F= -.13631374E+04 E0= -.13631366E+04  d E =-.136314E+04  mag=     1.0840
   3 F= -.13632767E+04 E0= -.13632739E+04  d E =-.136328E+04  mag=     1.0062
   4 F= -.13633017E+04 E0= -.13632988E+04  d E =-.136330E+04  mag=     1.0014
   5 F= -.13633145E+04 E0= -.13633126E+04  d E =-.136331E+04  mag=     0.9991
   6 F= -.13633197E+04 E0= -.13633185E+04  d E =-.136332E+04  mag=     0.9997
   7 F= -.13633221E+04 E0= -.13633211E+04  d E =-.136332E+04  mag=     1.0010
   8 F= -.13633249E+04 E0= -.13633240E+04  d E =-.136332E+04  mag=     0.9971
   1 F= -.13633262E+04 E0= -.13633251E+04  d E =-.218298E-02  mag=     1.0000

       N       E                     dE             d eps       ncg     rms          rms(c)
...
DAV:   3    -0.136332908676E+04    0.52627E-01   -0.20914E-01  1720   0.118E+00    0.714E-01
DAV:   4    -0.136332818773E+04    0.89903E-03   -0.99222E-02  1992   0.741E-01    0.549E-01
DAV:   5    -0.136332660788E+04    0.15798E-02   -0.24174E-02  1744   0.330E-01    0.345E-01
DAV:   6    -0.136332673052E+04   -0.12264E-03   -0.29173E-03  1648   0.163E-01    0.204E-01
DAV:   7    -0.136332630505E+04    0.42547E-03   -0.10343E-03   824   0.126E-01    0.813E-02
DAV:   8    -0.136332615300E+04    0.15205E-03   -0.78570E-04   704   0.126E-01
   1 F= -.13633262E+04 E0= -.13633251E+04  d E =-.218298E-02  mag=     1.0000

  free  energy   TOTEN  =     -1363.32615300 eV
  energy  without entropy=    -1363.32397002  energy(sigma->0) =    -1363.32506151
```

It started from PET-MAD's structure, with the bonds round one or two ions bent to hold the extra charge, slightly shaken. In 10 steps F fell by 0.70 eV, E0 ended at −1363.3251 eV, and the largest force ended at 0.044 eV/Å. The cell's moment is 1.00 μB. The relaxation and the second sampling of k took 41 min of wall time on 16 CPU cores.

Its atoms are Li 1 to 7, Al 8 to 13, Br 14 to 67, Er 68 to 73 and Pb 74 to 78. These are the relaxed atoms nearest to the defect, and any others that moved far or hold much spin, with the moments that VASP found in their spheres.

| Atom | From the defect (Å) | Offset x, y, z (Å) | Moved (Å) | Moment (μB) |
|---|---|---|---|---|
| Li7 (the defect's) | 0.00 | 0.00 0.00 0.00 | 0.65 | 0.00 |
| Br63 | 2.57 | −1.02 −0.32 −2.34 | 0.34 | 0.07 |
| Br53 | 2.63 | 1.06 2.35 −0.52 | 0.35 | 0.04 |
| Br29 | 2.71 | 2.31 −1.25 −0.66 | 0.33 | 0.02 |
| Br52 | 2.84 | −1.16 −2.33 1.12 | 0.30 | 0.00 |
| Br61 | 2.88 | −2.35 1.17 1.20 | 0.26 | 0.01 |
| Al13 | 3.40 | −3.04 −1.03 1.13 | 0.21 | 0.00 |
| Er73 | 3.62 | 0.11 2.03 −3.00 | 0.10 | 0.00 |
| Al9 | 3.94 | 3.60 −1.03 1.22 | 0.20 | 0.00 |
| Br67 | 4.06 | 1.05 2.25 3.21 | 0.09 | 0.00 |
| Br51 | 4.13 | 2.30 −1.53 3.06 | 0.21 | 0.00 |
| Br65 | 4.63 | −4.36 −1.35 −0.77 | 0.09 | 0.01 |
| Br60 | 4.71 | −2.20 3.43 −2.36 | 0.03 | 0.02 |
| Br25 | 4.76 | 4.42 1.16 1.34 | 0.05 | 0.00 |

VASP's levels round the last filled one were these, in eV.

```
 spin component 1
 k-point     1 :       0.2300    0.2700   -0.2920
  band No.  band energies     occupation
    259      -0.6924      1.00000
    260      -0.6697      1.00000
    261      -0.6287      1.00000
    262      -0.6095      1.00000
    263      -0.5961      1.00000
    264      -0.5802      1.00000
    265       3.7127      0.00000
    266       3.8937      0.00000
    267       3.9111      0.00000
    268       3.9675      0.00000
    269       3.9889      0.00000
    270       4.0182      0.00000
 spin component 2
 k-point     1 :       0.2300    0.2700   -0.2920
  band No.  band energies     occupation
    258      -0.6682      1.00000
    259      -0.6455      1.00000
    260      -0.6106      1.00000
    261      -0.5858      1.00000
    262      -0.5766      1.00000
    263      -0.5366      0.96505
    264      -0.4853      0.03495
    265       3.7148      0.00000
    266       3.8955      0.00000
    267       3.9137      0.00000
    268       3.9699      0.00000
    269       3.9903      0.00000
```

The mean potential at the atoms differs from the perfect cell's so that +0.137 eV is added to each, and the perfect cell's highest filled level, −0.318 eV, is taken away. The shares are from VASP's projections on the atoms.

| Spin | Band | Level (eV) | Filling | Atoms spanned | Largest shares |
|---|---|---|---|---|---|
| up | 264 | −0.12 | 1.00 | 24.7 | Br53 12%, Br32 7%, Br29 7% |
| up | 265 | 4.17 | 0.00 | 9.7 | Pb76 24%, Pb78 13%, Pb74 10% |
| down | 263 | −0.08 | 0.97 | 7.7 | Br53 32%, Br29 9%, Br63 6% |
| down | 264 | −0.03 | 0.03 | 18.3 | Br23 11%, Br63 9%, Br28 7% |

The orbital that holds the hole, or part of it, spans 18.3 atoms and lies near the valence band's edge, so the hole has gone to the band. From this start the defect doesn't localise that carrier, so this isn't counted as a charge state of its own. The carrier is taken as free, which leaves out any weaker binding.

##### Charge −1

VASP printed this energy after each step of the relaxation, in eV, and then these last iterations.

```
   1 F= -.13633676E+04 E0= -.13633676E+04  d E =-.108291E-24
   1 F= -.13636015E+04 E0= -.13636015E+04  d E =-.136360E+04
   2 F= -.13636903E+04 E0= -.13636903E+04  d E =-.136369E+04
   3 F= -.13637465E+04 E0= -.13637465E+04  d E =-.136375E+04
   4 F= -.13637794E+04 E0= -.13637794E+04  d E =-.136378E+04
   5 F= -.13637950E+04 E0= -.13637950E+04  d E =-.136380E+04
   6 F= -.13638001E+04 E0= -.13638001E+04  d E =-.136380E+04
   7 F= -.13638015E+04 E0= -.13638015E+04  d E =-.136380E+04
   8 F= -.13638035E+04 E0= -.13638035E+04  d E =-.136380E+04
   1 F= -.13638041E+04 E0= -.13638041E+04  d E =-.293534E-20
   1 F= -.13633743E+04 E0= -.13633743E+04  d E =-.133039E-15
   1 F= -.13638039E+04 E0= -.13638039E+04  d E =-.222688E-19

       N       E                     dE             d eps       ncg     rms          rms(c)
...
DAV:  11    -0.136380680883E+04   -0.50923E-02   -0.72936E-02   992   0.703E-01    0.521E-01
DAV:  12    -0.136380459505E+04    0.22138E-02   -0.13985E-02   928   0.338E-01    0.374E-01
DAV:  13    -0.136380401879E+04    0.57626E-03   -0.68332E-03   912   0.177E-01    0.183E-01
DAV:  14    -0.136380381626E+04    0.20253E-03   -0.76993E-04   472   0.988E-02    0.989E-02
DAV:  15    -0.136380391273E+04   -0.96469E-04   -0.34036E-03   712   0.152E-01    0.916E-02
DAV:  16    -0.136380386486E+04    0.47874E-04   -0.26674E-04   336   0.126E-01
   1 F= -.13638039E+04 E0= -.13638039E+04  d E =-.222688E-19

  free  energy   TOTEN  =     -1363.80386486 eV
  energy  without entropy=    -1363.80386486  energy(sigma->0) =    -1363.80386486
```

At this charge every ion could keep its nominal one. It started from the perfect crystal's positions, slightly shaken. In 12 steps F fell by 0.44 eV, E0 ended at −1363.8039 eV, and the largest force ended at 0.026 eV/Å. Its electrons are even in number, and this run had no unpaired spins. The relaxation and the second sampling of k took 33 min of wall time on 16 CPU cores.

Its atoms are Li 1 to 7, Al 8 to 13, Br 14 to 67, Er 68 to 73 and Pb 74 to 78. These are the relaxed atoms nearest to the defect, and any others that moved far.

| Atom | From the defect (Å) | Offset x, y, z (Å) | Moved (Å) |
|---|---|---|---|
| Li7 (the defect's) | 0.00 | 0.00 0.00 0.00 | 0.63 |
| Br63 | 2.53 | −1.02 −0.38 −2.28 | 0.28 |
| Br53 | 2.60 | 1.03 2.34 −0.49 | 0.28 |
| Br29 | 2.73 | 2.29 −1.33 −0.65 | 0.31 |
| Br52 | 2.90 | −1.19 −2.39 1.15 | 0.32 |
| Br61 | 2.93 | −2.40 1.11 1.26 | 0.24 |
| Al13 | 3.45 | −3.07 −1.08 1.14 | 0.24 |
| Er73 | 3.53 | 0.08 1.95 −2.94 | 0.11 |
| Al9 | 3.93 | 3.57 −1.12 1.23 | 0.19 |
| Br67 | 4.01 | 0.99 2.15 3.24 | 0.09 |
| Br51 | 4.16 | 2.29 −1.64 3.07 | 0.20 |
| Br65 | 4.65 | −4.38 −1.38 −0.77 | 0.07 |
| Br60 | 4.69 | −2.23 3.39 −2.35 | 0.04 |
| Br22 | 4.71 | 2.36 0.76 −4.00 | 0.01 |

VASP's levels round the last filled one were these, in eV.

```
 k-point     1 :       0.2300    0.2700   -0.2920
  band No.  band energies     occupation
    259      -0.6207      2.00000
    260      -0.5873      2.00000
    261      -0.5527      2.00000
    262      -0.5236      2.00000
    263      -0.4991      2.00000
    264      -0.4668      2.00000
    265       3.7094      0.00000
    266       3.8656      0.00000
    267       3.9064      0.00000
    268       3.9468      0.00000
    269       3.9963      0.00000
    270       4.0306      0.00000
```

The mean potential at the atoms differs from the perfect cell's so that +0.113 eV is added to each, and the perfect cell's highest filled level, −0.318 eV, is taken away. The shares are from VASP's projections on the atoms.

| Band | Level (eV) | Filling | Atoms spanned | Largest shares |
|---|---|---|---|---|
| 264 | −0.04 | 1.00 | 14.8 | Br63 18%, Br23 9%, Br28 7% |
| 265 | 4.14 | 0.00 | 10 | Pb76 23%, Pb75 13%, Pb78 11% |

VASP's potentials at the atoms were these, in eV.

```
       1 -30.6295       2 -30.6915       3 -30.6300       4 -30.6259       5 -30.5431
       6 -30.6197       7 -30.6551       8 -83.1997       9 -82.8642      10 -83.2142
      11 -83.0886      12 -83.0511      13 -82.8350      14 -68.6911      15 -69.4471
      16 -69.2816      17 -69.0247      18 -69.6998      19 -69.2245      20 -68.6873
      21 -69.1843      22 -68.8061      23 -68.5760      24 -68.9308      25 -69.4085
      26 -69.2920      27 -69.0816      28 -68.6045      29 -68.9226      30 -69.6709
      31 -69.4727      32 -68.6144      33 -69.3175      34 -69.3858      35 -69.0624
      36 -69.6675      37 -69.2376      38 -68.6480      39 -69.2507      40 -68.9918
      41 -68.7154      42 -69.0009      43 -69.4875      44 -69.3345      45 -69.0983
      46 -68.6623      47 -69.4045      48 -69.7210      49 -69.4751      50 -68.5862
      51 -69.0987      52 -68.9865      53 -68.3109      54 -69.5719      55 -69.0825
      56 -68.5810      57 -69.0704      58 -68.9519      59 -68.6291      60 -68.8368
      61 -68.9862      62 -69.2676      63 -68.2940      64 -68.6560      65 -69.3484
      66 -69.5971      67 -69.0919      68 -41.6086      69 -41.7854      70 -41.7045
      71 -41.8215      72 -41.6371      73 -41.3906      74-102.4517      75-102.7327
      76-102.5562      77-102.7578      78-102.4730
```

The point-charge model gives +0.220 eV for the images. Beyond 5.13 Å the 60 far atoms' potentials differ from the model's by +0.109 V, with a scatter of 0.037 V. So E_corr = 0.220 − (−1)(0.109) = +0.329 eV.

E_defect − E_perfect = −1363.8039 − (−1417.5977) = 53.794 eV.

With the second sampling of k the same atoms gave this.

```
   1 F= -.13637818E+04 E0= -.13637818E+04  d E =-.571870E-11
```

There the difference is −1363.7818 − (−1417.5708) = 53.789 eV. The error bar is √(0.005² + 0.037² + 0.001²), which is rounded to 0.04 eV.

Against the pure elements, with E_F = 0, E_f = 53.794 + (0.329) − (−2.320) + (−55.900) + (−1)(−0.732) = 1.27 ± 0.04 eV. It becomes 1.27 − (−3.51) + (−3.17) = 1.62 eV when Br-rich and 1.27 − (−1.92) + (0.02) = 3.21 eV when Br-poor.

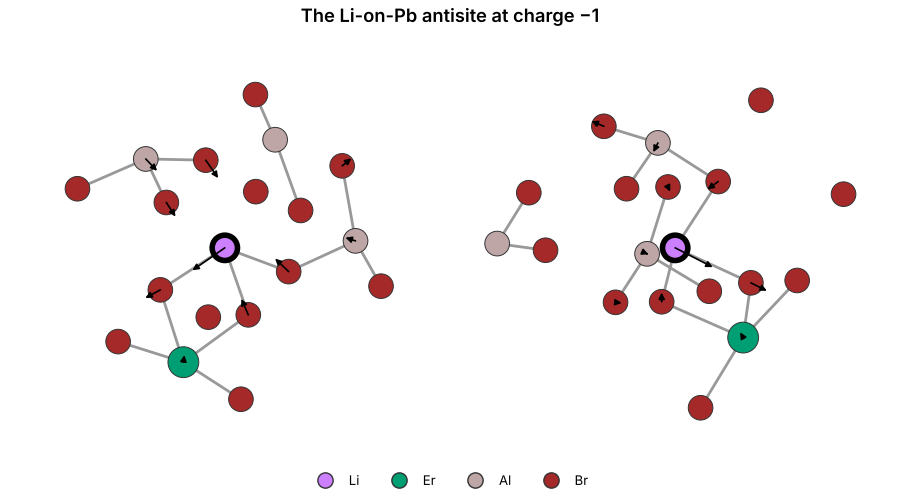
The relaxed atoms within 5.2 Å of the Li-on-Pb antisite at charge −1, in two views. The defect's own atom has a thick black ring. An arrow starts at an atom's new place and shows the move that brought it there, 2 times enlarged, where that is over 0.1 Å.

##### Its transition levels

Only charge −1 counts as a state of its own, so no level is found.

#### The Er vacancy, on site Er1

##### Charge +1

VASP printed this energy after each step of the relaxation, in eV, and then these last iterations.

```
   1 F= -.13701529E+04 E0= -.13701529E+04  d E =-.376600E-12  mag=     3.9905
   1 F= -.13715170E+04 E0= -.13715170E+04  d E =-.137152E+04  mag=     3.9893
   2 F= -.13720106E+04 E0= -.13720106E+04  d E =-.137201E+04  mag=     4.0002
   3 F= -.13722311E+04 E0= -.13722311E+04  d E =-.137223E+04  mag=     4.0005
   4 F= -.13724081E+04 E0= -.13724081E+04  d E =-.137241E+04  mag=     3.9852
   5 F= -.13724516E+04 E0= -.13724516E+04  d E =-.137245E+04  mag=     4.0003
   6 F= -.13724895E+04 E0= -.13724895E+04  d E =-.137249E+04  mag=     4.0001
   7 F= -.13725557E+04 E0= -.13725557E+04  d E =-.137256E+04  mag=     4.0019
   8 F= -.13725740E+04 E0= -.13725740E+04  d E =-.137257E+04  mag=     4.0009
   9 F= -.13725809E+04 E0= -.13725809E+04  d E =-.137258E+04  mag=     3.9994
  10 F= -.13725877E+04 E0= -.13725877E+04  d E =-.137259E+04  mag=     3.9998
  11 F= -.13725943E+04 E0= -.13725943E+04  d E =-.137259E+04  mag=     3.9998
  12 F= -.13725978E+04 E0= -.13725978E+04  d E =-.137260E+04  mag=     3.9998
  13 F= -.13725999E+04 E0= -.13725999E+04  d E =-.137260E+04  mag=     4.0001
   1 F= -.13726012E+04 E0= -.13726012E+04  d E =-.263510E-30  mag=     4.0000

       N       E                     dE             d eps       ncg     rms          rms(c)
...
DAV:   5    -0.137260377476E+04   -0.42217E-03   -0.27164E-02  1815   0.423E-01    0.424E-01
DAV:   6    -0.137260273163E+04    0.10431E-02   -0.31404E-03  1665   0.188E-01    0.159E-01
DAV:   7    -0.137260162611E+04    0.11055E-02   -0.27274E-03  1725   0.165E-01    0.678E-02
DAV:   8    -0.137260128312E+04    0.34298E-03   -0.15966E-03  1545   0.123E-01    0.115E-01
DAV:   9    -0.137260127384E+04    0.92846E-05   -0.16084E-03  1455   0.985E-02    0.675E-02
DAV:  10    -0.137260120173E+04    0.72110E-04   -0.11345E-04   750   0.700E-02
   1 F= -.13726012E+04 E0= -.13726012E+04  d E =-.263510E-30  mag=     4.0000

  free  energy   TOTEN  =     -1372.60120173 eV
  energy  without entropy=    -1372.60120173  energy(sigma->0) =    -1372.60120173
```

It has 4 holes more than the nominal charges would give. It started from the perfect crystal's positions, with the bonds round one or two ions bent to hold the extra charge, slightly shaken. In 15 steps F fell by 2.45 eV, E0 ended at −1372.6012 eV, and the largest force ended at 0.020 eV/Å. The cell's moment is 4.00 μB. The relaxation and the second sampling of k took 25 min of wall time on 60 CPU cores.

Its atoms are Li 1 to 6, Al 7 to 12, Br 13 to 66, Er 67 to 71 and Pb 72 to 77. These are the relaxed atoms nearest to the defect, and any others that moved far or hold much spin, with the moments that VASP found in their spheres.

| Atom | From the defect (Å) | Offset x, y, z (Å) | Moved (Å) | Moment (μB) |
|---|---|---|---|---|
| Br57 | 2.37 | −1.37 −1.85 0.55 | 0.61 | 0.38 |
| Br59 | 2.41 | 1.34 0.22 1.99 | 0.56 | 0.38 |
| Br36 | 2.59 | −2.29 0.96 0.73 | 0.35 | 0.35 |
| Br56 | 2.62 | 2.25 −1.29 −0.40 | 0.31 | 0.36 |
| Br37 | 2.91 | 1.50 2.19 −1.20 | 0.54 | 0.43 |
| Br63 | 3.21 | −1.54 0.25 −2.81 | 0.73 | 0.43 |
| Li3 | 3.95 | 0.05 2.18 −3.29 | 0.33 | 0.00 |
| Er70 | 4.28 | −3.67 −1.17 1.86 | 0.18 | −0.01 |
| Li2 | 4.29 | −3.85 0.82 −1.70 | 0.49 | 0.00 |
| Er71 | 4.33 | 3.70 −1.15 1.93 | 0.22 | −0.02 |
| Li4 | 4.39 | 3.92 1.27 −1.51 | 0.50 | 0.00 |
| Br31 | 4.41 | 2.28 0.83 −3.68 | 0.40 | 0.29 |
| Br40 | 4.66 | −2.35 3.06 −2.62 | 0.27 | 0.30 |
| Br53 | 4.81 | 1.03 −2.70 −3.85 | 0.22 | 0.01 |

These pairs are much closer than any of their kind in the perfect crystal: Br–Br at 2.93 Å, Br–Br at 2.94 Å, Br–Br at 2.97 Å and Br–Br at 2.97 Å.

VASP's levels round the last filled one were these, in eV.

```
 spin component 1
 k-point     1 :       0.2300    0.2700   -0.2920
  band No.  band energies     occupation
    262      -0.5926      1.00000
    263      -0.5732      1.00000
    264      -0.5393      1.00000
    265      -0.4973      1.00000
    266      -0.4627      1.00000
    267      -0.3929      1.00000
    268       3.6220      0.00000
    269       3.7510      0.00000
    270       3.8601      0.00000
    271       3.9436      0.00000
    272       3.9715      0.00000
    273       4.0557      0.00000
 spin component 2
 k-point     1 :       0.2300    0.2700   -0.2920
  band No.  band energies     occupation
    258      -0.6157      1.00000
    259      -0.5634      1.00000
    260      -0.5289      1.00000
    261      -0.5158      1.00000
    262      -0.4821      1.00000
    263      -0.3247      1.00000
    264       0.6182      0.00000
    265       0.6389      0.00000
    266       0.7499      0.00000
    267       0.8136      0.00000
    268       3.6295      0.00000
    269       3.7669      0.00000
```

The mean potential at the atoms differs from the perfect cell's so that +0.146 eV is added to each, and the perfect cell's highest filled level, −0.318 eV, is taken away. The shares are from VASP's projections on the atoms.

| Spin | Band | Level (eV) | Filling | Atoms spanned | Largest shares |
|---|---|---|---|---|---|
| up | 267 | 0.07 | 1.00 | 10.8 | Br56 20%, Br59 17%, Br37 7% |
| up | 268 | 4.09 | 0.00 | 7.3 | Pb74 33%, Pb76 11%, Pb73 7% |
| down | 263 | 0.14 | 1.00 | 5.6 | Br37 34%, Br63 21%, Br13 7% |
| down | 264 | 1.08 | 0.00 | 4.1 | Br37 39%, Br31 26%, Br59 8% |
| down | 265 | 1.10 | 0.00 | 5.6 | Br57 24%, Br36 22%, Br63 21% |
| down | 266 | 1.21 | 0.00 | 5.7 | Br63 28%, Br40 19%, Br57 17% |
| down | 267 | 1.28 | 0.00 | 4.7 | Br59 32%, Br56 30%, Br37 9% |

VASP's potentials at the atoms were these, in eV.

```
       1 -30.4552       2 -30.5289       3 -30.5560       4 -30.4652       5 -30.4818
       6 -30.4306       7 -83.0905       8 -82.9147       9 -83.1189      10 -82.9982
      11 -83.1517      12 -82.9676      13 -68.5914      14 -69.4522      15 -69.2491
      16 -68.9187      17 -69.5928      18 -69.0958      19 -68.6262      20 -69.0971
      21 -68.8558      22 -68.5696      23 -68.8420      24 -69.3705      25 -69.2053
      26 -68.9818      27 -68.6152      28 -69.2628      29 -69.5787      30 -69.3796
      31 -69.5079      32 -69.3478      33 -69.2953      34 -68.9332      35 -69.6845
      36 -69.3359      37 -69.1408      38 -69.1600      39 -68.8654      40 -69.5687
      41 -68.8942      42 -69.4222      43 -69.2307      44 -69.0129      45 -68.5580
      46 -69.2984      47 -69.6635      48 -69.3868      49 -68.5092      50 -69.2747
      51 -69.2588      52 -68.9119      53 -69.5667      54 -69.1305      55 -68.5351
      56 -69.2197      57 -69.2024      58 -68.7055      59 -69.1439      60 -69.3592
      61 -69.4362      62 -68.8907      63 -69.1481      64 -69.3169      65 -69.6571
      66 -69.3593      67 -41.5310      68 -41.6410      69 -41.5329      70 -41.5625
      71 -41.4828      72-102.3628      73-102.5917      74-102.6707      75-102.6212
      76-102.6827      77-102.5439
```

The point-charge model gives +0.220 eV for the images. Beyond 5.13 Å the 60 far atoms' potentials differ from the model's by +0.166 V, with a scatter of 0.086 V. So E_corr = 0.220 − (+1)(0.166) = +0.054 eV.

E_defect − E_perfect = −1372.6012 − (−1417.5977) = 44.997 eV.

With the second sampling of k the same atoms gave this.

```
   1 F= -.13725739E+04 E0= -.13725739E+04  d E =-.670918E-30  mag=     4.0003
```

There the difference is −1372.5739 − (−1417.5708) = 44.997 eV. The error bar is √(0.000² + 0.086² + 0.003²), which is rounded to 0.09 eV.

Against the pure elements, with E_F = 0, E_f = 44.997 + (0.054) + (−33.663) + (+1)(−0.732) = 10.66 ± 0.09 eV. It becomes 10.66 + (−8.48) = 2.17 eV when Br-rich and 10.66 + (−3.71) = 6.95 eV when Br-poor.

##### Charge 0

VASP printed this energy after each step of the relaxation, in eV, and then these last iterations.

```
   1 F= -.13729894E+04 E0= -.13729863E+04  d E =-.618925E-02  mag=     1.0000
   1 F= -.13732394E+04 E0= -.13732394E+04  d E =-.137324E+04  mag=     1.0062
   2 F= -.13734011E+04 E0= -.13734011E+04  d E =-.137340E+04  mag=     1.0021
   3 F= -.13734352E+04 E0= -.13734352E+04  d E =-.137344E+04  mag=     0.9979
   4 F= -.13734825E+04 E0= -.13734825E+04  d E =-.137348E+04  mag=     1.0008
   5 F= -.13735111E+04 E0= -.13735111E+04  d E =-.137351E+04  mag=     0.9988
   6 F= -.13735238E+04 E0= -.13735238E+04  d E =-.137352E+04  mag=     1.0010
   7 F= -.13735321E+04 E0= -.13735321E+04  d E =-.137353E+04  mag=     1.0007
   8 F= -.13735374E+04 E0= -.13735374E+04  d E =-.137354E+04  mag=     1.0003
   9 F= -.13735402E+04 E0= -.13735402E+04  d E =-.137354E+04  mag=     0.9992
  10 F= -.13735415E+04 E0= -.13735415E+04  d E =-.137354E+04  mag=     0.9999
   1 F= -.13735430E+04 E0= -.13735430E+04  d E =-.320600E-21  mag=     1.0000

       N       E                     dE             d eps       ncg     rms          rms(c)
...
DAV:   5    -0.137354624430E+04   -0.13961E-03   -0.28076E-02  2000   0.433E-01    0.528E-01
DAV:   6    -0.137354501072E+04    0.12336E-02   -0.37445E-03  1712   0.180E-01    0.187E-01
DAV:   7    -0.137354338657E+04    0.16241E-02   -0.35775E-03  1664   0.185E-01    0.920E-02
DAV:   8    -0.137354308737E+04    0.29920E-03   -0.30344E-03  1672   0.152E-01    0.178E-01
DAV:   9    -0.137354311812E+04   -0.30751E-04   -0.17406E-03  1336   0.971E-02    0.905E-02
DAV:  10    -0.137354300059E+04    0.11753E-03   -0.10984E-04   656   0.795E-02
   1 F= -.13735430E+04 E0= -.13735430E+04  d E =-.320600E-21  mag=     1.0000

  free  energy   TOTEN  =     -1373.54300059 eV
  energy  without entropy=    -1373.54300059  energy(sigma->0) =    -1373.54300059
```

It has 3 holes more than the nominal charges would give. It started from PET-MAD's structure, slightly shaken. In 12 steps F fell by 0.55 eV, E0 ended at −1373.5430 eV, and the largest force ended at 0.030 eV/Å. The cell's moment is 1.00 μB. The relaxation and the second sampling of k took 42 min of wall time on 16 CPU cores.

Its atoms are Li 1 to 6, Al 7 to 12, Br 13 to 66, Er 67 to 71 and Pb 72 to 77. These are the relaxed atoms nearest to the defect, and any others that moved far or hold much spin, with the moments that VASP found in their spheres.

| Atom | From the defect (Å) | Offset x, y, z (Å) | Moved (Å) | Moment (μB) |
|---|---|---|---|---|
| Br63 | 2.13 | −1.05 −1.08 −1.50 | 1.26 | 0.00 |
| Br59 | 2.40 | 1.22 0.63 1.97 | 0.69 | 0.33 |
| Br57 | 2.59 | −1.26 −2.21 0.49 | 0.38 | 0.00 |
| Br37 | 2.78 | 1.50 2.30 −0.38 | 0.48 | 0.36 |
| Br36 | 2.99 | −2.50 1.44 0.79 | 0.25 | 0.00 |
| Br56 | 3.11 | 2.61 −1.48 −0.84 | 0.33 | 0.00 |
| Li3 | 3.42 | 0.33 2.17 −2.62 | 0.56 | 0.00 |
| Er71 | 3.94 | 3.45 −1.00 1.62 | 0.24 | 0.00 |
| Li4 | 3.96 | 3.48 0.83 −1.69 | 0.32 | 0.00 |
| Er70 | 4.08 | −3.58 −0.74 1.83 | 0.38 | 0.00 |
| Li2 | 4.23 | −3.75 1.25 −1.50 | 0.43 | 0.00 |
| Br31 | 4.43 | 1.98 0.66 −3.90 | 0.34 | 0.00 |
| Br40 | 4.48 | −2.10 2.95 −2.64 | 0.42 | 0.00 |
| Br34 | 4.78 | −2.24 −0.48 4.19 | 0.21 | 0.00 |
| Br44 | 5.69 | 2.82 4.14 2.70 | 0.30 | 0.00 |

These pairs are much closer than any of their kind in the perfect crystal: Br–Br at 2.30 Å and Br–Br at 2.90 Å.

VASP's levels round the last filled one were these, in eV.

```
 spin component 1
 k-point     1 :       0.2300    0.2700   -0.2920
  band No.  band energies     occupation
    261      -0.5140      1.00000
    262      -0.4720      1.00000
    263      -0.4368      1.00000
    264      -0.4036      1.00000
    265      -0.1918      1.00000
    266      -0.1095      1.00000
    267       1.3538      0.00000
    268       3.6478      0.00000
    269       3.8402      0.00000
    270       3.8613      0.00000
    271       3.9123      0.00000
    272       3.9798      0.00000
 spin component 2
 k-point     1 :       0.2300    0.2700   -0.2920
  band No.  band energies     occupation
    260      -0.5064      1.00000
    261      -0.4912      1.00000
    262      -0.4576      1.00000
    263      -0.4238      1.00000
    264      -0.3827      1.00000
    265      -0.0891      1.00000
    266       1.0026      0.00000
    267       1.3540      0.00000
    268       3.6485      0.00000
    269       3.8408      0.00000
    270       3.8618      0.00000
    271       3.9128      0.00000
```

The mean potential at the atoms differs from the perfect cell's so that +0.117 eV is added to each, and the perfect cell's highest filled level, −0.318 eV, is taken away. The shares are from VASP's projections on the atoms.

| Spin | Band | Level (eV) | Filling | Atoms spanned | Largest shares |
|---|---|---|---|---|---|
| up | 265 | 0.24 | 1.00 | 3.3 | Br37 41%, Br59 37%, Br56 5% |
| up | 266 | 0.32 | 1.00 | 2.9 | Br56 56%, Br59 12%, Br21 8% |
| up | 267 | 1.79 | 0.00 | 2.2 | Br63 50%, Br57 46% |
| down | 265 | 0.35 | 1.00 | 2.7 | Br56 59%, Br59 11%, Br21 9% |
| down | 266 | 1.44 | 0.00 | 2.3 | Br37 49%, Br59 44% |
| down | 267 | 1.79 | 0.00 | 2.2 | Br63 50%, Br57 46% |

E_defect − E_perfect = −1373.5430 − (−1417.5977) = 44.055 eV.

With the second sampling of k the same atoms gave this.

```
   1 F= -.13735266E+04 E0= -.13735266E+04  d E =-.680165E-13  mag=     1.0000
```

There the difference is −1373.5266 − (−1417.5708) = 44.044 eV. The error bar is √(0.011² + 0.001²), which is rounded to 0.01 eV.

Against the pure elements, with E_F = 0, E_f = 44.055 + (−33.663) = 10.39 ± 0.01 eV. It becomes 10.39 + (−8.48) = 1.91 eV when Br-rich and 10.39 + (−3.71) = 6.68 eV when Br-poor.

##### Charge 0, another start, from the atoms of charge −1

VASP printed this energy after each step of the relaxation, in eV, and then these last iterations.

```
   1 F= -.13725327E+04 E0= -.13725294E+04  d E =-.650150E-02  mag=     1.3430
   1 F= -.13728258E+04 E0= -.13728248E+04  d E =-.137283E+04  mag=     1.7008
   2 F= -.13729426E+04 E0= -.13729426E+04  d E =-.137294E+04  mag=     1.2058
   3 F= -.13730670E+04 E0= -.13730670E+04  d E =-.137307E+04  mag=     1.0130
   4 F= -.13731988E+04 E0= -.13731988E+04  d E =-.137320E+04  mag=     0.9907
   5 F= -.13731374E+04 E0= -.13731374E+04  d E =-.137314E+04  mag=     0.9983
   6 F= -.13732574E+04 E0= -.13732574E+04  d E =-.137326E+04  mag=     1.0000
   7 F= -.13732760E+04 E0= -.13732760E+04  d E =-.137328E+04  mag=     0.9988
   8 F= -.13732935E+04 E0= -.13732935E+04  d E =-.137329E+04  mag=     1.0006
   9 F= -.13733164E+04 E0= -.13733164E+04  d E =-.137332E+04  mag=     0.9987
  10 F= -.13733347E+04 E0= -.13733347E+04  d E =-.137333E+04  mag=     1.0019
  11 F= -.13733563E+04 E0= -.13733563E+04  d E =-.137336E+04  mag=     0.9998
  12 F= -.13733725E+04 E0= -.13733725E+04  d E =-.137337E+04  mag=     0.9997
  13 F= -.13733838E+04 E0= -.13733838E+04  d E =-.137338E+04  mag=     0.9980
  14 F= -.13733902E+04 E0= -.13733902E+04  d E =-.137339E+04  mag=     1.0002
  15 F= -.13733941E+04 E0= -.13733941E+04  d E =-.137339E+04  mag=     1.0021
  16 F= -.13733977E+04 E0= -.13733977E+04  d E =-.137340E+04  mag=     0.9988
  17 F= -.13734003E+04 E0= -.13734003E+04  d E =-.137340E+04  mag=     1.0008
  18 F= -.13734018E+04 E0= -.13734018E+04  d E =-.137340E+04  mag=     1.0000
   1 F= -.13734029E+04 E0= -.13734029E+04  d E =-.409470E-34  mag=     1.0000

       N       E                     dE             d eps       ncg     rms          rms(c)
...
DAV:   7    -0.137340638933E+04    0.77023E-02   -0.14611E-02  1875   0.376E-01    0.155E-01
DAV:   8    -0.137340425123E+04    0.21381E-02   -0.10499E-02  1935   0.282E-01    0.284E-01
DAV:   9    -0.137340402601E+04    0.22523E-03   -0.10287E-02  1830   0.212E-01    0.186E-01
DAV:  10    -0.137340326192E+04    0.76409E-03   -0.99815E-04  1215   0.136E-01    0.120E-01
DAV:  11    -0.137340295491E+04    0.30701E-03   -0.16441E-03  1350   0.131E-01    0.566E-02
DAV:  12    -0.137340294312E+04    0.11789E-04   -0.42066E-04   825   0.896E-02
   1 F= -.13734029E+04 E0= -.13734029E+04  d E =-.409470E-34  mag=     1.0000

  free  energy   TOTEN  =     -1373.40294312 eV
  energy  without entropy=    -1373.40294312  energy(sigma->0) =    -1373.40294312
```

It has 3 holes more than the nominal charges would give. It started from an earlier relaxed structure of charge −1, whose atoms had ended in other places. In 20 steps F fell by 0.87 eV, E0 ended at −1373.4029 eV, and the largest force ended at 0.042 eV/Å. The cell's moment is 1.00 μB. The relaxation and the second sampling of k took 39 min of wall time on 60 CPU cores.

Its atoms are Li 1 to 6, Al 7 to 12, Br 13 to 66, Er 67 to 71 and Pb 72 to 77. These are the relaxed atoms nearest to the defect, and any others that moved far or hold much spin, with the moments that VASP found in their spheres.

| Atom | From the defect (Å) | Offset x, y, z (Å) | Moved (Å) | Moment (μB) |
|---|---|---|---|---|
| Br37 | 2.35 | 1.36 1.76 −0.77 | 0.57 | 0.39 |
| Br63 | 2.36 | −1.35 −1.01 −1.64 | 1.12 | 0.00 |
| Br57 | 2.55 | −1.31 −2.15 0.35 | 0.53 | 0.00 |
| Br56 | 2.63 | 2.31 −1.01 −0.73 | 0.39 | 0.32 |
| Br59 | 2.95 | 1.14 0.26 2.70 | 0.19 | 0.00 |
| Br36 | 3.04 | −2.57 1.39 0.82 | 0.27 | 0.00 |
| Li3 | 3.69 | 0.42 1.98 −3.09 | 0.37 | 0.00 |
| Er71 | 3.94 | 3.36 −0.83 1.90 | 0.32 | 0.00 |
| Er70 | 4.17 | −3.65 −0.80 1.84 | 0.34 | 0.00 |
| Li2 | 4.22 | −3.75 1.25 −1.48 | 0.43 | 0.00 |
| Li4 | 4.25 | 3.64 0.94 −1.97 | 0.29 | 0.00 |
| Br40 | 4.38 | −2.02 2.81 −2.68 | 0.59 | 0.00 |
| Br31 | 4.87 | 2.28 0.58 −4.26 | 0.23 | 0.00 |
| Br34 | 4.88 | −2.39 −0.49 4.22 | 0.09 | 0.00 |

These pairs are much closer than any of their kind in the perfect crystal: Br–Br at 2.30 Å and Br–Br at 2.93 Å.

VASP's levels round the last filled one were these, in eV.

```
 spin component 1
 k-point     1 :       0.2300    0.2700   -0.2920
  band No.  band energies     occupation
    261      -0.5093      1.00000
    262      -0.4745      1.00000
    263      -0.4058      1.00000
    264      -0.3207      1.00000
    265      -0.0792      1.00000
    266      -0.0059      1.00000
    267       1.3459      0.00000
    268       3.6605      0.00000
    269       3.8509      0.00000
    270       3.8869      0.00000
    271       3.9174      0.00000
    272       3.9911      0.00000
 spin component 2
 k-point     1 :       0.2300    0.2700   -0.2920
  band No.  band energies     occupation
    260      -0.5373      1.00000
    261      -0.4817      1.00000
    262      -0.4652      1.00000
    263      -0.3877      1.00000
    264      -0.0779      1.00000
    265       0.0192      1.00000
    266       0.8816      0.00000
    267       1.3465      0.00000
    268       3.6608      0.00000
    269       3.8515      0.00000
    270       3.8875      0.00000
    271       3.9178      0.00000
```

The mean potential at the atoms differs from the perfect cell's so that +0.124 eV is added to each, and the perfect cell's highest filled level, −0.318 eV, is taken away. The shares are from VASP's projections on the atoms.

| Spin | Band | Level (eV) | Filling | Atoms spanned | Largest shares |
|---|---|---|---|---|---|
| up | 264 | 0.12 | 1.00 | 4.8 | Br56 32%, Br37 31%, Br21 8% |
| up | 265 | 0.36 | 1.00 | 2 | Br59 71%, Br62 9%, Er71 3% |
| up | 266 | 0.44 | 1.00 | 1.9 | Br59 73%, Br37 5%, Br52 4% |
| up | 267 | 1.79 | 0.00 | 2.2 | Br63 49%, Br57 46% |
| down | 264 | 0.36 | 1.00 | 1.9 | Br59 72%, Br62 9%, Er71 4% |
| down | 265 | 0.46 | 1.00 | 1.9 | Br59 72%, Br37 8%, Br52 4% |
| down | 266 | 1.32 | 0.00 | 2.2 | Br37 53%, Br56 42% |
| down | 267 | 1.79 | 0.00 | 2.2 | Br63 49%, Br57 46% |

E_defect − E_perfect = −1373.4029 − (−1417.5977) = 44.195 eV.

With the second sampling of k the same atoms gave this.

```
   1 F= -.13733838E+04 E0= -.13733838E+04  d E =-.145355E-18  mag=     1.0000
```

There the difference is −1373.3838 − (−1417.5708) = 44.187 eV. The error bar is √(0.008² + 0.001²), which is rounded to 0.01 eV.

Against the pure elements, with E_F = 0, E_f = 44.195 + (−33.663) = 10.53 ± 0.01 eV. It becomes 10.53 + (−8.48) = 2.05 eV when Br-rich and 10.53 + (−3.71) = 6.82 eV when Br-poor. The first start shown for this charge has a formation energy lower by 0.140 eV, and that one counts.

##### Charge −1, started with one Pb oxidised by two

VASP printed this energy after each step of the relaxation, in eV, and then these last iterations.

```
   1 F= -.13690359E+04 E0= -.13690324E+04  d E =-.699134E-02
   1 F= -.13712280E+04 E0= -.13712240E+04  d E =-.137123E+04
   1 F= -.13723405E+04 E0= -.13723372E+04  d E =-.652328E-02
   1 F= -.13727793E+04 E0= -.13727793E+04  d E =-.117403E-36
   1 F= -.13729636E+04 E0= -.13729636E+04  d E =-.414257E-26
   1 F= -.13730285E+04 E0= -.13730285E+04  d E =-.119047E-15
   1 F= -.13731229E+04 E0= -.13731229E+04  d E =-.103230E-13
   1 F= -.13731687E+04 E0= -.13731687E+04  d E =-.166790E-37
   1 F= -.13732190E+04 E0= -.13732190E+04  d E =-.233041E-21
   1 F= -.13732412E+04 E0= -.13732412E+04  d E =-.253504E-25
   1 F= -.13732532E+04 E0= -.13732532E+04  d E =-.274045E-20
   1 F= -.13732569E+04 E0= -.13732569E+04  d E =-.611916E-18
   1 F= -.13732643E+04 E0= -.13732643E+04  d E =-.476496E-16
   1 F= -.13732579E+04 E0= -.13732579E+04  d E =-.125730E-17
   1 F= -.13732688E+04 E0= -.13732688E+04  d E =-.106927E-14
   1 F= -.13732549E+04 E0= -.13732549E+04  d E =-.204345E-19
   1 F= -.13732705E+04 E0= -.13732705E+04  d E =-.114239E-16

       N       E                     dE             d eps       ncg     rms          rms(c)
...
DAV:  10    -0.137328143326E+04    0.19238E-02   -0.14614E-02   832   0.242E-01    0.888E-01
DAV:  11    -0.137328165325E+04   -0.21999E-03   -0.29618E-04   368   0.129E-01    0.880E-01
DAV:  12    -0.137327752259E+04    0.41307E-02   -0.27618E-03   776   0.152E-01    0.818E-01
DAV:  13    -0.137327020662E+04    0.73160E-02   -0.18221E-02   992   0.339E-01    0.639E-01
DAV:  14    -0.137327060912E+04   -0.40250E-03   -0.15098E-02   944   0.271E-01    0.377E-01
DAV:  15    -0.137327047012E+04    0.13899E-03   -0.89557E-04   544   0.883E-02
   1 F= -.13732705E+04 E0= -.13732705E+04  d E =-.114239E-16

  free  energy   TOTEN  =     -1373.27047012 eV
  energy  without entropy=    -1373.27047012  energy(sigma->0) =    -1373.27047012
```

It has 2 holes more than the nominal charges would give. It started from the atoms of charge −2, with that cation's neighbours drawn in. In 17 steps F fell by 4.23 eV, E0 ended at −1373.2705 eV, and the largest force ended at 0.042 eV/Å. Its electrons are even in number, and this run had no unpaired spins. The relaxation and the second sampling of k took 103 min of wall time on 16 CPU cores.

Its atoms are Li 1 to 6, Al 7 to 12, Br 13 to 66, Er 67 to 71 and Pb 72 to 77. These are the relaxed atoms nearest to the defect, and any others that moved far.

| Atom | From the defect (Å) | Offset x, y, z (Å) | Moved (Å) |
|---|---|---|---|
| Br63 | 1.96 | −0.58 0.02 −1.87 | 0.85 |
| Br37 | 2.04 | 0.56 1.75 −0.88 | 0.86 |
| Br59 | 2.83 | 1.20 0.30 2.54 | 0.07 |
| Br57 | 2.87 | −1.34 −2.42 0.77 | 0.14 |
| Br56 | 3.06 | 2.58 −1.44 −0.81 | 0.30 |
| Br36 | 3.11 | −2.65 1.39 0.82 | 0.34 |
| Er71 | 3.86 | 3.30 −1.00 1.73 | 0.25 |
| Er70 | 3.90 | −3.35 −1.06 1.70 | 0.22 |
| Li3 | 4.08 | 0.05 2.11 −3.50 | 0.46 |
| Li4 | 4.16 | 3.68 0.64 −1.83 | 0.52 |
| Li2 | 4.24 | −3.69 1.44 −1.50 | 0.47 |
| Br31 | 4.76 | 2.27 0.69 −4.12 | 0.08 |
| Br40 | 4.86 | −2.26 3.31 −2.75 | 0.11 |
| Br54 | 4.90 | 4.65 1.33 0.79 | 0.12 |

These pairs are much closer than any of their kind in the perfect crystal: Br–Br at 2.31 Å.

VASP's levels round the last filled one were these, in eV.

```
 k-point     1 :       0.2300    0.2700   -0.2920
  band No.  band energies     occupation
    261      -0.3642      2.00000
    262      -0.1693      2.00000
    263      -0.1149      2.00000
    264       0.0556      2.00000
    265       0.0944      2.00000
    266       0.2597      2.00000
    267       1.4482      0.00000
    268       3.5982      0.00000
    269       3.8099      0.00000
    270       3.8437      0.00000
    271       3.8673      0.00000
    272       3.9713      0.00000
```

The mean potential at the atoms differs from the perfect cell's so that +0.114 eV is added to each, and the perfect cell's highest filled level, −0.318 eV, is taken away. The shares are from VASP's projections on the atoms.

| Band | Level (eV) | Filling | Atoms spanned | Largest shares |
|---|---|---|---|---|
| 262 | 0.26 | 1.00 | 8.1 | Br36 25%, Br56 17%, Br59 11% |
| 263 | 0.32 | 1.00 | 4.9 | Br57 33%, Br59 28%, Br56 10% |
| 264 | 0.49 | 1.00 | 3.6 | Br59 45%, Br57 25%, Br56 7% |
| 265 | 0.53 | 1.00 | 4.5 | Br57 39%, Br59 19%, Br36 15% |
| 266 | 0.69 | 1.00 | 3.3 | Br59 39%, Br57 38%, Br56 5% |
| 267 | 1.88 | 0.00 | 2.1 | Br63 49%, Br37 49% |

VASP's potentials at the atoms were these, in eV.

```
       1 -30.5773       2 -30.4875       3 -31.1006       4 -30.4720       5 -30.5582
       6 -30.5928       7 -83.2855       8 -83.0487       9 -83.3494      10 -83.0446
      11 -83.2727      12 -82.9864      13 -68.7823      14 -69.4728      15 -69.3583
      16 -69.0071      17 -69.7899      18 -69.1192      19 -68.6485      20 -69.1062
      21 -68.4653      22 -68.6677      23 -68.8762      24 -69.4578      25 -69.3771
      26 -69.0087      27 -68.6338      28 -69.3463      29 -69.7889      30 -69.5213
      31 -68.7895      32 -69.3618      33 -69.2689      34 -68.8033      35 -69.8838
      36 -68.0129      37 -70.6198      38 -68.9822      39 -68.8722      40 -68.8507
      41 -68.4932      42 -69.4475      43 -69.4555      44 -68.7382      45 -68.5467
      46 -69.3672      47 -69.9524      48 -69.5141      49 -68.6679      50 -69.3593
      51 -69.2486      52 -68.7065      53 -69.7156      54 -68.9524      55 -68.4508
      56 -67.9700      57 -67.5376      58 -68.6664      59 -67.5299      60 -69.4158
      61 -69.4827      62 -68.8416      63 -70.6007      64 -69.3496      65 -69.7785
      66 -69.4555      67 -41.4924      68 -41.6954      69 -41.5081      70 -41.0390
      71 -41.0157      72-102.5448      73-102.6856      74-102.6404      75-102.5076
      76-102.5824      77-102.5131
```

The point-charge model gives +0.220 eV for the images. Beyond 5.13 Å the 58 far atoms' potentials differ from the model's by +0.078 V, with a scatter of 0.154 V. So E_corr = 0.220 − (−1)(0.078) = +0.297 eV.

E_defect − E_perfect = −1373.2705 − (−1417.5977) = 44.327 eV.

With the second sampling of k the same atoms gave this.

```
   1 F= -.13732462E+04 E0= -.13732462E+04  d E =-.176439E-21
```

There the difference is −1373.2462 − (−1417.5708) = 44.325 eV. The error bar is √(0.003² + 0.154² + 0.003²), which is rounded to 0.16 eV.

Against the pure elements, with E_F = 0, E_f = 44.327 + (0.297) + (−33.663) + (−1)(−0.732) = 11.69 ± 0.16 eV. It becomes 11.69 + (−8.48) = 3.21 eV when Br-rich and 11.69 + (−3.71) = 7.99 eV when Br-poor.

Another start, from the atoms of charge −2, ended at nearly the same energy, in 99 min of wall time on 16 CPU cores.

```
1 F= -.13732618E+04 E0= -.13732618E+04  d E =-.793754E-13
```

##### Charge −1, another start, from the atoms of charge 0

VASP printed this energy after each step of the relaxation, in eV, and then these last iterations.

```
   1 F= -.13719571E+04 E0= -.13719521E+04  d E =-.995915E-02
   1 F= -.13725809E+04 E0= -.13725782E+04  d E =-.137258E+04
   2 F= -.13726350E+04 E0= -.13726350E+04  d E =-.137263E+04
   3 F= -.13728003E+04 E0= -.13728003E+04  d E =-.137280E+04
   4 F= -.13728653E+04 E0= -.13728653E+04  d E =-.137287E+04
   5 F= -.13729083E+04 E0= -.13729083E+04  d E =-.137291E+04
   6 F= -.13729201E+04 E0= -.13729201E+04  d E =-.137292E+04
   7 F= -.13729294E+04 E0= -.13729294E+04  d E =-.137293E+04
   8 F= -.13729362E+04 E0= -.13729362E+04  d E =-.137294E+04
   9 F= -.13729318E+04 E0= -.13729318E+04  d E =-.137293E+04
  10 F= -.13729461E+04 E0= -.13729461E+04  d E =-.137295E+04
  11 F= -.13727952E+04 E0= -.13727952E+04  d E =-.137280E+04
  12 F= -.13729428E+04 E0= -.13729428E+04  d E =-.137294E+04
  13 F= -.13729430E+04 E0= -.13729430E+04  d E =-.137294E+04
  14 F= -.13728524E+04 E0= -.13728524E+04  d E =-.137285E+04
  15 F= -.13729443E+04 E0= -.13729443E+04  d E =-.137294E+04
  16 F= -.13729228E+04 E0= -.13729228E+04  d E =-.137292E+04
  17 F= -.13729473E+04 E0= -.13729473E+04  d E =-.137295E+04
   1 F= -.13729493E+04 E0= -.13729493E+04  d E =-.198926E-11

       N       E                     dE             d eps       ncg     rms          rms(c)
DAV:   1    -0.137294928394E+04   -0.13729E+04   -0.50151E-05   312   0.590E-02    0.102E-02
DAV:   2    -0.137294928629E+04   -0.23547E-05   -0.23894E-05   288   0.341E-02    0.564E-03
DAV:   3    -0.137294928800E+04   -0.17097E-05   -0.17306E-05   304   0.355E-02
   1 F= -.13729493E+04 E0= -.13729493E+04  d E =-.198926E-11

  free  energy   TOTEN  =     -1372.94928800 eV
  energy  without entropy=    -1372.94928800  energy(sigma->0) =    -1372.94928800
```

It has 2 holes more than the nominal charges would give. It started from an earlier relaxed structure of charge 0, whose atoms had ended in other places. In 19 steps F fell by 0.99 eV, E0 ended at −1372.9493 eV, and the largest force ended at 0.071 eV/Å. Its electrons are even in number, and this run had no unpaired spins. The relaxation and the second sampling of k took 123 min of wall time on 16 CPU cores.

Its atoms are Li 1 to 6, Al 7 to 12, Br 13 to 66, Er 67 to 71 and Pb 72 to 77. These are the relaxed atoms nearest to the defect, and any others that moved far.

| Atom | From the defect (Å) | Offset x, y, z (Å) | Moved (Å) |
|---|---|---|---|
| Br63 | 2.05 | −1.00 −1.03 −1.46 | 1.28 |
| Br57 | 2.68 | −1.33 −2.28 0.45 | 0.40 |
| Br37 | 2.87 | 1.39 2.43 −0.65 | 0.24 |
| Br59 | 2.90 | 1.16 0.17 2.66 | 0.17 |
| Br36 | 2.99 | −2.51 1.41 0.82 | 0.24 |
| Br56 | 3.05 | 2.58 −1.45 −0.74 | 0.25 |
| Li3 | 3.61 | 0.40 2.28 −2.77 | 0.55 |
| Li4 | 3.67 | 3.17 0.99 −1.55 | 0.48 |
| Er71 | 3.88 | 3.32 −0.97 1.77 | 0.25 |
| Er70 | 4.09 | −3.59 −0.79 1.80 | 0.33 |
| Li2 | 4.21 | −3.73 1.26 −1.47 | 0.45 |
| Br40 | 4.53 | −2.12 2.98 −2.67 | 0.39 |
| Br31 | 4.60 | 2.07 0.64 −4.06 | 0.23 |
| Br34 | 4.85 | −2.36 −0.50 4.21 | 0.09 |

These pairs are much closer than any of their kind in the perfect crystal: Br–Br at 2.30 Å.

VASP's levels round the last filled one were these, in eV.

```
 k-point     1 :       0.2300    0.2700   -0.2920
  band No.  band energies     occupation
    261      -0.2106      2.00000
    262      -0.0856      2.00000
    263       0.1197      2.00000
    264       0.1601      2.00000
    265       0.2877      2.00000
    266       0.6305      2.00000
    267       1.3950      0.00000
    268       3.5929      0.00000
    269       3.7877      0.00000
    270       3.8273      0.00000
    271       3.8402      0.00000
    272       3.9104      0.00000
```

The mean potential at the atoms differs from the perfect cell's so that +0.102 eV is added to each, and the perfect cell's highest filled level, −0.318 eV, is taken away. The shares are from VASP's projections on the atoms.

| Band | Level (eV) | Filling | Atoms spanned | Largest shares |
|---|---|---|---|---|
| 261 | 0.21 | 1.00 | 7.4 | Br59 25%, Br56 20%, Br21 13% |
| 262 | 0.33 | 1.00 | 3.7 | Br59 47%, Br37 19%, Br62 6% |
| 263 | 0.54 | 1.00 | 4 | Br37 36%, Br59 32%, Br56 11% |
| 264 | 0.58 | 1.00 | 2.2 | Br37 65%, Br59 16%, Br54 3% |
| 265 | 0.71 | 1.00 | 4 | Br37 33%, Br56 27%, Br59 26% |
| 266 | 1.05 | 1.00 | 1.5 | Br37 80%, Br59 9% |
| 267 | 1.81 | 0.00 | 2.2 | Br63 49%, Br57 45% |

VASP's potentials at the atoms were these, in eV.

```
       1 -30.6146       2 -30.5430       3 -29.9981       4 -29.8310       5 -30.4132
       6 -30.6300       7 -83.2536       8 -83.0899       9 -83.2014      10 -83.1164
      11 -83.1828      12 -83.0819      13 -68.6973      14 -69.5319      15 -69.4464
      16 -69.0799      17 -69.7035      18 -69.2292      19 -68.7054      20 -69.1266
      21 -68.3962      22 -68.6423      23 -68.8260      24 -69.5253      25 -69.3464
      26 -69.0836      27 -68.3313      28 -69.3994      29 -69.7358      30 -69.4996
      31 -68.6057      32 -69.4426      33 -69.3824      34 -69.0724      35 -69.7420
      36 -68.2852      37 -66.9199      38 -69.2125      39 -68.9092      40 -68.8500
      41 -69.1020      42 -69.5460      43 -69.3531      44 -69.0064      45 -68.7017
      46 -69.4162      47 -69.6140      48 -69.4500      49 -68.6453      50 -69.4090
      51 -69.2789      52 -68.6993      53 -69.6530      54 -68.8699      55 -68.4689
      56 -67.8232      57 -70.8876      58 -68.5693      59 -67.4857      60 -69.4658
      61 -69.3525      62 -68.8220      63 -70.3491      64 -69.4886      65 -69.6352
      66 -69.4215      67 -41.3644      68 -41.7195      69 -41.6656      70 -41.6740
      71 -40.9587      72-102.5120      73-102.7720      74-102.6138      75-102.7186
      76-102.5024      77-102.5158
```

The point-charge model gives +0.220 eV for the images. Beyond 5.13 Å the 59 far atoms' potentials differ from the model's by +0.084 V, with a scatter of 0.120 V. So E_corr = 0.220 − (−1)(0.084) = +0.304 eV.

E_defect − E_perfect = −1372.9493 − (−1417.5977) = 44.648 eV.

With the second sampling of k the same atoms gave this.

```
   1 F= -.13729311E+04 E0= -.13729311E+04  d E =-.308438E-38
```

There the difference is −1372.9311 − (−1417.5708) = 44.640 eV. The error bar is √(0.009² + 0.120² + 0.005²), which is rounded to 0.12 eV.

Against the pure elements, with E_F = 0, E_f = 44.648 + (0.304) + (−33.663) + (−1)(−0.732) = 12.02 ± 0.12 eV. It becomes 12.02 + (−8.48) = 3.54 eV when Br-rich and 12.02 + (−3.71) = 8.31 eV when Br-poor. The first start shown for this charge has a formation energy lower by 0.328 eV, and that one counts.

Another start ended at nearly the same energy, in 84 min of wall time on 16 CPU cores.

```
1 F= -.13729475E+04 E0= -.13729475E+04  d E =-.313573E-27  mag=     2.0000
```

##### Charge −2

VASP printed this energy after each step of the relaxation, in eV, and then these last iterations.

```
   1 F= -.13709980E+04 E0= -.13709969E+04  d E =-.222106E-02  mag=     1.0000
   1 F= -.13720367E+04 E0= -.13720359E+04  d E =-.137204E+04  mag=    -1.0022
   2 F= -.13722336E+04 E0= -.13722336E+04  d E =-.137223E+04  mag=    -1.0055
   3 F= -.13723444E+04 E0= -.13723444E+04  d E =-.137234E+04  mag=    -0.8832
   4 F= -.13723893E+04 E0= -.13723893E+04  d E =-.137239E+04  mag=    -0.9836
   5 F= -.13724109E+04 E0= -.13724109E+04  d E =-.137241E+04  mag=    -1.0166
   6 F= -.13724435E+04 E0= -.13724435E+04  d E =-.137244E+04  mag=    -0.9943
   7 F= -.13724904E+04 E0= -.13724904E+04  d E =-.137249E+04  mag=    -0.9995
   8 F= -.13725300E+04 E0= -.13725300E+04  d E =-.137253E+04  mag=    -1.0002
   9 F= -.13725551E+04 E0= -.13725551E+04  d E =-.137256E+04  mag=    -0.9968
  10 F= -.13725609E+04 E0= -.13725609E+04  d E =-.137256E+04  mag=    -1.0001
  11 F= -.13725675E+04 E0= -.13725675E+04  d E =-.137257E+04  mag=    -0.9992
  12 F= -.13725695E+04 E0= -.13725695E+04  d E =-.137257E+04  mag=    -0.9999
  13 F= -.13725707E+04 E0= -.13725707E+04  d E =-.137257E+04  mag=    -1.0004
   1 F= -.13725714E+04 E0= -.13725714E+04  d E =-.203230E-29  mag=    -1.0000
   1 F= -.13725440E+04 E0= -.13725440E+04  d E =-.181579E-31  mag=    -1.0000
   1 F= -.13725718E+04 E0= -.13725718E+04  d E =-.164933E-31  mag=    -1.0000

       N       E                     dE             d eps       ncg     rms          rms(c)
...
DAV:  14    -0.137257587517E+04   -0.64425E-04   -0.55140E-03  1840   0.193E-01    0.522E-01
DAV:  15    -0.137257566819E+04    0.20697E-03   -0.13621E-04   656   0.778E-02    0.515E-01
DAV:  16    -0.137257517154E+04    0.49665E-03   -0.87557E-05   656   0.817E-02    0.499E-01
DAV:  17    -0.137257139291E+04    0.37786E-02   -0.10306E-02  1736   0.290E-01    0.446E-01
DAV:  18    -0.137257185061E+04   -0.45770E-03   -0.97886E-03  1800   0.204E-01    0.360E-01
DAV:  19    -0.137257180212E+04    0.48490E-04   -0.33776E-04   736   0.908E-02
   1 F= -.13725718E+04 E0= -.13725718E+04  d E =-.164933E-31  mag=    -1.0000

  free  energy   TOTEN  =     -1372.57180212 eV
  energy  without entropy=    -1372.57180212  energy(sigma->0) =    -1372.57180212
```

It has 1 hole more than the nominal charges would give. It started from the perfect crystal's positions, with the bonds round one or two ions bent to hold the extra charge, slightly shaken. In 17 steps F fell by 1.57 eV, E0 ended at −1372.5718 eV, and the largest force ended at 0.060 eV/Å. The cell's moment is −1.00 μB. The relaxation and the second sampling of k took 72 min of wall time on 16 CPU cores.

Its atoms are Li 1 to 6, Al 7 to 12, Br 13 to 66, Er 67 to 71 and Pb 72 to 77. These are the relaxed atoms nearest to the defect, and any others that moved far or hold much spin, with the moments that VASP found in their spheres.

| Atom | From the defect (Å) | Offset x, y, z (Å) | Moved (Å) | Moment (μB) |
|---|---|---|---|---|
| Br37 | 2.36 | 0.89 1.97 −0.96 | 0.51 | −0.36 |
| Br63 | 2.43 | −0.91 −0.03 −2.25 | 0.38 | −0.36 |
| Br57 | 2.88 | −1.27 −2.45 0.80 | 0.11 | 0.00 |
| Br59 | 2.92 | 1.21 0.25 2.64 | 0.12 | 0.00 |
| Br56 | 3.00 | 2.49 −1.48 −0.78 | 0.21 | 0.00 |
| Br36 | 3.01 | −2.53 1.39 0.85 | 0.24 | 0.00 |
| Li4 | 3.72 | 3.20 0.83 −1.72 | 0.46 | 0.00 |
| Li2 | 3.76 | −3.18 1.18 −1.61 | 0.34 | 0.00 |
| Er70 | 3.82 | −3.27 −1.05 1.67 | 0.29 | 0.00 |
| Er71 | 3.84 | 3.28 −1.01 1.72 | 0.27 | 0.00 |
| Li3 | 3.88 | 0.03 2.04 −3.30 | 0.26 | 0.00 |
| Br31 | 4.85 | 2.31 0.61 −4.22 | 0.19 | 0.00 |
| Br54 | 4.90 | 4.64 1.32 0.85 | 0.07 | 0.00 |
| Br53 | 4.92 | 1.04 −2.92 −3.82 | 0.08 | 0.00 |

These pairs are much closer than any of their kind in the perfect crystal: Br–Br at 2.98 Å.

VASP's levels round the last filled one were these, in eV.

```
 spin component 1
 k-point     1 :       0.2300    0.2700   -0.2920
  band No.  band energies     occupation
    261      -0.2389      1.00000
    262      -0.0579      1.00000
    263      -0.0375      1.00000
    264       0.1081      1.00000
    265       0.1935      1.00000
    266       0.2809      1.00000
    267       1.2616      0.00000
    268       3.5640      0.00000
    269       3.7575      0.00000
    270       3.8078      0.00000
    271       3.8282      0.00000
    272       3.8795      0.00000
 spin component 2
 k-point     1 :       0.2300    0.2700   -0.2920
  band No.  band energies     occupation
    262      -0.0979      1.00000
    263      -0.0700      1.00000
    264       0.0110      1.00000
    265       0.0894      1.00000
    266       0.1886      1.00000
    267       0.2736      1.00000
    268       3.5634      0.00000
    269       3.7569      0.00000
    270       3.8070      0.00000
    271       3.8280      0.00000
    272       3.8791      0.00000
    273       3.9796      0.00000
```

The mean potential at the atoms differs from the perfect cell's so that +0.094 eV is added to each, and the perfect cell's highest filled level, −0.318 eV, is taken away. The shares are from VASP's projections on the atoms.

| Spin | Band | Level (eV) | Filling | Atoms spanned | Largest shares |
|---|---|---|---|---|---|
| up | 261 | 0.17 | 1.00 | 9.7 | Br59 16%, Br57 15%, Br37 14% |
| up | 262 | 0.35 | 1.00 | 6.4 | Br36 33%, Br63 13%, Br59 10% |
| up | 263 | 0.37 | 1.00 | 6.7 | Br59 24%, Br56 22%, Br57 14% |
| up | 264 | 0.52 | 1.00 | 4.3 | Br59 36%, Br57 30%, Br63 7% |
| up | 265 | 0.61 | 1.00 | 4.9 | Br57 29%, Br59 26%, Br56 18% |
| up | 266 | 0.69 | 1.00 | 3.4 | Br57 45%, Br59 29%, Br36 7% |
| up | 267 | 1.67 | 0.00 | 2.1 | Br37 49%, Br63 48% |
| up | 268 | 3.98 | 0.00 | 13.1 | Pb73 16%, Pb72 13%, Pb74 11% |
| down | 262 | 0.31 | 1.00 | 7.1 | Br36 31%, Br56 10%, Br63 9% |
| down | 263 | 0.34 | 1.00 | 6.2 | Br59 30%, Br57 19%, Br56 17% |
| down | 264 | 0.42 | 1.00 | 3 | Br63 41%, Br37 40%, Br59 3% |
| down | 265 | 0.50 | 1.00 | 4.3 | Br59 35%, Br57 31%, Br56 8% |
| down | 266 | 0.60 | 1.00 | 4.8 | Br57 30%, Br59 25%, Br56 18% |
| down | 267 | 0.69 | 1.00 | 3.3 | Br57 45%, Br59 31%, Br36 6% |
| down | 268 | 3.98 | 0.00 | 13.1 | Pb73 15%, Pb72 13%, Pb74 11% |

VASP's potentials at the atoms were these, in eV.

```
       1 -30.6038       2 -30.3516       3 -30.3731       4 -30.3705       5 -30.5987
       6 -30.7067       7 -83.3634       8 -83.2238       9 -83.3317      10 -83.1700
      11 -83.3063      12 -83.1035      13 -68.7301      14 -69.5702      15 -69.5760
      16 -69.2035      17 -69.8154      18 -69.2233      19 -68.5092      20 -69.1881
      21 -68.5392      22 -68.7495      23 -68.9355      24 -69.6673      25 -69.4623
      26 -69.1900      27 -68.5101      28 -69.5279      29 -69.8508      30 -69.6421
      31 -68.6151      32 -69.4229      33 -69.3915      34 -68.8809      35 -69.7908
      36 -67.9351      37 -68.5244      38 -68.9836      39 -68.9182      40 -68.7040
      41 -68.5820      42 -69.5706      43 -69.4526      44 -68.7895      45 -68.5815
      46 -69.5380      47 -69.8680      48 -69.5258      49 -68.7354      50 -69.5407
      51 -69.3908      52 -68.8117      53 -69.7425      54 -68.9394      55 -68.5040
      56 -67.9039      57 -67.4897      58 -68.6072      59 -67.5239      60 -69.5493
      61 -69.4234      62 -68.9410      63 -68.5400      64 -69.4557      65 -69.7925
      66 -69.5440      67 -41.5223      68 -41.8072      69 -41.5316      70 -41.0242
      71 -41.0269      72-102.6225      73-102.8637      74-102.5843      75-102.5858
      76-102.4997      77-102.6451
```

The point-charge model gives +0.878 eV for the images. Beyond 5.13 Å the 59 far atoms' potentials differ from the model's by +0.074 V, with a scatter of 0.108 V. So E_corr = 0.878 − (−2)(0.074) = +1.027 eV.

E_defect − E_perfect = −1372.5718 − (−1417.5977) = 45.026 eV.

With the second sampling of k the same atoms gave this.

```
   1 F= -.13725460E+04 E0= -.13725460E+04  d E =-.294756E-22  mag=    -1.0000
```

There the difference is −1372.5460 − (−1417.5708) = 45.025 eV. The error bar is √(0.001² + 0.217² + 0.002²), which is rounded to 0.22 eV.

Against the pure elements, with E_F = 0, E_f = 45.026 + (1.027) + (−33.663) + (−2)(−0.732) = 13.85 ± 0.22 eV. It becomes 13.85 + (−8.48) = 5.37 eV when Br-rich and 13.85 + (−3.71) = 10.15 eV when Br-poor.

##### Charge −2, another start, from the atoms of charge −1

VASP printed this energy after each step of the relaxation, in eV, and then these last iterations.

```
   1 F= -.13716331E+04 E0= -.13716275E+04  d E =-.112643E-01  mag=     0.0544
   1 F= -.13722350E+04 E0= -.13722329E+04  d E =-.137224E+04  mag=     1.0000
   2 F= -.13723213E+04 E0= -.13723200E+04  d E =-.137232E+04  mag=     1.0000
   3 F= -.13723646E+04 E0= -.13723643E+04  d E =-.137236E+04  mag=     1.0000
   4 F= -.13723895E+04 E0= -.13723895E+04  d E =-.137239E+04  mag=     1.0000
   5 F= -.13722464E+04 E0= -.13722464E+04  d E =-.137225E+04  mag=     1.0000
   6 F= -.13720776E+04 E0= -.13720765E+04  d E =-.137208E+04  mag=     1.0000
   7 F= -.13723215E+04 E0= -.13723205E+04  d E =-.137232E+04  mag=     1.0000
   8 F= -.13723917E+04 E0= -.13723908E+04  d E =-.137239E+04  mag=     1.0000
   9 F= -.13724414E+04 E0= -.13724404E+04  d E =-.137244E+04  mag=     1.0000
  10 F= -.13724584E+04 E0= -.13724578E+04  d E =-.137246E+04  mag=     1.0000
  11 F= -.13724759E+04 E0= -.13724758E+04  d E =-.137248E+04  mag=     1.0000
  12 F= -.13723874E+04 E0= -.13723874E+04  d E =-.137239E+04  mag=     1.0000
  13 F= -.13724924E+04 E0= -.13724924E+04  d E =-.137249E+04  mag=     0.9976
  14 F= -.13725024E+04 E0= -.13725024E+04  d E =-.137250E+04  mag=     1.0030
  15 F= -.13725336E+04 E0= -.13725336E+04  d E =-.137253E+04  mag=     1.0017
  16 F= -.13724826E+04 E0= -.13724820E+04  d E =-.137248E+04  mag=     1.0456
  17 F= -.13724983E+04 E0= -.13724983E+04  d E =-.137250E+04  mag=     0.9210
  18 F= -.13725016E+04 E0= -.13725016E+04  d E =-.137250E+04  mag=     0.9247
  19 F= -.13725050E+04 E0= -.13725050E+04  d E =-.137251E+04  mag=     1.0180
   1 F= -.13725063E+04 E0= -.13725063E+04  d E =-.235944E-28  mag=     1.0000
   1 F= -.13724739E+04 E0= -.13724739E+04  d E =-.544530E-05  mag=     0.9999
   1 F= -.13725063E+04 E0= -.13725063E+04  d E =-.765911E-12  mag=     1.0000
   1 F= -.13725025E+04 E0= -.13725025E+04  d E =-.720661E-15  mag=     1.0000
   1 F= -.13725027E+04 E0= -.13725027E+04  d E =-.405928E-13  mag=     1.0006
   1 F= -.13725042E+04 E0= -.13725042E+04  d E =-.137250E+04  mag=     1.0000
   2 F= -.13725054E+04 E0= -.13725054E+04  d E =-.137251E+04  mag=     1.0000
   1 F= -.13725064E+04 E0= -.13725064E+04  d E =-.177476E-21  mag=     1.0000
   1 F= -.13724821E+04 E0= -.13724821E+04  d E =-.114003E-13  mag=     1.0000
   1 F= -.13725070E+04 E0= -.13725070E+04  d E =-.692337E-28  mag=     1.0000

       N       E                     dE             d eps       ncg     rms          rms(c)
...
DAV:  10    -0.137251096109E+04    0.69913E-02   -0.21365E-02  2025   0.507E-01    0.333E-01
DAV:  11    -0.137250608785E+04    0.48732E-02   -0.17007E-02  1995   0.515E-01    0.169E-01
DAV:  12    -0.137250723819E+04   -0.11503E-02   -0.19338E-02  1770   0.267E-01    0.203E-01
DAV:  13    -0.137250718959E+04    0.48595E-04   -0.15726E-03  1575   0.119E-01    0.164E-01
DAV:  14    -0.137250702686E+04    0.16273E-03   -0.23497E-04   780   0.653E-02    0.121E-01
DAV:  15    -0.137250695047E+04    0.76390E-04   -0.24170E-04   840   0.889E-02
   1 F= -.13725070E+04 E0= -.13725070E+04  d E =-.692337E-28  mag=     1.0000

  free  energy   TOTEN  =     -1372.50695047 eV
  energy  without entropy=    -1372.50695047  energy(sigma->0) =    -1372.50695047
```

It has 1 hole more than the nominal charges would give. It started from an earlier relaxed structure of charge −1, whose atoms had ended in other places. In 30 steps F fell by 0.87 eV, E0 ended at −1372.5069 eV, and the largest force ended at 0.042 eV/Å. The cell's moment is 1.00 μB. The last 6 of those steps, a run of their own, and the second sampling of k took 7 min of wall time on 60 CPU cores.

Its atoms are Li 1 to 6, Al 7 to 12, Br 13 to 66, Er 67 to 71 and Pb 72 to 77. These are the relaxed atoms nearest to the defect, and any others that moved far or hold much spin, with the moments that VASP found in their spheres.

| Atom | From the defect (Å) | Offset x, y, z (Å) | Moved (Å) | Moment (μB) |
|---|---|---|---|---|
| Br57 | 2.48 | −1.27 −2.10 0.36 | 0.53 | 0.32 |
| Br63 | 2.65 | −1.43 −0.64 −2.14 | 0.57 | 0.38 |
| Li3 | 2.70 | 0.04 1.43 −2.29 | 0.95 | 0.00 |
| Br37 | 2.90 | 1.38 2.46 −0.65 | 0.25 | 0.00 |
| Br56 | 2.94 | 2.49 −1.37 −0.76 | 0.17 | 0.00 |
| Br59 | 2.94 | 1.20 0.22 2.68 | 0.17 | 0.00 |
| Br36 | 3.05 | −2.54 1.50 0.80 | 0.32 | 0.00 |
| Li4 | 3.70 | 3.18 1.06 −1.56 | 0.44 | 0.00 |
| Er71 | 3.85 | 3.31 −0.95 1.73 | 0.27 | 0.00 |
| Er70 | 3.85 | −3.37 −0.87 1.65 | 0.31 | 0.00 |
| Li2 | 3.97 | −3.48 1.05 −1.59 | 0.23 | 0.00 |
| Br31 | 4.56 | 2.09 0.56 −4.02 | 0.23 | 0.00 |
| Br40 | 4.63 | −2.17 3.12 −2.65 | 0.25 | 0.01 |
| Br34 | 4.81 | −2.34 −0.49 4.18 | 0.14 | 0.00 |

These pairs are much closer than any of their kind in the perfect crystal: Br–Br at 2.90 Å.

VASP's levels round the last filled one were these, in eV.

```
 spin component 1
 k-point     1 :       0.2300    0.2700   -0.2920
  band No.  band energies     occupation
    262      -0.1677      1.00000
    263      -0.0712      1.00000
    264       0.0773      1.00000
    265       0.1685      1.00000
    266       0.2740      1.00000
    267       0.7025      1.00000
    268       3.5562      0.00000
    269       3.7751      0.00000
    270       3.7867      0.00000
    271       3.8330      0.00000
    272       3.8881      0.00000
    273       3.9571      0.00000
 spin component 2
 k-point     1 :       0.2300    0.2700   -0.2920
  band No.  band energies     occupation
    261      -0.2170      1.00000
    262      -0.0703      1.00000
    263       0.0867      1.00000
    264       0.1648      1.00000
    265       0.2754      1.00000
    266       0.7068      1.00000
    267       1.0258      0.00000
    268       3.5568      0.00000
    269       3.7758      0.00000
    270       3.7874      0.00000
    271       3.8336      0.00000
    272       3.8886      0.00000
```

The mean potential at the atoms differs from the perfect cell's so that +0.081 eV is added to each, and the perfect cell's highest filled level, −0.318 eV, is taken away. The shares are from VASP's projections on the atoms.

| Spin | Band | Level (eV) | Filling | Atoms spanned | Largest shares |
|---|---|---|---|---|---|
| up | 262 | 0.23 | 1.00 | 3.8 | Br57 37%, Br63 35%, Br36 5% |
| up | 263 | 0.33 | 1.00 | 3.4 | Br59 53%, Br37 8%, Br57 6% |
| up | 264 | 0.48 | 1.00 | 3.5 | Br59 41%, Br37 33%, Br56 7% |
| up | 265 | 0.57 | 1.00 | 2.6 | Br37 60%, Br59 14%, Br36 5% |
| up | 266 | 0.67 | 1.00 | 3 | Br37 52%, Br56 19%, Br59 14% |
| up | 267 | 1.10 | 1.00 | 1.5 | Br37 80%, Br59 9% |
| up | 268 | 3.96 | 0.00 | 11.1 | Pb73 21%, Pb77 12%, Pb75 11% |
| down | 261 | 0.18 | 1.00 | 5.4 | Br36 38%, Br63 16%, Br58 7% |
| down | 262 | 0.33 | 1.00 | 3.7 | Br59 50%, Br37 11%, Br57 6% |
| down | 263 | 0.49 | 1.00 | 3.5 | Br59 42%, Br37 32%, Br56 6% |
| down | 264 | 0.56 | 1.00 | 2.5 | Br37 61%, Br59 14%, Br36 5% |
| down | 265 | 0.67 | 1.00 | 3 | Br37 52%, Br56 19%, Br59 14% |
| down | 266 | 1.11 | 1.00 | 1.5 | Br37 80%, Br59 9% |
| down | 267 | 1.43 | 0.00 | 2.3 | Br63 50%, Br57 42% |
| down | 268 | 3.96 | 0.00 | 11.1 | Pb73 22%, Pb77 12%, Pb75 12% |

VASP's potentials at the atoms were these, in eV.

```
       1 -30.6309       2 -30.3417       3 -29.8429       4 -29.8363       5 -30.5001
       6 -30.6980       7 -83.3554       8 -83.2334       9 -83.1379      10 -83.1853
      11 -83.2272      12 -83.1496      13 -68.6842      14 -69.5720      15 -69.5768
      16 -69.2037      17 -69.7696      18 -69.2698      19 -68.5983      20 -69.2067
      21 -68.5341      22 -68.7553      23 -68.9443      24 -69.6607      25 -69.4638
      26 -69.1926      27 -68.4292      28 -69.5358      29 -69.8256      30 -69.6023
      31 -68.5467      32 -69.4508      33 -69.4087      34 -69.0359      35 -69.5008
      36 -68.1063      37 -66.8726      38 -69.0729      39 -68.9224      40 -68.7191
      41 -68.8377      42 -69.5866      43 -69.3525      44 -68.9017      45 -68.6646
      46 -69.5229      47 -69.5707      48 -69.4054      49 -68.7498      50 -69.5302
      51 -69.3966      52 -68.8047      53 -69.7147      54 -68.9496      55 -68.5452
      56 -67.8969      57 -68.9561      58 -68.5699      59 -67.5354      60 -69.5561
      61 -69.3264      62 -68.9403      63 -68.8425      64 -69.5130      65 -69.6278
      66 -69.5020      67 -41.4677      68 -41.8115      69 -41.5916      70 -41.4819
      71 -41.0468      72-102.6204      73-102.8876      74-102.5573      75-102.6871
      76-102.4280      77-102.6554
```

The point-charge model gives +0.878 eV for the images. Beyond 5.13 Å the 58 far atoms' potentials differ from the model's by +0.060 V, with a scatter of 0.082 V. So E_corr = 0.878 − (−2)(0.060) = +0.997 eV.

E_defect − E_perfect = −1372.5069 − (−1417.5977) = 45.091 eV.

With the second sampling of k the same atoms gave this.

```
   1 F= -.13724818E+04 E0= -.13724818E+04  d E =-.327764E-11  mag=     1.0001
```

There the difference is −1372.4818 − (−1417.5708) = 45.089 eV. The error bar is √(0.002² + 0.165² + 0.002²), which is rounded to 0.17 eV.

Against the pure elements, with E_F = 0, E_f = 45.091 + (0.997) + (−33.663) + (−2)(−0.732) = 13.89 ± 0.17 eV. It becomes 13.89 + (−8.48) = 5.41 eV when Br-rich and 13.89 + (−3.71) = 10.18 eV when Br-poor. The first start shown for this charge has a formation energy lower by 0.035 eV, and that one counts.

##### Charge −2, another start, from the atoms of charge −3

VASP printed this energy after each step of the relaxation, in eV, and then these last iterations.

```
   1 F= -.13721297E+04 E0= -.13721273E+04  d E =-.466919E-02  mag=     1.0002
   1 F= -.13722654E+04 E0= -.13722638E+04  d E =-.315128E-02  mag=     1.0000
   1 F= -.13723395E+04 E0= -.13723376E+04  d E =-.362092E-02  mag=     1.0000
   1 F= -.13723653E+04 E0= -.13723628E+04  d E =-.496731E-02  mag=     1.0000
   1 F= -.13724148E+04 E0= -.13724129E+04  d E =-.366928E-02  mag=     1.0000
   1 F= -.13724248E+04 E0= -.13724232E+04  d E =-.320829E-02  mag=     1.0000
   1 F= -.13724319E+04 E0= -.13724305E+04  d E =-.292508E-02  mag=     1.0000
   1 F= -.13724351E+04 E0= -.13724338E+04  d E =-.253588E-02  mag=     1.0000
   1 F= -.13724378E+04 E0= -.13724367E+04  d E =-.231498E-02  mag=     1.0000

       N       E                     dE             d eps       ncg     rms          rms(c)
...
DAV:  16    -0.137243786824E+04   -0.18581E-02   -0.57509E-03   900   0.994E-02    0.252E-01
DAV:  17    -0.137243757223E+04    0.29601E-03   -0.56352E-03   870   0.691E-02    0.235E-01
DAV:  18    -0.137243758639E+04   -0.14157E-04   -0.43428E-03   810   0.757E-02    0.165E-01
DAV:  19    -0.137243775493E+04   -0.16854E-03   -0.24725E-03   855   0.637E-02    0.137E-01
DAV:  20    -0.137243779731E+04   -0.42379E-04   -0.15795E-03   780   0.476E-02    0.103E-01
DAV:  21    -0.137243783738E+04   -0.40068E-04   -0.75472E-04   780   0.469E-02
   1 F= -.13724378E+04 E0= -.13724367E+04  d E =-.231498E-02  mag=     1.0000

  free  energy   TOTEN  =     -1372.43783738 eV
  energy  without entropy=    -1372.43552240  energy(sigma->0) =    -1372.43667989
```

It has 1 hole more than the nominal charges would give. It started from an earlier relaxed structure of charge −3, whose atoms had ended in other places. In 9 steps F fell by 0.31 eV, E0 ended at −1372.4367 eV, and the largest force ended at 0.035 eV/Å. The cell's moment is 1.00 μB. The relaxation and the second sampling of k took 62 min of wall time on 60 CPU cores.

Its atoms are Li 1 to 6, Al 7 to 12, Br 13 to 66, Er 67 to 71 and Pb 72 to 77. These are the relaxed atoms nearest to the defect, and any others that moved far or hold much spin, with the moments that VASP found in their spheres.

| Atom | From the defect (Å) | Offset x, y, z (Å) | Moved (Å) | Moment (μB) |
|---|---|---|---|---|
| Br59 | 2.62 | 1.21 0.47 2.28 | 0.34 | 0.16 |
| Br37 | 2.74 | 1.37 2.31 −0.55 | 0.26 | 0.26 |
| Br57 | 2.75 | −1.22 −2.35 0.74 | 0.11 | 0.08 |
| Br63 | 2.81 | −1.40 −0.45 −2.40 | 0.31 | 0.18 |
| Li3 | 2.89 | −0.01 1.54 −2.45 | 0.75 | 0.00 |
| Br36 | 2.99 | −2.50 1.43 0.79 | 0.24 | 0.00 |
| Br56 | 3.03 | 2.53 −1.42 −0.85 | 0.27 | 0.00 |
| Er70 | 3.78 | −3.26 −0.98 1.65 | 0.33 | 0.00 |
| Li4 | 3.83 | 3.33 0.97 −1.63 | 0.31 | 0.00 |
| Er71 | 3.85 | 3.34 −0.99 1.63 | 0.28 | 0.00 |
| Li2 | 3.87 | −3.35 1.02 −1.64 | 0.23 | 0.00 |
| Br31 | 4.58 | 2.14 0.63 −4.00 | 0.15 | 0.00 |
| Br40 | 4.76 | −2.25 3.26 −2.63 | 0.09 | 0.00 |
| Br34 | 4.86 | −2.33 −0.50 4.23 | 0.11 | 0.00 |

VASP's levels round the last filled one were these, in eV.

```
 spin component 1
 k-point     1 :       0.2300    0.2700   -0.2920
  band No.  band energies     occupation
    262      -0.2701      1.00000
    263      -0.1437      1.00000
    264      -0.0956      1.00000
    265      -0.0536      1.00000
    266       0.0442      1.00000
    267       0.1183      1.00000
    268       3.5603      0.00000
    269       3.7886      0.00000
    270       3.8058      0.00000
    271       3.8228      0.00000
    272       3.8993      0.00000
    273       3.9527      0.00000
 spin component 2
 k-point     1 :       0.2300    0.2700   -0.2920
  band No.  band energies     occupation
    261      -0.2467      1.00000
    262      -0.2019      1.00000
    263      -0.0418      1.00000
    264       0.0026      1.00000
    265       0.1279      1.00000
    266       0.4420      0.96245
    267       0.4923      0.03755
    268       3.5608      0.00000
    269       3.7889      0.00000
    270       3.8063      0.00000
    271       3.8234      0.00000
    272       3.8997      0.00000
```

The mean potential at the atoms differs from the perfect cell's so that +0.082 eV is added to each, and the perfect cell's highest filled level, −0.318 eV, is taken away. The shares are from VASP's projections on the atoms.

| Spin | Band | Level (eV) | Filling | Atoms spanned | Largest shares |
|---|---|---|---|---|---|
| up | 262 | 0.13 | 1.00 | 9 | Br63 22%, Br36 19%, Br58 9% |
| up | 263 | 0.26 | 1.00 | 4.3 | Br37 37%, Br59 29%, Br63 5% |
| up | 264 | 0.30 | 1.00 | 5.7 | Br57 31%, Br63 24%, Br59 11% |
| up | 265 | 0.35 | 1.00 | 3.9 | Br56 42%, Br59 27%, Br63 5% |
| up | 266 | 0.44 | 1.00 | 4.2 | Br63 33%, Br36 28%, Br57 22% |
| up | 267 | 0.52 | 1.00 | 3.3 | Br57 45%, Br63 30%, Br36 10% |
| up | 268 | 3.96 | 0.00 | 10.4 | Pb73 22%, Pb77 16%, Pb75 9% |
| down | 261 | 0.15 | 1.00 | 8.3 | Br63 26%, Br36 14%, Br37 12% |
| down | 262 | 0.20 | 1.00 | 4.9 | Br63 42%, Br37 10%, Br36 7% |
| down | 263 | 0.36 | 1.00 | 5.7 | Br57 30%, Br63 24%, Br56 12% |
| down | 264 | 0.40 | 1.00 | 4.7 | Br56 34%, Br59 27%, Br57 12% |
| down | 265 | 0.53 | 1.00 | 4.1 | Br36 35%, Br57 26%, Br63 21% |
| down | 266 | 0.84 | 0.96 | 4.3 | Br63 37%, Br37 20%, Br57 18% |
| down | 267 | 0.89 | 0.04 | 4.1 | Br37 36%, Br63 24%, Br59 21% |
| down | 268 | 3.96 | 0.00 | 10.4 | Pb73 22%, Pb77 16%, Pb75 9% |

VASP's potentials at the atoms were these, in eV.

```
       1 -30.5469       2 -30.0683       3 -29.9608       4 -30.1975       5 -30.5799
       6 -30.6835       7 -83.3313       8 -83.2504       9 -83.1737      10 -83.1791
      11 -83.2432      12 -83.1625      13 -68.6213      14 -69.5466      15 -69.5766
      16 -69.1952      17 -69.7473      18 -69.2275      19 -68.5181      20 -69.2308
      21 -68.6750      22 -68.7521      23 -68.9772      24 -69.6677      25 -69.4553
      26 -69.1707      27 -68.5366      28 -69.5611      29 -69.7944      30 -69.5895
      31 -68.5763      32 -69.4594      33 -69.4134      34 -68.9391      35 -69.5885
      36 -67.9616      37 -68.2590      38 -69.0092      39 -68.9228      40 -68.6278
      41 -68.6191      42 -69.5736      43 -69.3469      44 -68.8033      45 -68.5911
      46 -69.5385      47 -69.5879      48 -69.4265      49 -68.7381      50 -69.5419
      51 -69.4511      52 -68.9213      53 -69.7168      54 -69.0238      55 -68.5748
      56 -68.0206      57 -67.8213      58 -68.6070      59 -68.2504      60 -69.6117
      61 -69.3179      62 -69.0520      63 -67.7731      64 -69.4804      65 -69.6812
      66 -69.5413      67 -41.5422      68 -41.8098      69 -41.5292      70 -41.1477
      71 -41.2892      72-102.6086      73-102.8861      74-102.5021      75-102.6298
      76-102.4453      77-102.7348
```

The point-charge model gives +0.878 eV for the images. Beyond 5.13 Å the 58 far atoms' potentials differ from the model's by +0.062 V, with a scatter of 0.069 V. So E_corr = 0.878 − (−2)(0.062) = +1.002 eV.

E_defect − E_perfect = −1372.4367 − (−1417.5977) = 45.161 eV.

With the second sampling of k the same atoms gave this.

```
   1 F= -.13724096E+04 E0= -.13724081E+04  d E =-.293193E-02  mag=     1.0000
```

There the difference is −1372.4081 − (−1417.5708) = 45.163 eV. The error bar is √(0.002² + 0.138² + 0.002²), which is rounded to 0.14 eV.

Against the pure elements, with E_F = 0, E_f = 45.161 + (1.002) + (−33.663) + (−2)(−0.732) = 13.96 ± 0.14 eV. It becomes 13.96 + (−8.48) = 5.48 eV when Br-rich and 13.96 + (−3.71) = 10.26 eV when Br-poor. The first start shown for this charge has a formation energy lower by 0.110 eV, and that one counts.

##### Charge −3, from the atoms of charge −2

VASP printed this energy after each step of the relaxation, in eV, and then these last iterations.

```
   1 F= -.13705160E+04 E0= -.13705160E+04  d E =-.348205E-24
   1 F= -.13712696E+04 E0= -.13712696E+04  d E =-.137127E+04
   2 F= -.13715996E+04 E0= -.13715996E+04  d E =-.137160E+04
   3 F= -.13717704E+04 E0= -.13717704E+04  d E =-.137177E+04
   4 F= -.13718183E+04 E0= -.13718183E+04  d E =-.137182E+04
   5 F= -.13718553E+04 E0= -.13718553E+04  d E =-.137186E+04
   6 F= -.13718867E+04 E0= -.13718867E+04  d E =-.137189E+04
   7 F= -.13719022E+04 E0= -.13719022E+04  d E =-.137190E+04
   8 F= -.13719117E+04 E0= -.13719117E+04  d E =-.137191E+04
   9 F= -.13719182E+04 E0= -.13719182E+04  d E =-.137192E+04
  10 F= -.13719229E+04 E0= -.13719229E+04  d E =-.137192E+04
  11 F= -.13719265E+04 E0= -.13719265E+04  d E =-.137193E+04
  12 F= -.13719291E+04 E0= -.13719291E+04  d E =-.137193E+04
  13 F= -.13719306E+04 E0= -.13719306E+04  d E =-.137193E+04
   1 F= -.13719316E+04 E0= -.13719316E+04  d E =-.117555E-18
   1 F= -.13719162E+04 E0= -.13719162E+04  d E =-.377532E-12
   1 F= -.13719321E+04 E0= -.13719321E+04  d E =-.157228E-15

       N       E                     dE             d eps       ncg     rms          rms(c)
...
DAV:   9    -0.137193629483E+04    0.74984E-02   -0.23943E-02   968   0.495E-01    0.717E-01
DAV:  10    -0.137193638574E+04   -0.90914E-04   -0.43840E-03   856   0.144E-01    0.610E-01
DAV:  11    -0.137193550321E+04    0.88253E-03   -0.20125E-04   352   0.828E-02    0.559E-01
DAV:  12    -0.137193116638E+04    0.43368E-02   -0.14898E-02   920   0.308E-01    0.416E-01
DAV:  13    -0.137193199030E+04   -0.82392E-03   -0.11111E-02   864   0.219E-01    0.246E-01
DAV:  14    -0.137193210149E+04   -0.11119E-03   -0.22787E-04   344   0.939E-02
   1 F= -.13719321E+04 E0= -.13719321E+04  d E =-.157228E-15

  free  energy   TOTEN  =     -1371.93210149 eV
  energy  without entropy=    -1371.93210149  energy(sigma->0) =    -1371.93210149
```

At this charge every ion could keep its nominal one. It started from an earlier relaxed structure of charge −2, whose atoms had ended in other places. In 17 steps F fell by 1.42 eV, E0 ended at −1371.9321 eV, and the largest force ended at 0.029 eV/Å. Its electrons are even in number, and this run had no unpaired spins. The relaxation and the second sampling of k took 41 min of wall time on 16 CPU cores.

Its atoms are Li 1 to 6, Al 7 to 12, Br 13 to 66, Er 67 to 71 and Pb 72 to 77. These are the relaxed atoms nearest to the defect, and any others that moved far.

| Atom | From the defect (Å) | Offset x, y, z (Å) | Moved (Å) |
|---|---|---|---|
| Li3 | 2.79 | −0.02 1.56 −2.31 | 0.86 |
| Br57 | 2.86 | −1.24 −2.45 0.80 | 0.10 |
| Br36 | 2.89 | −2.42 1.37 0.78 | 0.16 |
| Br56 | 2.91 | 2.45 −1.35 −0.79 | 0.17 |
| Br37 | 2.94 | 1.42 2.49 −0.68 | 0.29 |
| Br59 | 2.99 | 1.22 0.24 2.72 | 0.21 |
| Br63 | 3.22 | −1.48 −0.23 −2.85 | 0.52 |
| Li4 | 3.73 | 3.21 1.07 −1.58 | 0.40 |
| Er70 | 3.76 | −3.23 −1.02 1.63 | 0.34 |
| Li2 | 3.78 | −3.26 0.97 −1.65 | 0.31 |
| Er71 | 3.82 | 3.28 −0.97 1.70 | 0.30 |
| Br31 | 4.69 | 2.31 0.57 −4.04 | 0.11 |
| Br40 | 4.84 | −2.37 3.39 −2.51 | 0.19 |
| Br34 | 4.88 | −2.37 −0.49 4.24 | 0.10 |

VASP's levels round the last filled one were these, in eV.

```
 k-point     1 :       0.2300    0.2700   -0.2920
  band No.  band energies     occupation
    262       0.1349      2.00000
    263       0.1582      2.00000
    264       0.2509      2.00000
    265       0.2752      2.00000
    266       0.5081      2.00000
    267       0.7039      2.00000
    268       3.4872      0.00000
    269       3.7010      0.00000
    270       3.7197      0.00000
    271       3.7823      0.00000
    272       3.8486      0.00000
    273       3.8917      0.00000
```

The mean potential at the atoms differs from the perfect cell's so that +0.062 eV is added to each, and the perfect cell's highest filled level, −0.318 eV, is taken away. The shares are from VASP's projections on the atoms.

| Band | Level (eV) | Filling | Atoms spanned | Largest shares |
|---|---|---|---|---|
| 262 | 0.51 | 1.00 | 5.3 | Br37 34%, Br59 20%, Br63 12% |
| 263 | 0.54 | 1.00 | 5.8 | Br57 29%, Br63 18%, Br59 18% |
| 264 | 0.63 | 1.00 | 6.7 | Br63 25%, Br37 21%, Br36 12% |
| 265 | 0.65 | 1.00 | 5.3 | Br37 37%, Br63 18%, Br59 8% |
| 266 | 0.89 | 1.00 | 1.7 | Br63 76%, Br57 6%, Br40 4% |
| 267 | 1.08 | 1.00 | 1.6 | Br37 79%, Br59 6%, Br63 3% |
| 268 | 3.87 | 0.00 | 9.4 | Pb73 26%, Pb77 12%, Pb75 9% |

VASP's potentials at the atoms were these, in eV.

```
       1 -30.5287       2 -29.9155       3 -29.3866       4 -29.8487       5 -30.6047
       6 -30.7892       7 -83.4088       8 -83.3745       9 -83.1383      10 -83.2817
      11 -83.2838      12 -83.2149      13 -68.5808      14 -69.6325      15 -69.7152
      16 -69.3233      17 -69.7937      18 -69.2995      19 -68.5358      20 -69.2910
      21 -68.6442      22 -68.8814      23 -69.0574      24 -69.7921      25 -69.5319
      26 -69.2918      27 -68.5480      28 -69.6633      29 -69.8673      30 -69.6778
      31 -68.4572      32 -69.4996      33 -69.4836      34 -68.9897      35 -69.5004
      36 -67.9502      37 -66.8700      38 -68.9857      39 -68.9793      40 -68.5556
      41 -68.6742      42 -69.6713      43 -69.3728      44 -68.8259      45 -68.6585
      46 -69.6383      47 -69.5256      48 -69.4513      49 -68.8515      50 -69.6618
      51 -69.5229      52 -68.9134      53 -69.7678      54 -69.0061      55 -68.6347
      56 -67.9425      57 -67.5537      58 -68.5325      59 -67.5981      60 -69.6582
      61 -69.2701      62 -69.0414      63 -67.0058      64 -69.5472      65 -69.7005
      66 -69.6091      67 -41.5790      68 -41.9016      69 -41.5799      70 -41.0913
      71 -41.1178      72-102.7231      73-103.0097      74-102.4920      75-102.6869
      76-102.3739      77-102.7658
```

The point-charge model gives +1.976 eV for the images. Beyond 5.13 Å the 58 far atoms' potentials differ from the model's by +0.043 V, with a scatter of 0.082 V. So E_corr = 1.976 − (−3)(0.043) = +2.104 eV.

E_defect − E_perfect = −1371.9321 − (−1417.5977) = 45.666 eV.

With the second sampling of k the same atoms gave this.

```
   1 F= -.13719014E+04 E0= -.13719014E+04  d E =-.525599E-37
```

There the difference is −1371.9014 − (−1417.5708) = 45.669 eV. The error bar is √(0.004² + 0.247² + 0.003²), which is rounded to 0.25 eV.

Against the pure elements, with E_F = 0, E_f = 45.666 + (2.104) + (−33.663) + (−3)(−0.732) = 16.30 ± 0.25 eV. It becomes 16.30 + (−8.48) = 7.82 eV when Br-rich and 16.30 + (−3.71) = 12.59 eV when Br-poor.

Another start ended at nearly the same energy, in 38 min of wall time on 16 CPU cores.

```
1 F= -.13719308E+04 E0= -.13719308E+04  d E =-.831470E-23
```

##### Its transition levels

Its lowest states cross where E_F = (11.69 − (10.39))/1 = 1.30 eV, from 0 to −1, E_F = (13.85 − (11.69))/1 = 2.16 eV, from −1 to −2 and E_F = (16.30 − (13.85))/1 = 2.45 eV, from −2 to −3.

#### The Er interstitial, from void 4

##### Charge +3

VASP printed this energy after each step of the relaxation, in eV, and then these last iterations.

```
   1 F= -.14592415E+04 E0= -.14592415E+04  d E =-.241837E-32
   1 F= -.14596805E+04 E0= -.14596805E+04  d E =-.145968E+04
   2 F= -.14598316E+04 E0= -.14598316E+04  d E =-.145983E+04
   3 F= -.14598737E+04 E0= -.14598737E+04  d E =-.145987E+04
   4 F= -.14598969E+04 E0= -.14598969E+04  d E =-.145990E+04
   5 F= -.14599095E+04 E0= -.14599095E+04  d E =-.145991E+04
   6 F= -.14599161E+04 E0= -.14599161E+04  d E =-.145992E+04
   7 F= -.14599212E+04 E0= -.14599212E+04  d E =-.145992E+04
   8 F= -.14599236E+04 E0= -.14599236E+04  d E =-.145992E+04
   9 F= -.14599254E+04 E0= -.14599254E+04  d E =-.145993E+04
  10 F= -.14599266E+04 E0= -.14599266E+04  d E =-.145993E+04
  11 F= -.14599265E+04 E0= -.14599265E+04  d E =-.145993E+04
  12 F= -.14599287E+04 E0= -.14599287E+04  d E =-.145993E+04
  13 F= -.14599303E+04 E0= -.14599303E+04  d E =-.145993E+04
  14 F= -.14599328E+04 E0= -.14599328E+04  d E =-.145993E+04
  15 F= -.14599417E+04 E0= -.14599417E+04  d E =-.145994E+04
  16 F= -.14599404E+04 E0= -.14599404E+04  d E =-.145994E+04
  17 F= -.14599506E+04 E0= -.14599506E+04  d E =-.145995E+04
  18 F= -.14599773E+04 E0= -.14599773E+04  d E =-.145998E+04
  19 F= -.14600032E+04 E0= -.14600032E+04  d E =-.146000E+04
  20 F= -.14600262E+04 E0= -.14600262E+04  d E =-.146003E+04
  21 F= -.14600479E+04 E0= -.14600479E+04  d E =-.146005E+04
  22 F= -.14600732E+04 E0= -.14600732E+04  d E =-.146007E+04
  23 F= -.14601017E+04 E0= -.14601017E+04  d E =-.146010E+04
  24 F= -.14601164E+04 E0= -.14601164E+04  d E =-.146012E+04
  25 F= -.14601252E+04 E0= -.14601252E+04  d E =-.146013E+04
  26 F= -.14601306E+04 E0= -.14601306E+04  d E =-.146013E+04
  27 F= -.14601333E+04 E0= -.14601333E+04  d E =-.146013E+04
   1 F= -.14601351E+04 E0= -.14601351E+04  d E =-.129537E-30
   1 F= -.14599992E+04 E0= -.14599992E+04  d E =-.141599E-19
   1 F= -.14601316E+04 E0= -.14601316E+04  d E =-.198137E-35

       N       E                     dE             d eps       ncg     rms          rms(c)
...
DAV:  13    -0.146013342267E+04   -0.14725E-02   -0.90496E-02   968   0.547E-01    0.727E-01
DAV:  14    -0.146013326689E+04    0.15578E-03   -0.67638E-03   952   0.219E-01    0.638E-01
DAV:  15    -0.146013241767E+04    0.84922E-03   -0.25416E-03   776   0.130E-01    0.523E-01
DAV:  16    -0.146013131616E+04    0.11015E-02   -0.44757E-03   912   0.167E-01    0.293E-01
DAV:  17    -0.146013147794E+04   -0.16178E-03   -0.13926E-03   576   0.129E-01    0.220E-01
DAV:  18    -0.146013155961E+04   -0.81668E-04   -0.22069E-04   336   0.118E-01
   1 F= -.14601316E+04 E0= -.14601316E+04  d E =-.198137E-35

  free  energy   TOTEN  =     -1460.13155961 eV
  energy  without entropy=    -1460.13155961  energy(sigma->0) =    -1460.13155961
```

At this charge every ion could keep its nominal one. It started from PET-MAD's structure, slightly shaken. In 31 steps F fell by 0.89 eV, E0 ended at −1460.1316 eV, and the largest force ended at 0.036 eV/Å. Its electrons are even in number, and this run had no unpaired spins. The relaxation and the second sampling of k took 56 min of wall time on 16 CPU cores.

Its atoms are Li 1 to 6, Al 7 to 12, Br 13 to 66, Er 67 to 73 and Pb 74 to 79. These are the relaxed atoms nearest to the defect, and any others that moved far.

| Atom | From the defect (Å) | Offset x, y, z (Å) | Moved (Å) |
|---|---|---|---|
| Er73 (the defect's) | 0.00 | 0.00 0.00 0.00 |  |
| Br22 | 2.67 | 1.17 −0.01 −2.40 | 0.27 |
| Br55 | 2.73 | −2.44 −1.04 −0.65 | 0.24 |
| Br18 | 2.76 | 1.22 −2.22 1.10 | 0.15 |
| Br62 | 2.83 | −0.90 0.58 2.62 | 0.29 |
| Br56 | 2.84 | −1.04 2.59 −0.52 | 0.15 |
| Br21 | 2.91 | 2.22 1.57 1.04 | 0.17 |
| Er72 | 3.84 | 0.03 3.17 2.17 | 0.47 |
| Br53 | 4.58 | −2.34 1.04 −3.80 | 0.07 |
| Br23 | 4.76 | −2.32 −3.27 2.56 | 0.05 |
| Br19 | 4.91 | 4.72 −1.17 −0.66 | 0.05 |
| Br28 | 4.94 | 2.40 −0.60 4.27 | 0.20 |
| Br45 | 4.97 | 2.43 −3.63 −2.37 | 0.17 |
| Er67 | 4.98 | −3.51 −3.52 0.08 | 0.01 |
| Li6 | 5.69 | 0.29 −4.87 −2.93 | 2.76 |
| Pb79 | 6.00 | 0.30 0.89 5.93 | 0.44 |

VASP's levels round the last filled one were these, in eV.

```
 k-point     1 :       0.2300    0.2700   -0.2920
  band No.  band energies     occupation
    268      -0.4259      2.00000
    269      -0.4068      2.00000
    270      -0.3803      2.00000
    271      -0.3301      2.00000
    272      -0.2903      2.00000
    273      -0.2323      2.00000
    274       3.4990      0.00000
    275       3.5966      0.00000
    276       3.7597      0.00000
    277       3.8686      0.00000
    278       3.9704      0.00000
    279       4.0736      0.00000
```

The mean potential at the atoms differs from the perfect cell's so that −0.076 eV is added to each, and the perfect cell's highest filled level, −0.318 eV, is taken away. The shares are from VASP's projections on the atoms.

| Band | Level (eV) | Filling | Atoms spanned | Largest shares |
|---|---|---|---|---|
| 273 | 0.01 | 1.00 | 14.7 | Br31 18%, Pb78 11%, Br58 10% |
| 274 | 3.74 | 0.00 | 5 | Er73 39%, Pb74 16%, Er72 9% |
| 275 | 3.84 | 0.00 | 4.8 | Er73 37%, Pb79 24%, Er72 11% |

VASP's potentials at the atoms were these, in eV.

```
       1 -30.2719       2 -30.2799       3 -30.2111       4 -30.1826       5 -30.5577
       6 -30.6678       7 -82.7895       8 -82.7022       9 -82.7598      10 -82.5362
      11 -82.8532      12 -82.6146      13 -68.2794      14 -68.9956      15 -68.9555
      16 -68.6406      17 -69.3105      18 -69.6524      19 -68.3462      20 -69.1644
      21 -69.6684      22 -69.0109      23 -68.8743      24 -69.0788      25 -68.8930
      26 -68.7476      27 -68.5530      28 -69.0580      29 -69.3875      30 -69.0440
      31 -68.1802      32 -68.9218      33 -68.8494      34 -68.5241      35 -69.1984
      36 -68.9181      37 -68.3152      38 -68.8216      39 -68.6760      40 -68.3730
      41 -68.5829      42 -68.9467      43 -69.0019      44 -68.5683      45 -68.4344
      46 -68.9117      47 -69.2542      48 -68.9181      49 -68.3944      50 -69.3449
      51 -69.0770      52 -68.8602      53 -69.3517      54 -69.2043      55 -69.4521
      56 -69.6789      57 -68.6030      58 -68.2481      59 -68.8661      60 -69.1548
      61 -68.8382      62 -69.2453      63 -68.3051      64 -68.9031      65 -69.3873
      66 -69.3417      67 -41.9003      68 -41.5606      69 -41.4301      70 -41.3365
      71 -41.4339      72 -41.8000      73 -42.3887      74-102.4704      75-102.2593
      76-102.1262      77-102.1681      78-102.0481      79-102.6383
```

The point-charge model gives +1.976 eV for the images. Beyond 5.13 Å the 60 far atoms' potentials differ from the model's by +0.024 V, with a scatter of 0.134 V. So E_corr = 1.976 − (+3)(0.024) = +1.905 eV.

E_defect − E_perfect = −1460.1316 − (−1417.5977) = −42.534 eV.

With the second sampling of k the same atoms gave this.

```
   1 F= -.14600958E+04 E0= -.14600958E+04  d E =-.713235E-30
```

There the difference is −1460.0958 − (−1417.5708) = −42.525 eV. The error bar is √(0.009² + 0.403² + 0.006²), which is rounded to 0.40 eV.

Against the pure elements, with E_F = 0, E_f = −42.534 + (1.905) − (−33.663) + (+3)(−0.732) = −9.16 ± 0.40 eV. It becomes −9.16 − (−8.48) = −0.68 eV when Br-rich and −9.16 − (−3.71) = −5.45 eV when Br-poor.

##### Charge +3, another start, from void 3

VASP printed this energy after each step of the relaxation, in eV, and then these last iterations.

```
   1 F= -.14586351E+04 E0= -.14586351E+04  d E =-.913460E-31
   1 F= -.14595675E+04 E0= -.14595675E+04  d E =-.145957E+04
   2 F= -.14598239E+04 E0= -.14598239E+04  d E =-.145982E+04
   3 F= -.14599327E+04 E0= -.14599327E+04  d E =-.145993E+04
   4 F= -.14599888E+04 E0= -.14599888E+04  d E =-.145999E+04
   5 F= -.14600223E+04 E0= -.14600223E+04  d E =-.146002E+04
   6 F= -.14600357E+04 E0= -.14600357E+04  d E =-.146004E+04
   7 F= -.14600445E+04 E0= -.14600445E+04  d E =-.146004E+04
   8 F= -.14600495E+04 E0= -.14600495E+04  d E =-.146005E+04
   9 F= -.14600519E+04 E0= -.14600519E+04  d E =-.146005E+04
  10 F= -.14600534E+04 E0= -.14600534E+04  d E =-.146005E+04
   1 F= -.14600537E+04 E0= -.14600537E+04  d E =-.197546E-37
   1 F= -.14599239E+04 E0= -.14599239E+04  d E =-.422375E-11
   1 F= -.14600525E+04 E0= -.14600525E+04  d E =-.123204E-37

       N       E                     dE             d eps       ncg     rms          rms(c)
...
DAV:  11    -0.146006079565E+04    0.59780E-02   -0.48673E-03   936   0.222E-01    0.947E-01
DAV:  12    -0.146005163510E+04    0.91605E-02   -0.25462E-02  1088   0.427E-01    0.561E-01
DAV:  13    -0.146005261796E+04   -0.98286E-03   -0.29191E-02   904   0.328E-01    0.262E-01
DAV:  14    -0.146005250197E+04    0.11599E-03   -0.29136E-03   832   0.155E-01    0.188E-01
DAV:  15    -0.146005254441E+04   -0.42437E-04   -0.38851E-03   872   0.146E-01    0.133E-01
DAV:  16    -0.146005251960E+04    0.24806E-04   -0.71092E-04   504   0.985E-02
   1 F= -.14600525E+04 E0= -.14600525E+04  d E =-.123204E-37

  free  energy   TOTEN  =     -1460.05251960 eV
  energy  without entropy=    -1460.05251960  energy(sigma->0) =    -1460.05251960
```

At this charge every ion could keep its nominal one. It started from PET-OMat's structure, slightly shaken. In 14 steps F fell by 1.42 eV, E0 ended at −1460.0525 eV, and the largest force ended at 0.039 eV/Å. Its electrons are even in number, and this run had no unpaired spins. The relaxation and the second sampling of k took 36 min of wall time on 16 CPU cores.

Its atoms are Li 1 to 6, Al 7 to 12, Br 13 to 66, Er 67 to 73 and Pb 74 to 79. These are the relaxed atoms nearest to the defect, and any others that moved far.

| Atom | From the defect (Å) | Offset x, y, z (Å) | Moved (Å) |
|---|---|---|---|
| Er73 (the defect's) | 0.00 | 0.00 0.00 0.00 |  |
| Br63 | 2.69 | 2.24 1.30 0.74 | 0.08 |
| Br58 | 2.69 | 0.77 −2.55 0.39 | 0.26 |
| Br13 | 2.70 | −1.22 2.27 −0.81 | 0.19 |
| Br38 | 2.79 | −1.37 0.11 2.43 | 0.08 |
| Br61 | 2.91 | 1.21 −0.24 −2.64 | 0.25 |
| Br35 | 2.94 | −2.52 −1.28 −0.81 | 0.16 |
| Li2 | 4.03 | −0.21 3.60 1.82 | 1.01 |
| Pb78 | 4.17 | −0.44 −3.36 −2.43 | 0.70 |
| Al11 | 4.40 | 3.13 −1.66 −2.62 | 0.22 |
| Br57 | 4.52 | 2.07 −0.79 3.94 | 0.11 |
| Br53 | 4.58 | 4.28 −1.50 −0.63 | 0.19 |
| Al9 | 4.90 | −3.70 −1.38 −2.90 | 0.22 |
| Li3 | 4.99 | 3.45 3.61 0.05 | 0.14 |
| Li4 | 5.28 | −0.27 −5.05 1.53 | 0.32 |
| Pb76 | 5.29 | −0.11 4.83 −2.14 | 0.37 |
| Li1 | 5.45 | −3.89 3.80 0.25 | 0.42 |
| Li5 | 5.51 | 3.61 −4.16 0.10 | 0.38 |
| Br32 | 7.11 | −1.00 −5.16 −4.79 | 0.30 |

VASP's levels round the last filled one were these, in eV.

```
 k-point     1 :       0.2300    0.2700   -0.2920
  band No.  band energies     occupation
    268      -0.4110      2.00000
    269      -0.3606      2.00000
    270      -0.3384      2.00000
    271      -0.2884      2.00000
    272      -0.2367      2.00000
    273      -0.2190      2.00000
    274       3.4579      0.00000
    275       3.5587      0.00000
    276       3.7185      0.00000
    277       3.8873      0.00000
    278       4.0122      0.00000
    279       4.0996      0.00000
```

The mean potential at the atoms differs from the perfect cell's so that −0.074 eV is added to each, and the perfect cell's highest filled level, −0.318 eV, is taken away. The shares are from VASP's projections on the atoms.

| Band | Level (eV) | Filling | Atoms spanned | Largest shares |
|---|---|---|---|---|
| 273 | 0.03 | 1.00 | 19 | Br22 13%, Br49 8%, Br21 8% |
| 274 | 3.70 | 0.00 | 4.6 | Pb78 38%, Er73 23%, Pb76 7% |
| 275 | 3.80 | 0.00 | 2.6 | Er73 60%, Pb78 12%, Br35 4% |
| 276 | 3.96 | 0.00 | 3.4 | Er73 48%, Pb76 23%, Br43 4% |

VASP's potentials at the atoms were these, in eV.

```
       1 -30.2047       2 -30.6177       3 -30.7180       4 -30.5025       5 -30.0955
       6 -30.1553       7 -82.7846       8 -82.4823       9 -83.2785      10 -82.5821
      11 -83.2070      12 -82.6846      13 -69.1734      14 -69.0261      15 -68.8108
      16 -68.4395      17 -69.3989      18 -68.8389      19 -68.4929      20 -68.6604
      21 -68.4530      22 -68.2234      23 -68.3950      24 -68.8940      25 -68.8727
      26 -68.5409      27 -68.2220      28 -68.8738      29 -69.3142      30 -69.1042
      31 -68.6829      32 -69.4162      33 -68.9433      34 -68.7296      35 -70.0818
      36 -69.0955      37 -68.4972      38 -69.7047      39 -68.5411      40 -68.5871
      41 -68.6283      42 -69.0530      43 -69.4507      44 -68.7646      45 -68.3151
      46 -68.9003      47 -69.6883      48 -69.3874      49 -68.2453      50 -68.8888
      51 -68.8741      52 -68.5128      53 -69.4216      54 -68.7286      55 -68.1498
      56 -68.9191      57 -68.7539      58 -69.1191      59 -68.7508      60 -69.0362
      61 -70.0362      62 -68.5473      63 -69.5123      64 -68.9827      65 -69.6900
      66 -69.1328      67 -41.1746      68 -41.2541      69 -41.4348      70 -41.5571
      71 -41.5937      72 -41.3256      73 -42.4208      74-102.0696      75-102.1051
      76-102.5986      77-102.3177      78-102.7070      79-102.1519
```

The point-charge model gives +1.976 eV for the images. Beyond 5.13 Å the 59 far atoms' potentials differ from the model's by −0.009 V, with a scatter of 0.133 V. So E_corr = 1.976 − (+3)(−0.009) = +2.004 eV.

E_defect − E_perfect = −1460.0525 − (−1417.5977) = −42.455 eV.

With the second sampling of k the same atoms gave this.

```
   1 F= -.14600348E+04 E0= -.14600348E+04  d E =-.516874E-21
```

There the difference is −1460.0348 − (−1417.5708) = −42.464 eV. The error bar is √(0.009² + 0.400² + 0.003²), which is rounded to 0.40 eV.

Against the pure elements, with E_F = 0, E_f = −42.455 + (2.004) − (−33.663) + (+3)(−0.732) = −8.98 ± 0.40 eV. It becomes −8.98 − (−8.48) = −0.50 eV when Br-rich and −8.98 − (−3.71) = −5.28 eV when Br-poor. The first start shown for this charge has a formation energy lower by 0.177 eV, and that one counts.

##### Charge +3, another start, from the atoms of charge +2

VASP printed this energy after each step of the relaxation, in eV, and then these last iterations.

```
   1 F= -.14592265E+04 E0= -.14592265E+04  d E =-.177140E-38
   1 F= -.14598032E+04 E0= -.14598032E+04  d E =-.145980E+04
   2 F= -.14598824E+04 E0= -.14598824E+04  d E =-.145988E+04
   3 F= -.14598996E+04 E0= -.14598996E+04  d E =-.145990E+04
   4 F= -.14599078E+04 E0= -.14599078E+04  d E =-.145991E+04
   5 F= -.14599128E+04 E0= -.14599128E+04  d E =-.145991E+04
   6 F= -.14599155E+04 E0= -.14599155E+04  d E =-.145992E+04
   7 F= -.14599174E+04 E0= -.14599174E+04  d E =-.145992E+04
   8 F= -.14599185E+04 E0= -.14599185E+04  d E =-.145992E+04
   9 F= -.14599191E+04 E0= -.14599191E+04  d E =-.145992E+04
  10 F= -.14599198E+04 E0= -.14599198E+04  d E =-.145992E+04
   1 F= -.14599199E+04 E0= -.14599199E+04  d E =-.562459E-30

       N       E                     dE             d eps       ncg     rms          rms(c)
...
DAV:   3    -0.145992563476E+04    0.65727E-01   -0.19527E-01  1008   0.153E+00    0.874E-01
DAV:   4    -0.145991925283E+04    0.63819E-02   -0.13037E-01   952   0.831E-01    0.455E-01
DAV:   5    -0.145992115572E+04   -0.19029E-02   -0.36997E-02  1008   0.501E-01    0.399E-01
DAV:   6    -0.145992054430E+04    0.61142E-03   -0.48060E-03   872   0.214E-01    0.181E-01
DAV:   7    -0.145992004218E+04    0.50213E-03   -0.19043E-03   664   0.155E-01    0.793E-02
DAV:   8    -0.145991994615E+04    0.96024E-04   -0.72293E-04   464   0.143E-01
   1 F= -.14599199E+04 E0= -.14599199E+04  d E =-.562459E-30

  free  energy   TOTEN  =     -1459.91994615 eV
  energy  without entropy=    -1459.91994615  energy(sigma->0) =    -1459.91994615
```

At this charge every ion could keep its nominal one. It started from an earlier relaxed structure of charge +2, whose atoms had ended in other places. In 12 steps F fell by 0.69 eV, E0 ended at −1459.9199 eV, and the largest force ended at 0.033 eV/Å. Its electrons are even in number, and this run had no unpaired spins. The relaxation and the second sampling of k took 30 min of wall time on 16 CPU cores.

Its atoms are Li 1 to 6, Al 7 to 12, Br 13 to 66, Er 67 to 73 and Pb 74 to 79. These are the relaxed atoms nearest to the defect, and any others that moved far.

| Atom | From the defect (Å) | Offset x, y, z (Å) | Moved (Å) |
|---|---|---|---|
| Er73 (the defect's) | 0.00 | 0.00 0.00 0.00 |  |
| Br22 | 2.68 | 1.05 −0.36 −2.44 | 0.29 |
| Br55 | 2.74 | −2.39 −1.11 −0.73 | 0.17 |
| Br18 | 2.77 | 1.19 −2.31 0.97 | 0.07 |
| Br56 | 2.80 | −1.02 2.54 −0.58 | 0.14 |
| Br62 | 2.81 | −0.91 0.55 2.60 | 0.27 |
| Br21 | 2.87 | 2.22 1.52 0.99 | 0.17 |
| Er72 | 3.81 | 0.02 3.16 2.12 | 0.48 |
| Li6 | 3.95 | 0.14 −3.24 −2.25 | 0.96 |
| Br53 | 4.65 | −2.33 0.98 −3.91 | 0.05 |
| Br23 | 4.77 | −2.32 −3.32 2.51 | 0.04 |
| Br28 | 4.86 | 2.42 −0.65 4.16 | 0.15 |
| Br19 | 4.91 | 4.69 −1.27 −0.72 | 0.04 |
| Br27 | 4.94 | 2.38 3.63 −2.35 | 0.06 |
| Li5 | 5.22 | −3.61 −1.63 −3.40 | 0.40 |
| Li1 | 5.29 | 3.89 −1.76 −3.13 | 0.38 |
| Pb79 | 5.90 | 0.30 0.82 5.83 | 0.39 |

VASP's levels round the last filled one were these, in eV.

```
 k-point     1 :       0.2300    0.2700   -0.2920
  band No.  band energies     occupation
    268      -0.3722      2.00000
    269      -0.3564      2.00000
    270      -0.3274      2.00000
    271      -0.2151      2.00000
    272      -0.1717      2.00000
    273      -0.1419      2.00000
    274       3.3959      0.00000
    275       3.4780      0.00000
    276       3.7257      0.00000
    277       3.7560      0.00000
    278       3.8964      0.00000
    279       4.0474      0.00000
```

The mean potential at the atoms differs from the perfect cell's so that −0.081 eV is added to each, and the perfect cell's highest filled level, −0.318 eV, is taken away. The shares are from VASP's projections on the atoms.

| Band | Level (eV) | Filling | Atoms spanned | Largest shares |
|---|---|---|---|---|
| 273 | 0.09 | 1.00 | 9.9 | Br13 21%, Br40 16%, Pb76 13% |
| 274 | 3.63 | 0.00 | 4.7 | Er73 41%, Pb74 12%, Er72 10% |
| 275 | 3.71 | 0.00 | 4.5 | Er73 42%, Pb79 16%, Er72 12% |
| 276 | 3.96 | 0.00 | 5.9 | Pb79 26%, Er73 24%, Pb74 18% |
| 277 | 3.99 | 0.00 | 2.6 | Er73 61%, Er72 8%, Er67 6% |

VASP's potentials at the atoms were these, in eV.

```
       1 -30.1797       2 -30.1135       3 -30.1037       4 -30.1625       5 -30.5464
       6 -30.5572       7 -82.7428       8 -82.7551       9 -82.6099      10 -82.5066
      11 -82.8649      12 -82.6220      13 -68.1269      14 -68.8986      15 -68.9763
      16 -68.6539      17 -69.1968      18 -69.7502      19 -68.3046      20 -69.2708
      21 -69.7759      22 -69.1725      23 -68.9092      24 -69.0988      25 -68.9631
      26 -68.7401      27 -68.5973      28 -69.0999      29 -69.3550      30 -68.9838
      31 -68.1298      32 -68.9361      33 -68.8317      34 -68.4987      35 -69.1367
      36 -68.8941      37 -68.3010      38 -68.8499      39 -68.6746      40 -68.1050
      41 -68.5864      42 -68.9206      43 -68.7545      44 -68.5421      45 -68.5009
      46 -68.9095      47 -69.1066      48 -68.8918      49 -68.5284      50 -69.4327
      51 -69.1081      52 -68.9077      53 -69.3511      54 -69.2580      55 -69.5587
      56 -69.7782      57 -68.6017      58 -68.2504      59 -68.9088      60 -69.1769
      61 -68.8239      62 -69.3696      63 -68.2512      64 -68.8944      65 -69.3848
      66 -69.4287      67 -41.9765      68 -41.6053      69 -41.4366      70 -41.3295
      71 -41.4193      72 -41.8823      73 -42.4471      74-102.5849      75-102.2953
      76-101.9178      77-102.1559      78-101.9858      79-102.6957
```

The point-charge model gives +1.976 eV for the images. Beyond 5.13 Å the 63 far atoms' potentials differ from the model's by 0.000 V, with a scatter of 0.137 V. So E_corr = 1.976 − (+3)(0.000) = +1.977 eV.

E_defect − E_perfect = −1459.9199 − (−1417.5977) = −42.322 eV.

With the second sampling of k the same atoms gave this.

```
   1 F= -.14598840E+04 E0= -.14598840E+04  d E =-.453794E-13
```

There the difference is −1459.8840 − (−1417.5708) = −42.313 eV. The error bar is √(0.009² + 0.412² + 0.002²), which is rounded to 0.41 eV.

Against the pure elements, with E_F = 0, E_f = −42.322 + (1.977) − (−33.663) + (+3)(−0.732) = −8.88 ± 0.41 eV. It becomes −8.88 − (−8.48) = −0.39 eV when Br-rich and −8.88 − (−3.71) = −5.17 eV when Br-poor. The first start shown for this charge has a formation energy lower by 0.283 eV, and that one counts.

##### Charge +2, from the atoms of charge +3

VASP printed this energy after each step of the relaxation, in eV, and then these last iterations.

```
   1 F= -.14565351E+04 E0= -.14565351E+04  d E =-.578892E-06  mag=     1.0000
   1 F= -.14566675E+04 E0= -.14566675E+04  d E =-.145667E+04  mag=     1.0000
   2 F= -.14567329E+04 E0= -.14567329E+04  d E =-.145673E+04  mag=     1.0000
   3 F= -.14567843E+04 E0= -.14567843E+04  d E =-.145678E+04  mag=     1.0000
   4 F= -.14564553E+04 E0= -.14564553E+04  d E =-.145646E+04  mag=     1.0000
   5 F= -.14568338E+04 E0= -.14568338E+04  d E =-.145683E+04  mag=     1.0000
   6 F= -.14567959E+04 E0= -.14567959E+04  d E =-.145680E+04  mag=     1.0000
   7 F= -.14568855E+04 E0= -.14568855E+04  d E =-.145689E+04  mag=     1.0000
   8 F= -.14568970E+04 E0= -.14568970E+04  d E =-.145690E+04  mag=     1.0000
   9 F= -.14569044E+04 E0= -.14569044E+04  d E =-.145690E+04  mag=     1.0000
  10 F= -.14569091E+04 E0= -.14569091E+04  d E =-.145691E+04  mag=     1.0000
   1 F= -.14569108E+04 E0= -.14569108E+04  d E =-.931973E-28  mag=     1.0000
   1 F= -.14568488E+04 E0= -.14568488E+04  d E =-.792082E-15  mag=     1.0020
   1 F= -.14569114E+04 E0= -.14569114E+04  d E =-.218697E-27  mag=     1.0000

       N       E                     dE             d eps       ncg     rms          rms(c)
...
DAV:  11    -0.145690902081E+04    0.12764E-01   -0.10001E-01  2220   0.103E+00    0.627E-01
DAV:  12    -0.145691581458E+04   -0.67938E-02   -0.92371E-02  2010   0.624E-01    0.770E-01
DAV:  13    -0.145691364586E+04    0.21687E-02   -0.75677E-03  1980   0.248E-01    0.569E-01
DAV:  14    -0.145691219858E+04    0.14473E-02   -0.41122E-03  1890   0.141E-01    0.351E-01
DAV:  15    -0.145691138924E+04    0.80934E-03   -0.45651E-03  2070   0.159E-01    0.153E-01
DAV:  16    -0.145691138790E+04    0.13413E-05   -0.71000E-04  1110   0.933E-02
   1 F= -.14569114E+04 E0= -.14569114E+04  d E =-.218697E-27  mag=     1.0000

  free  energy   TOTEN  =     -1456.91138790 eV
  energy  without entropy=    -1456.91138790  energy(sigma->0) =    -1456.91138790
```

It has 1 electron more than the nominal charges would give. It started from an earlier relaxed structure of charge +3, whose atoms had ended in other places. In 14 steps F fell by 0.38 eV, E0 ended at −1456.9114 eV, and the largest force ended at 0.037 eV/Å. The cell's moment is 1.00 μB. The relaxation and the second sampling of k took 14 min of wall time on 60 CPU cores.

Its atoms are Li 1 to 6, Al 7 to 12, Br 13 to 66, Er 67 to 73 and Pb 74 to 79. These are the relaxed atoms nearest to the defect, and any others that moved far or hold much spin, with the moments that VASP found in their spheres.

| Atom | From the defect (Å) | Offset x, y, z (Å) | Moved (Å) | Moment (μB) |
|---|---|---|---|---|
| Er73 (the defect's) | 0.00 | 0.00 0.00 0.00 |  | 0.40 |
| Br22 | 2.77 | 1.17 −0.14 −2.51 | 0.27 | 0.00 |
| Br55 | 2.80 | −2.43 −1.17 −0.75 | 0.23 | 0.00 |
| Br18 | 2.84 | 1.22 −2.36 0.99 | 0.16 | 0.00 |
| Br56 | 2.85 | −1.18 2.46 −0.81 | 0.14 | 0.01 |
| Br62 | 2.85 | −0.96 0.31 2.67 | 0.10 | 0.01 |
| Br21 | 2.88 | 2.36 1.40 0.88 | 0.08 | 0.01 |
| Er72 | 3.36 | 0.00 2.82 1.83 | 0.18 | 0.32 |
| Br53 | 4.71 | −2.38 0.92 −3.96 | 0.06 | 0.00 |
| Br23 | 4.80 | −2.32 −3.39 2.47 | 0.04 | 0.00 |
| Br28 | 4.86 | 2.48 −0.75 4.12 | 0.12 | 0.00 |
| Br19 | 4.94 | 4.70 −1.31 −0.77 | 0.05 | 0.00 |
| Br27 | 4.96 | 2.40 3.59 −2.44 | 0.08 | 0.00 |
| Br57 | 4.98 | −4.68 1.51 0.79 | 0.10 | 0.00 |
| Li6 | 5.78 | 0.25 −4.94 −2.98 | 2.68 | 0.00 |

These pairs are much closer than any of their kind in the perfect crystal: Er–Er at 3.36 Å.

VASP's levels round the last filled one were these, in eV.

```
 spin component 1
 k-point     1 :       0.2300    0.2700   -0.2920
  band No.  band energies     occupation
    269      -0.4308      1.00000
    270      -0.4174      1.00000
    271      -0.3714      1.00000
    272      -0.3231      1.00000
    273      -0.2680      1.00000
    274       2.8511      1.00000
    275       3.6527      0.00000
    276       3.8882      0.00000
    277       3.9866      0.00000
    278       4.0762      0.00000
    279       4.1349      0.00000
    280       4.1973      0.00000
 spin component 2
 k-point     1 :       0.2300    0.2700   -0.2920
  band No.  band energies     occupation
    268      -0.4652      1.00000
    269      -0.4291      1.00000
    270      -0.4161      1.00000
    271      -0.3704      1.00000
    272      -0.3222      1.00000
    273      -0.2674      1.00000
    274       3.6775      0.00000
    275       3.8702      0.00000
    276       3.9940      0.00000
    277       4.0179      0.00000
    278       4.1446      0.00000
    279       4.1884      0.00000
```

The mean potential at the atoms differs from the perfect cell's so that −0.081 eV is added to each, and the perfect cell's highest filled level, −0.318 eV, is taken away. The shares are from VASP's projections on the atoms.

| Spin | Band | Level (eV) | Filling | Atoms spanned | Largest shares |
|---|---|---|---|---|---|
| up | 274 | 3.09 | 1.00 | 3 | Er73 45%, Er72 35%, Br62 3% |
| up | 275 | 3.89 | 0.00 | 6 | Pb79 30%, Er73 21%, Pb74 17% |
| down | 273 | −0.03 | 1.00 | 14.4 | Br31 17%, Br58 12%, Pb78 11% |
| down | 274 | 3.91 | 0.00 | 6.6 | Pb79 28%, Pb74 19%, Er73 18% |

VASP's potentials at the atoms were these, in eV.

```
       1 -30.3604       2 -30.3409       3 -30.2467       4 -30.2591       5 -30.5705
       6 -30.6440       7 -82.8651       8 -82.7117       9 -82.8498      10 -82.6329
      11 -82.8737      12 -82.6373      13 -68.3617      14 -69.0855      15 -69.0140
      16 -68.7116      17 -69.3950      18 -69.4818      19 -68.4006      20 -69.1114
      21 -69.4215      22 -68.8001      23 -68.8195      24 -69.1164      25 -68.9626
      26 -68.8010      27 -68.4915      28 -69.0593      29 -69.4398      30 -69.1445
      31 -68.2449      32 -68.9776      33 -68.9316      34 -68.5964      35 -69.2941
      36 -68.9087      37 -68.3094      38 -68.8742      39 -68.7345      40 -68.4612
      41 -68.6399      42 -69.0540      43 -69.0899      44 -68.6266      45 -68.5186
      46 -68.9926      47 -69.3610      48 -69.0253      49 -68.4455      50 -69.2259
      51 -69.0018      52 -68.6050      53 -69.3973      54 -68.9809      55 -69.1285
      56 -69.5186      57 -68.5992      58 -68.2875      59 -68.6055      60 -69.1495
      61 -68.9110      62 -69.0807      63 -68.2966      64 -68.9605      65 -69.3905
      66 -69.2542      67 -41.7179      68 -41.5971      69 -41.4775      70 -41.3902
      71 -41.3785      72 -41.0049      73 -41.3748      74-102.4363      75-102.3359
      76-102.2160      77-102.2498      78-102.1012      79-102.5179
```

The point-charge model gives +0.878 eV for the images. Beyond 5.13 Å the 63 far atoms' potentials differ from the model's by −0.011 V, with a scatter of 0.111 V. So E_corr = 0.878 − (+2)(−0.011) = +0.900 eV.

E_defect − E_perfect = −1456.9114 − (−1417.5977) = −39.314 eV.

With the second sampling of k the same atoms gave this.

```
   1 F= -.14568734E+04 E0= -.14568734E+04  d E =-.425107E-28  mag=     1.0000
```

There the difference is −1456.8734 − (−1417.5708) = −39.303 eV. The error bar is √(0.011² + 0.222² + 0.002²), which is rounded to 0.22 eV.

Against the pure elements, with E_F = 0, E_f = −39.314 + (0.900) − (−33.663) + (+2)(−0.732) = −6.21 ± 0.22 eV. It becomes −6.21 − (−8.48) = 2.27 eV when Br-rich and −6.21 − (−3.71) = −2.51 eV when Br-poor.

Another start, from the atoms of charge +1, ended at nearly the same energy, in 11 min of wall time on 60 CPU cores.

```
1 F= -.14569208E+04 E0= -.14569208E+04  d E =-.236189E-17  mag=     1.0000
```

##### Charge +2, another start

VASP printed this energy after each step of the relaxation, in eV, and then these last iterations.

```
   1 F= -.14558755E+04 E0= -.14558755E+04  d E =-.628454E-35  mag=     1.0000
   1 F= -.14566239E+04 E0= -.14566239E+04  d E =-.145662E+04  mag=     1.0000
   2 F= -.14566843E+04 E0= -.14566843E+04  d E =-.145668E+04  mag=     1.0000
   3 F= -.14567590E+04 E0= -.14567590E+04  d E =-.145676E+04  mag=     1.0000
   4 F= -.14567882E+04 E0= -.14567882E+04  d E =-.145679E+04  mag=     1.0000
   5 F= -.14568030E+04 E0= -.14568030E+04  d E =-.145680E+04  mag=     1.0000
   6 F= -.14568120E+04 E0= -.14568120E+04  d E =-.145681E+04  mag=     1.0000
   7 F= -.14568196E+04 E0= -.14568196E+04  d E =-.145682E+04  mag=     1.0000
   8 F= -.14568244E+04 E0= -.14568244E+04  d E =-.145682E+04  mag=     1.0000
   9 F= -.14568266E+04 E0= -.14568266E+04  d E =-.145683E+04  mag=     1.0000
  10 F= -.14568284E+04 E0= -.14568284E+04  d E =-.145683E+04  mag=     1.0000
   1 F= -.14568294E+04 E0= -.14568294E+04  d E =-.329527E-30  mag=     1.0000
   1 F= -.14567050E+04 E0= -.14567050E+04  d E =-.456450E-23  mag=     1.0000
   1 F= -.14568296E+04 E0= -.14568296E+04  d E =-.663049E-31  mag=     1.0000

       N       E                     dE             d eps       ncg     rms          rms(c)
...
DAV:  17    -0.145682960062E+04    0.22065E-02   -0.34666E-02  1992   0.435E-01    0.353E-01
DAV:  18    -0.145683071027E+04   -0.11097E-02   -0.10430E-02  1856   0.229E-01    0.284E-01
DAV:  19    -0.145683023740E+04    0.47287E-03   -0.29500E-04   688   0.112E-01    0.244E-01
DAV:  20    -0.145682973120E+04    0.50620E-03   -0.70426E-04   896   0.115E-01    0.188E-01
DAV:  21    -0.145682954957E+04    0.18163E-03   -0.57923E-03  1560   0.175E-01    0.127E-01
DAV:  22    -0.145682958812E+04   -0.38543E-04   -0.66017E-04   888   0.125E-01
   1 F= -.14568296E+04 E0= -.14568296E+04  d E =-.663049E-31  mag=     1.0000

  free  energy   TOTEN  =     -1456.82958812 eV
  energy  without entropy=    -1456.82958812  energy(sigma->0) =    -1456.82958812
```

It has 1 electron more than the nominal charges would give. It started from PET-MAD's structure, with the bonds round one or two ions bent to hold the extra charge, slightly shaken. In 14 steps F fell by 0.95 eV, E0 ended at −1456.8296 eV, and the largest force ended at 0.019 eV/Å. The cell's moment is 1.00 μB. The relaxation and the second sampling of k took 51 min of wall time on 16 CPU cores.

Its atoms are Li 1 to 6, Al 7 to 12, Br 13 to 66, Er 67 to 73 and Pb 74 to 79. These are the relaxed atoms nearest to the defect, and any others that moved far or hold much spin, with the moments that VASP found in their spheres.

| Atom | From the defect (Å) | Offset x, y, z (Å) | Moved (Å) | Moment (μB) |
|---|---|---|---|---|
| Er73 (the defect's) | 0.00 | 0.00 0.00 0.00 |  | 0.41 |
| Br22 | 2.80 | 1.05 −0.40 −2.56 | 0.25 | 0.00 |
| Br62 | 2.81 | −0.98 0.28 2.62 | 0.11 | 0.01 |
| Br56 | 2.81 | −1.14 2.43 −0.86 | 0.10 | 0.01 |
| Br55 | 2.82 | −2.37 −1.25 −0.84 | 0.13 | 0.00 |
| Br18 | 2.84 | 1.21 −2.42 0.86 | 0.09 | 0.00 |
| Br21 | 2.85 | 2.37 1.35 0.82 | 0.10 | 0.01 |
| Er72 | 3.33 | 0.02 2.80 1.80 | 0.17 | 0.31 |
| Li6 | 3.75 | 0.10 −3.04 −2.19 | 0.59 | 0.00 |
| Br53 | 4.78 | −2.39 0.89 −4.05 | 0.06 | 0.00 |
| Br23 | 4.80 | −2.32 −3.44 2.42 | 0.01 | 0.00 |
| Br28 | 4.81 | 2.48 −0.79 4.05 | 0.11 | 0.00 |
| Br57 | 4.93 | −4.65 1.44 0.76 | 0.05 | 0.00 |
| Br27 | 4.93 | 2.38 3.53 −2.48 | 0.05 | 0.00 |

These pairs are much closer than any of their kind in the perfect crystal: Er–Er at 3.33 Å.

VASP's levels round the last filled one were these, in eV.

```
 spin component 1
 k-point     1 :       0.2300    0.2700   -0.2920
  band No.  band energies     occupation
    269      -0.3988      1.00000
    270      -0.3639      1.00000
    271      -0.2618      1.00000
    272      -0.2142      1.00000
    273      -0.2037      1.00000
    274       2.7124      1.00000
    275       3.5436      0.00000
    276       3.8179      0.00000
    277       3.9502      0.00000
    278       4.0152      0.00000
    279       4.0842      0.00000
    280       4.2093      0.00000
 spin component 2
 k-point     1 :       0.2300    0.2700   -0.2920
  band No.  band energies     occupation
    268      -0.4123      1.00000
    269      -0.3978      1.00000
    270      -0.3631      1.00000
    271      -0.2613      1.00000
    272      -0.2139      1.00000
    273      -0.2030      1.00000
    274       3.5688      0.00000
    275       3.8175      0.00000
    276       3.8604      0.00000
    277       3.9807      0.00000
    278       4.1182      0.00000
    279       4.1414      0.00000
```

The mean potential at the atoms differs from the perfect cell's so that −0.085 eV is added to each, and the perfect cell's highest filled level, −0.318 eV, is taken away. The shares are from VASP's projections on the atoms.

| Spin | Band | Level (eV) | Filling | Atoms spanned | Largest shares |
|---|---|---|---|---|---|
| up | 274 | 2.95 | 1.00 | 2.9 | Er73 46%, Er72 35%, Br62 3% |
| up | 275 | 3.78 | 0.00 | 5.8 | Pb79 27%, Er73 23%, Pb74 20% |
| down | 273 | 0.03 | 1.00 | 7.8 | Br40 26%, Br63 19%, Br13 10% |
| down | 274 | 3.80 | 0.00 | 6.1 | Pb79 27%, Pb74 21%, Er73 20% |

VASP's potentials at the atoms were these, in eV.

```
       1 -30.2856       2 -30.1655       3 -30.1458       4 -30.2482       5 -30.5572
       6 -30.5370       7 -82.8222       8 -82.7804       9 -82.7032      10 -82.5997
      11 -82.8985      12 -82.6556      13 -68.2145      14 -68.9837      15 -69.0364
      16 -68.7141      17 -69.2663      18 -69.6335      19 -68.3662      20 -69.1574
      21 -69.5535      22 -68.9872      23 -68.8650      24 -69.1525      25 -69.0046
      26 -68.7946      27 -68.5247      28 -69.1206      29 -69.4196      30 -69.0751
      31 -68.1979      32 -68.9991      33 -68.9133      34 -68.5887      35 -69.2024
      36 -68.9060      37 -68.2980      38 -68.8958      39 -68.7037      40 -68.1910
      41 -68.6336      42 -69.0137      43 -68.8420      44 -68.6049      45 -68.5030
      46 -68.9791      47 -69.2099      48 -68.9801      49 -68.5397      50 -69.3378
      51 -69.0277      52 -68.6954      53 -69.4020      54 -69.0390      55 -69.3025
      56 -69.5971      57 -68.6129      58 -68.2936      59 -68.6537      60 -69.1733
      61 -68.8948      62 -69.2096      63 -68.2338      64 -68.9585      65 -69.4033
      66 -69.3766      67 -41.7759      68 -41.6137      69 -41.4738      70 -41.3884
      71 -41.3617      72 -41.0993      73 -41.4181      74-102.5541      75-102.3668
      76-102.0222      77-102.2347      78-102.0565      79-102.6015
```

The point-charge model gives +0.878 eV for the images. Beyond 5.13 Å the 63 far atoms' potentials differ from the model's by −0.034 V, with a scatter of 0.104 V. So E_corr = 0.878 − (+2)(−0.034) = +0.946 eV.

E_defect − E_perfect = −1456.8296 − (−1417.5977) = −39.232 eV.

With the second sampling of k the same atoms gave this.

```
   1 F= -.14567954E+04 E0= -.14567954E+04  d E =-.854946E-16  mag=     1.0000
```

There the difference is −1456.7954 − (−1417.5708) = −39.225 eV. The error bar is √(0.007² + 0.208² + 0.001²), which is rounded to 0.21 eV.

Against the pure elements, with E_F = 0, E_f = −39.232 + (0.946) − (−33.663) + (+2)(−0.732) = −6.09 ± 0.21 eV. It becomes −6.09 − (−8.48) = 2.40 eV when Br-rich and −6.09 − (−3.71) = −2.38 eV when Br-poor. The first start shown for this charge has a formation energy lower by 0.127 eV, and that one counts.

##### Charge +1, from the atoms of charge +2

VASP printed this energy after each step of the relaxation, in eV, and then these last iterations.

```
   1 F= -.14529803E+04 E0= -.14529801E+04  d E =-.253452E-03
   1 F= -.14530978E+04 E0= -.14530978E+04  d E =-.145310E+04
   2 F= -.14531477E+04 E0= -.14531477E+04  d E =-.145315E+04
   3 F= -.14531789E+04 E0= -.14531789E+04  d E =-.145318E+04
   4 F= -.14532342E+04 E0= -.14532342E+04  d E =-.145323E+04
   5 F= -.14533445E+04 E0= -.14533445E+04  d E =-.145334E+04
   6 F= -.14531853E+04 E0= -.14531853E+04  d E =-.145319E+04
   7 F= -.14534778E+04 E0= -.14534778E+04  d E =-.145348E+04
   8 F= -.14536111E+04 E0= -.14536111E+04  d E =-.145361E+04
   9 F= -.14536776E+04 E0= -.14536776E+04  d E =-.145368E+04
  10 F= -.14537112E+04 E0= -.14537112E+04  d E =-.145371E+04
  11 F= -.14537310E+04 E0= -.14537310E+04  d E =-.145373E+04
  12 F= -.14537386E+04 E0= -.14537386E+04  d E =-.145374E+04
  13 F= -.14537447E+04 E0= -.14537447E+04  d E =-.145374E+04
  14 F= -.14537473E+04 E0= -.14537473E+04  d E =-.145375E+04
  15 F= -.14537487E+04 E0= -.14537487E+04  d E =-.145375E+04
   1 F= -.14537498E+04 E0= -.14537498E+04  d E =-.206923E-12
   1 F= -.14535977E+04 E0= -.14535977E+04  d E =-.276282E-13
   1 F= -.14537502E+04 E0= -.14537502E+04  d E =-.546377E-14

       N       E                     dE             d eps       ncg     rms          rms(c)
...
DAV:  14    -0.145375506470E+04    0.10446E-02   -0.87653E-03   944   0.253E-01    0.746E-01
DAV:  15    -0.145375053348E+04    0.45312E-02   -0.48244E-03   928   0.227E-01    0.564E-01
DAV:  16    -0.145375012636E+04    0.40712E-03   -0.29535E-02   976   0.332E-01    0.212E-01
DAV:  17    -0.145374996421E+04    0.16216E-03   -0.61133E-03   856   0.269E-01    0.192E-01
DAV:  18    -0.145375024893E+04   -0.28472E-03   -0.35582E-03   776   0.127E-01    0.178E-01
DAV:  19    -0.145375019963E+04    0.49300E-04   -0.21238E-04   336   0.106E-01
   1 F= -.14537502E+04 E0= -.14537502E+04  d E =-.546377E-14

  free  energy   TOTEN  =     -1453.75019963 eV
  energy  without entropy=    -1453.75019963  energy(sigma->0) =    -1453.75019963
```

It has 2 electrons more than the nominal charges would give. It started from an earlier relaxed structure of charge +2, whose atoms had ended in other places. In 19 steps F fell by 0.77 eV, E0 ended at −1453.7502 eV, and the largest force ended at 0.036 eV/Å. Its electrons are even in number, and this run had no unpaired spins. The relaxation and the second sampling of k took 35 min of wall time on 16 CPU cores.

Its atoms are Li 1 to 6, Al 7 to 12, Br 13 to 66, Er 67 to 73 and Pb 74 to 79. These are the relaxed atoms nearest to the defect, and any others that moved far.

| Atom | From the defect (Å) | Offset x, y, z (Å) | Moved (Å) |
|---|---|---|---|
| Er73 (the defect's) | 0.00 | 0.00 0.00 0.00 |  |
| Br62 | 2.64 | −1.13 0.23 2.38 | 0.68 |
| Br22 | 2.73 | 1.09 −0.48 −2.45 | 0.28 |
| Br56 | 2.76 | −0.98 2.54 −0.46 | 0.14 |
| Br55 | 2.79 | −2.32 −1.35 −0.76 | 0.21 |
| Br18 | 2.85 | 1.19 −2.39 0.98 | 0.12 |
| Br21 | 2.87 | 2.23 1.37 1.17 | 0.24 |
| Li6 | 3.80 | 0.11 −3.19 −2.06 | 0.87 |
| Er72 | 3.83 | 0.09 2.80 2.62 | 0.62 |
| Br53 | 4.40 | −2.31 0.87 −3.64 | 0.12 |
| Br27 | 4.78 | 2.40 3.48 −2.23 | 0.13 |
| Br23 | 4.86 | −2.30 −3.38 2.63 | 0.08 |
| Br28 | 4.92 | 2.45 −0.76 4.20 | 0.18 |
| Br19 | 4.93 | 4.70 −1.36 −0.60 | 0.11 |
| Li5 | 5.11 | −3.55 −1.73 −3.24 | 0.40 |
| Li1 | 5.17 | 3.80 −1.81 −3.00 | 0.30 |
| Pb74 | 5.44 | −0.26 −0.69 −5.39 | 0.51 |
| Pb79 | 5.62 | 0.55 1.30 5.44 | 0.61 |
| Br64 | 5.95 | −4.21 −0.19 4.19 | 0.51 |
| Br52 | 6.23 | 1.56 3.90 4.59 | 0.73 |
| Br51 | 6.36 | −1.19 −1.54 6.05 | 0.44 |
| Al12 | 6.88 | −3.01 −0.18 6.19 | 0.39 |
| Br60 | 7.31 | −2.44 2.03 6.58 | 0.36 |
| Br66 | 7.58 | −1.94 1.61 −7.14 | 0.46 |

These pairs are much closer than any of their kind in the perfect crystal: Er–Pb at 3.22 Å.

VASP's levels round the last filled one were these, in eV.

```
 k-point     1 :       0.2300    0.2700   -0.2920
  band No.  band energies     occupation
    269      -0.4238      2.00000
    270      -0.3673      2.00000
    271      -0.3236      2.00000
    272      -0.2858      2.00000
    273      -0.0636      2.00000
    274       2.9756      2.00000
    275       3.6309      0.00000
    276       3.7370      0.00000
    277       3.9156      0.00000
    278       3.9942      0.00000
    279       4.0734      0.00000
    280       4.1475      0.00000
```

The mean potential at the atoms differs from the perfect cell's so that −0.098 eV is added to each, and the perfect cell's highest filled level, −0.318 eV, is taken away. The shares are from VASP's projections on the atoms.

| Band | Level (eV) | Filling | Atoms spanned | Largest shares |
|---|---|---|---|---|
| 273 | 0.16 | 1.00 | 6 | Br52 33%, Br64 14%, Pb79 12% |
| 274 | 3.20 | 1.00 | 3.5 | Pb79 39%, Er72 35%, Er73 6% |
| 275 | 3.85 | 0.00 | 4.7 | Pb74 41%, Er73 19%, Br66 5% |
| 276 | 3.96 | 0.00 | 3.4 | Er73 52%, Er67 12%, Er72 6% |

An extra carrier sits on Pb79, 5.6 Å away, so this state is a polaron at a distance from the defect, and a nearer ion might bind it more strongly.

VASP's potentials at the atoms were these, in eV.

```
       1 -30.4559       2 -30.3956       3 -30.3023       4 -30.3222       5 -30.5677
       6 -30.7012       7 -82.8824       8 -82.5990       9 -82.8022      10 -82.6071
      11 -82.7318      12 -82.3560      13 -68.3741      14 -69.0553      15 -68.8402
      16 -68.6600      17 -69.3898      18 -69.7761      19 -68.5150      20 -69.2282
      21 -69.7491      22 -69.0847      23 -68.9212      24 -69.1059      25 -69.0213
      26 -68.8322      27 -68.6225      28 -68.8612      29 -69.4566      30 -69.1250
      31 -68.2573      32 -68.9111      33 -68.9180      34 -68.6399      35 -69.3295
      36 -69.0526      37 -68.4565      38 -69.0696      39 -68.8433      40 -68.3364
      41 -68.7789      42 -68.9872      43 -68.9582      44 -68.6919      45 -68.6707
      46 -68.9411      47 -69.3327      48 -69.0708      49 -68.5270      50 -69.0047
      51 -68.4870      52 -68.2252      53 -69.2288      54 -68.8804      55 -69.4786
      56 -69.6069      57 -68.7474      58 -68.3473      59 -68.8001      60 -68.6351
      61 -68.9065      62 -68.8351      63 -68.4056      64 -68.8381      65 -69.3413
      66 -68.8903      67 -41.8903      68 -41.6656      69 -41.6210      70 -41.5155
      71 -41.5690      72 -41.0733      73 -42.0446      74-102.5934      75-102.3541
      76-102.1991      77-102.2936      78-102.1484      79-100.4802
```

Pb79, 5.6 Å away, lies 2.0 V from the far atoms' median. So the alignment leaves out Al8, Br51, Br52, Br60, Br66 and Pb79.

The point-charge model gives +0.220 eV for the images. Beyond 5.13 Å the 56 remaining far atoms' potentials differ from the model's by −0.056 V, with a scatter of 0.147 V. So E_corr = 0.220 − (+1)(−0.056) = +0.275 eV.

E_defect − E_perfect = −1453.7502 − (−1417.5977) = −36.152 eV.

With the second sampling of k the same atoms gave this.

```
   1 F= -.14537135E+04 E0= -.14537135E+04  d E =-.528068E-32
```

There the difference is −1453.7135 − (−1417.5708) = −36.143 eV. The error bar is √(0.010² + 0.147² + 0.004²), which is rounded to 0.15 eV.

Against the pure elements, with E_F = 0, E_f = −36.152 + (0.275) − (−33.663) + (+1)(−0.732) = −2.95 ± 0.15 eV. It becomes −2.95 − (−8.48) = 5.54 eV when Br-rich and −2.95 − (−3.71) = 0.76 eV when Br-poor.

Another start ended at nearly the same energy, in 39 min of wall time on 16 CPU cores.

```
1 F= -.14537486E+04 E0= -.14537486E+04  d E =-.494150E-16
```

##### Its transition levels

Its lowest states cross where E_F = (−6.21 − (−9.16))/1 = 2.95 eV, from +3 to +2 and E_F = (−2.95 − (−6.21))/1 = 3.27 eV, from +2 to +1.

#### The Er-on-Li antisite, on site Li2

##### Charge +2

VASP printed this energy after each step of the relaxation, in eV, and then these last iterations.

```
   1 F= -.14537153E+04 E0= -.14537153E+04  d E =-.313965E-22
   1 F= -.14545396E+04 E0= -.14545396E+04  d E =-.145454E+04
   2 F= -.14546517E+04 E0= -.14546517E+04  d E =-.145465E+04
   3 F= -.14546839E+04 E0= -.14546839E+04  d E =-.145468E+04
   4 F= -.14546982E+04 E0= -.14546982E+04  d E =-.145470E+04
   5 F= -.14547101E+04 E0= -.14547101E+04  d E =-.145471E+04
   6 F= -.14547182E+04 E0= -.14547182E+04  d E =-.145472E+04
   7 F= -.14547228E+04 E0= -.14547228E+04  d E =-.145472E+04
   8 F= -.14547251E+04 E0= -.14547251E+04  d E =-.145473E+04
   1 F= -.14547262E+04 E0= -.14547262E+04  d E =-.131628E-25
   1 F= -.14547181E+04 E0= -.14547181E+04  d E =-.208040E-20
   1 F= -.14547292E+04 E0= -.14547292E+04  d E =-.102484E-33

       N       E                     dE             d eps       ncg     rms          rms(c)
...
DAV:   6    -0.145473897440E+04    0.40824E-02   -0.49865E-02   976   0.616E-01    0.862E-01
DAV:   7    -0.145473173048E+04    0.72439E-02   -0.24797E-02   944   0.487E-01    0.774E-01
DAV:   8    -0.145473082309E+04    0.90739E-03   -0.64167E-02   872   0.521E-01    0.516E-01
DAV:   9    -0.145472890819E+04    0.19149E-02   -0.10231E-02   944   0.365E-01    0.397E-01
DAV:  10    -0.145472917028E+04   -0.26209E-03   -0.76500E-04   512   0.101E-01    0.382E-01
DAV:  11    -0.145472922054E+04   -0.50265E-04   -0.13683E-04   336   0.101E-01
   1 F= -.14547292E+04 E0= -.14547292E+04  d E =-.102484E-33

  free  energy   TOTEN  =     -1454.72922054 eV
  energy  without entropy=    -1454.72922054  energy(sigma->0) =    -1454.72922054
```

At this charge every ion could keep its nominal one. It started from the perfect crystal's positions, slightly shaken. In 12 steps F fell by 1.01 eV, E0 ended at −1454.7292 eV, and the largest force ended at 0.030 eV/Å. Its electrons are even in number, and this run had no unpaired spins. The relaxation and the second sampling of k took 37 min of wall time on 16 CPU cores.

Its atoms are Li 1 to 5, Al 6 to 11, Br 12 to 65, Er 66 to 72 and Pb 73 to 78. These are the relaxed atoms nearest to the defect, and any others that moved far.

| Atom | From the defect (Å) | Offset x, y, z (Å) | Moved (Å) |
|---|---|---|---|
| Er70 (the defect's) | 0.00 | 0.00 0.00 0.00 | 0.03 |
| Br48 | 2.70 | −1.18 −0.47 −2.38 | 0.12 |
| Br21 | 2.70 | 1.12 2.28 −0.93 | 0.10 |
| Br44 | 2.77 | 2.31 −1.37 −0.68 | 0.02 |
| Br54 | 2.78 | −2.29 1.22 0.98 | 0.04 |
| Br17 | 2.86 | 1.16 0.19 2.61 | 0.05 |
| Br19 | 2.89 | −1.18 −2.44 1.00 | 0.11 |
| Li5 | 4.10 | −3.72 0.97 −1.42 | 0.30 |
| Li1 | 4.11 | 3.77 0.85 −1.40 | 0.26 |
| Pb73 | 4.22 | −0.10 2.02 −3.71 | 0.37 |
| Er66 | 4.23 | −3.65 −1.14 1.81 | 0.13 |
| Er68 | 4.23 | 3.63 −1.16 1.85 | 0.17 |
| Er67 | 4.34 | −0.02 −2.28 3.69 | 0.11 |
| Br52 | 4.67 | −2.37 3.39 −2.16 | 0.04 |

VASP's levels round the last filled one were these, in eV.

```
 k-point     1 :       0.2300    0.2700   -0.2920
  band No.  band energies     occupation
    268      -0.4530      2.00000
    269      -0.4149      2.00000
    270      -0.3994      2.00000
    271      -0.3118      2.00000
    272      -0.2555      2.00000
    273      -0.2369      2.00000
    274       3.7907      0.00000
    275       3.8281      0.00000
    276       3.8383      0.00000
    277       3.9429      0.00000
    278       3.9870      0.00000
    279       4.1152      0.00000
```

The mean potential at the atoms differs from the perfect cell's so that −0.043 eV is added to each, and the perfect cell's highest filled level, −0.318 eV, is taken away. The shares are from VASP's projections on the atoms.

| Band | Level (eV) | Filling | Atoms spanned | Largest shares |
|---|---|---|---|---|
| 273 | 0.04 | 1.00 | 8.8 | Br62 22%, Br39 16%, Br57 14% |
| 274 | 4.07 | 0.00 | 6.2 | Er70 30%, Pb73 24%, Er67 8% |

VASP's potentials at the atoms were these, in eV.

```
       1 -30.5909       2 -30.2570       3 -30.1522       4 -30.2531       5 -30.6018
       6 -83.0107       7 -82.7828       8 -82.7608       9 -82.6424      10 -82.9225
      11 -82.6145      12 -68.2727      13 -69.0013      14 -69.0643      15 -68.8700
      16 -69.4448      17 -69.6536      18 -68.4816      19 -69.6644      20 -68.8442
      21 -69.1396      22 -68.8346      23 -69.2268      24 -69.4026      25 -68.8750
      26 -68.5263      27 -69.0983      28 -69.5435      29 -69.2086      30 -68.2513
      31 -69.0157      32 -68.9503      33 -68.5955      34 -69.2161      35 -68.8171
      36 -68.2293      37 -68.9442      38 -68.8337      39 -68.2767      40 -68.8228
      41 -69.0373      42 -68.9248      43 -68.6331      44 -69.2274      45 -69.0597
      46 -69.2670      47 -68.9836      48 -69.1877      49 -69.3222      50 -69.0350
      51 -68.7015      52 -69.4412      53 -69.0075      54 -69.2391      55 -68.8298
      56 -68.5615      57 -68.2767      58 -68.5965      59 -69.0967      60 -68.8944
      61 -68.7626      62 -68.2067      63 -68.9481      64 -69.4834      65 -69.4090
      66 -41.7016      67 -41.7017      68 -41.6704      69 -41.4307      70 -42.0586
      71 -41.2690      72 -41.4802      73-102.7848      74-102.4555      75-102.1208
      76-102.2492      77-102.0907      78-102.3454
```

The point-charge model gives +0.878 eV for the images. Beyond 5.13 Å the 60 far atoms' potentials differ from the model's by −0.020 V, with a scatter of 0.086 V. So E_corr = 0.878 − (+2)(−0.020) = +0.918 eV.

E_defect − E_perfect = −1454.7292 − (−1417.5977) = −37.132 eV.

With the second sampling of k the same atoms gave this.

```
   1 F= -.14547045E+04 E0= -.14547045E+04  d E =-.509971E-15
```

There the difference is −1454.7045 − (−1417.5708) = −37.134 eV. The error bar is √(0.002² + 0.172² + 0.002²), which is rounded to 0.17 eV.

Against the pure elements, with E_F = 0, E_f = −37.132 + (0.918) + (−2.320) − (−33.663) + (+2)(−0.732) = −6.33 ± 0.17 eV. It becomes −6.33 + (−3.51) − (−8.48) = −1.36 eV when Br-rich and −6.33 + (−1.92) − (−3.71) = −4.55 eV when Br-poor.

##### Charge +1

VASP printed this energy after each step of the relaxation, in eV, and then these last iterations.

```
   1 F= -.14503415E+04 E0= -.14503415E+04  d E =-.874416E-19  mag=     1.0000
   1 F= -.14508554E+04 E0= -.14508554E+04  d E =-.145086E+04  mag=     1.0000
   2 F= -.14509617E+04 E0= -.14509617E+04  d E =-.145096E+04  mag=     1.0000
   3 F= -.14510255E+04 E0= -.14510255E+04  d E =-.145103E+04  mag=     1.0000
   4 F= -.14510564E+04 E0= -.14510564E+04  d E =-.145106E+04  mag=     1.0000
   5 F= -.14510772E+04 E0= -.14510772E+04  d E =-.145108E+04  mag=     1.0000
   6 F= -.14510992E+04 E0= -.14510992E+04  d E =-.145110E+04  mag=     1.0000
   7 F= -.14511105E+04 E0= -.14511105E+04  d E =-.145111E+04  mag=     1.0000
   8 F= -.14511232E+04 E0= -.14511232E+04  d E =-.145112E+04  mag=     1.0000
   9 F= -.14511259E+04 E0= -.14511259E+04  d E =-.145113E+04  mag=     1.0000
  10 F= -.14511297E+04 E0= -.14511297E+04  d E =-.145113E+04  mag=     1.0000
   1 F= -.14511308E+04 E0= -.14511308E+04  d E =-.719265E-13  mag=     1.0000
   1 F= -.14511234E+04 E0= -.14511234E+04  d E =-.888643E-23  mag=     1.0000
   1 F= -.14511312E+04 E0= -.14511312E+04  d E =-.271883E-13  mag=     1.0000
   1 F= -.14511150E+04 E0= -.14511150E+04  d E =-.220681E-31  mag=     1.0000
   1 F= -.14511339E+04 E0= -.14511339E+04  d E =-.281870E-11  mag=     1.0000

       N       E                     dE             d eps       ncg     rms          rms(c)
...
DAV:   9    -0.145113800189E+04    0.31326E-02   -0.24093E-02  1872   0.325E-01    0.612E-01
DAV:  10    -0.145113751165E+04    0.49024E-03   -0.36950E-03  1680   0.168E-01    0.642E-01
DAV:  11    -0.145113225910E+04    0.52525E-02   -0.20337E-02  2040   0.432E-01    0.355E-01
DAV:  12    -0.145113362326E+04   -0.13642E-02   -0.28502E-02  1912   0.344E-01    0.406E-01
DAV:  13    -0.145113387659E+04   -0.25333E-03   -0.37408E-03  1784   0.174E-01    0.391E-01
DAV:  14    -0.145113388075E+04   -0.41645E-05   -0.15415E-04   672   0.809E-02
   1 F= -.14511339E+04 E0= -.14511339E+04  d E =-.281870E-11  mag=     1.0000

  free  energy   TOTEN  =     -1451.13388075 eV
  energy  without entropy=    -1451.13388075  energy(sigma->0) =    -1451.13388075
```

It has 1 electron more than the nominal charges would give. It started from the perfect crystal's positions, with the bonds round one or two ions bent to hold the extra charge, slightly shaken. In 16 steps F fell by 0.79 eV, E0 ended at −1451.1339 eV, and the largest force ended at 0.039 eV/Å. The cell's moment is 1.00 μB. The relaxation and the second sampling of k took 58 min of wall time on 16 CPU cores.

Its atoms are Li 1 to 5, Al 6 to 11, Br 12 to 65, Er 66 to 72 and Pb 73 to 78. These are the relaxed atoms nearest to the defect, and any others that moved far or hold much spin, with the moments that VASP found in their spheres.

| Atom | From the defect (Å) | Offset x, y, z (Å) | Moved (Å) | Moment (μB) |
|---|---|---|---|---|
| Er70 (the defect's) | 0.00 | 0.00 0.00 0.00 | 0.37 | 0.37 |
| Br44 | 2.80 | 2.36 −1.21 −0.88 | 0.10 | 0.00 |
| Br48 | 2.80 | −1.18 −0.28 −2.52 | 0.09 | 0.00 |
| Br54 | 2.81 | −2.32 1.40 0.74 | 0.02 | 0.00 |
| Br21 | 2.83 | 1.13 2.34 −1.11 | 0.13 | 0.00 |
| Br17 | 2.86 | 1.39 0.58 2.43 | 0.30 | 0.01 |
| Br19 | 2.87 | −1.39 −2.41 0.69 | 0.25 | 0.01 |
| Er67 | 3.67 | −0.01 −1.85 3.17 | 0.23 | 0.29 |
| Er66 | 4.09 | −3.67 −0.95 1.54 | 0.16 | 0.00 |
| Er68 | 4.11 | 3.67 −0.92 1.62 | 0.21 | 0.00 |
| Li5 | 4.13 | −3.61 1.11 −1.66 | 0.18 | 0.00 |
| Li1 | 4.15 | 3.67 1.06 −1.61 | 0.14 | 0.00 |
| Pb73 | 4.34 | −0.06 2.12 −3.78 | 0.15 | 0.02 |
| Br38 | 4.53 | 2.25 −3.19 2.29 | 0.09 | 0.00 |

VASP's levels round the last filled one were these, in eV.

```
 spin component 1
 k-point     1 :       0.2300    0.2700   -0.2920
  band No.  band energies     occupation
    269      -0.4777      1.00000
    270      -0.4283      1.00000
    271      -0.3837      1.00000
    272      -0.3428      1.00000
    273      -0.3252      1.00000
    274       3.0807      1.00000
    275       3.7574      0.00000
    276       3.8766      0.00000
    277       3.9261      0.00000
    278       4.0370      0.00000
    279       4.1178      0.00000
    280       4.1454      0.00000
 spin component 2
 k-point     1 :       0.2300    0.2700   -0.2920
  band No.  band energies     occupation
    268      -0.5023      1.00000
    269      -0.4767      1.00000
    270      -0.4253      1.00000
    271      -0.3821      1.00000
    272      -0.3423      1.00000
    273      -0.3247      1.00000
    274       3.8298      0.00000
    275       3.9180      0.00000
    276       3.9597      0.00000
    277       4.0216      0.00000
    278       4.0550      0.00000
    279       4.1386      0.00000
```

The mean potential at the atoms differs from the perfect cell's so that −0.047 eV is added to each, and the perfect cell's highest filled level, −0.318 eV, is taken away. The shares are from VASP's projections on the atoms.

| Spin | Band | Level (eV) | Filling | Atoms spanned | Largest shares |
|---|---|---|---|---|---|
| up | 274 | 3.35 | 1.00 | 2.9 | Er70 46%, Er67 36%, Br17 4% |
| up | 275 | 4.03 | 0.00 | 7.6 | Er70 27%, Er66 17%, Er68 12% |
| down | 273 | −0.05 | 1.00 | 10.1 | Br62 19%, Br39 16%, Br57 15% |
| down | 274 | 4.10 | 0.00 | 15.2 | Pb73 16%, Er70 11%, Er66 9% |

VASP's potentials at the atoms were these, in eV.

```
       1 -30.6110       2 -30.3284       3 -30.2797       4 -30.3364       5 -30.6509
       6 -82.9747       7 -82.7404       8 -82.8709       9 -82.6726      10 -82.9484
      11 -82.7158      12 -68.3816      13 -68.9804      14 -68.9588      15 -68.5573
      16 -69.4879      17 -69.4544      18 -68.4765      19 -69.4574      20 -68.8822
      21 -68.8710      22 -68.7432      23 -69.0991      24 -69.2340      25 -68.5281
      26 -68.5132      27 -69.0911      28 -69.5140      29 -69.1922      30 -68.3115
      31 -69.0546      32 -69.0311      33 -68.6745      34 -69.3917      35 -68.8944
      36 -68.3652      37 -69.0237      38 -68.7335      39 -68.3886      40 -68.8251
      41 -69.0908      42 -69.0012      43 -68.7127      44 -69.1554      45 -68.9976
      46 -69.3993      47 -69.1065      48 -68.9136      49 -69.2629      50 -69.0206
      51 -68.7438      52 -69.4054      53 -69.0781      54 -69.1731      55 -68.9099
      56 -68.6887      57 -68.3925      58 -68.6797      59 -69.1729      60 -69.0752
      61 -68.8309      62 -68.3530      63 -69.0712      64 -69.4928      65 -69.2794
      66 -41.6105      67 -40.9612      68 -41.5819      69 -41.4875      70 -41.1668
      71 -41.3601      72 -41.5260      73-102.5661      74-102.2194      75-102.2175
      76-102.3520      77-102.2167      78-102.4147
```

The point-charge model gives +0.220 eV for the images. Beyond 5.13 Å the 60 far atoms' potentials differ from the model's by −0.052 V, with a scatter of 0.094 V. So E_corr = 0.220 − (+1)(−0.052) = +0.272 eV.

E_defect − E_perfect = −1451.1339 − (−1417.5977) = −33.536 eV.

With the second sampling of k the same atoms gave this.

```
   1 F= -.14511127E+04 E0= -.14511127E+04  d E =-.467744E-28  mag=     1.0000
```

There the difference is −1451.1127 − (−1417.5708) = −33.542 eV. The error bar is √(0.006² + 0.094² + 0.001²), which is rounded to 0.10 eV.

Against the pure elements, with E_F = 0, E_f = −33.536 + (0.272) + (−2.320) − (−33.663) + (+1)(−0.732) = −2.65 ± 0.10 eV. It becomes −2.65 + (−3.51) − (−8.48) = 2.32 eV when Br-rich and −2.65 + (−1.92) − (−3.71) = −0.87 eV when Br-poor.

##### Charge 0

VASP printed this energy after each step of the relaxation, in eV, and then these last iterations.

```
   1 F= -.14468936E+04 E0= -.14468833E+04  d E =-.205868E-01
   1 F= -.14471075E+04 E0= -.14471003E+04  d E =-.144711E+04
   2 F= -.14472224E+04 E0= -.14472172E+04  d E =-.144722E+04
   3 F= -.14473626E+04 E0= -.14473626E+04  d E =-.144736E+04
   4 F= -.14474275E+04 E0= -.14474275E+04  d E =-.144743E+04
   5 F= -.14475649E+04 E0= -.14475649E+04  d E =-.144756E+04
   6 F= -.14477412E+04 E0= -.14477412E+04  d E =-.144774E+04
   7 F= -.14476336E+04 E0= -.14476336E+04  d E =-.144763E+04
   8 F= -.14478979E+04 E0= -.14478979E+04  d E =-.144790E+04
   9 F= -.14481253E+04 E0= -.14481253E+04  d E =-.144813E+04
  10 F= -.14482458E+04 E0= -.14482458E+04  d E =-.144825E+04
  11 F= -.14483147E+04 E0= -.14483147E+04  d E =-.144831E+04
  12 F= -.14483341E+04 E0= -.14483341E+04  d E =-.144833E+04
  13 F= -.14483437E+04 E0= -.14483437E+04  d E =-.144834E+04
  14 F= -.14483499E+04 E0= -.14483499E+04  d E =-.144835E+04
  15 F= -.14483544E+04 E0= -.14483544E+04  d E =-.144835E+04
  16 F= -.14483560E+04 E0= -.14483560E+04  d E =-.144836E+04
  17 F= -.14483571E+04 E0= -.14483571E+04  d E =-.144836E+04
  18 F= -.14483585E+04 E0= -.14483585E+04  d E =-.144836E+04
   1 F= -.14483583E+04 E0= -.14483583E+04  d E =-.303257E-24

       N       E                     dE             d eps       ncg     rms          rms(c)
...
DAV:   5    -0.144836020639E+04   -0.69171E-02   -0.11433E-01   928   0.815E-01    0.687E-01
DAV:   6    -0.144835957435E+04    0.63204E-03   -0.90172E-03   912   0.356E-01    0.348E-01
DAV:   7    -0.144835848792E+04    0.10864E-02   -0.47437E-03   928   0.200E-01    0.190E-01
DAV:   8    -0.144835868010E+04   -0.19218E-03   -0.37048E-03   776   0.153E-01    0.139E-01
DAV:   9    -0.144835840134E+04    0.27876E-03   -0.29594E-04   352   0.110E-01    0.700E-02
DAV:  10    -0.144835834387E+04    0.57463E-04   -0.26411E-04   336   0.115E-01
   1 F= -.14483583E+04 E0= -.14483583E+04  d E =-.303257E-24

  free  energy   TOTEN  =     -1448.35834387 eV
  energy  without entropy=    -1448.35834387  energy(sigma->0) =    -1448.35834387
```

It has 2 electrons more than the nominal charges would give. It started from PET-MAD's structure, slightly shaken. In 20 steps F fell by 1.46 eV, E0 ended at −1448.3583 eV, and the largest force ended at 0.046 eV/Å. Its electrons are even in number, and this run had no unpaired spins. The relaxation and the second sampling of k took 49 min of wall time on 16 CPU cores.

Its atoms are Li 1 to 5, Al 6 to 11, Br 12 to 65, Er 66 to 72 and Pb 73 to 78. These are the relaxed atoms nearest to the defect, and any others that moved far.

| Atom | From the defect (Å) | Offset x, y, z (Å) | Moved (Å) |
|---|---|---|---|
| Er70 (the defect's) | 0.00 | 0.00 0.00 0.00 | 0.06 |
| Br21 | 2.62 | 1.28 2.17 −0.73 | 0.18 |
| Br48 | 2.67 | −1.24 −0.64 −2.28 | 0.15 |
| Br54 | 2.78 | −2.25 1.15 1.15 | 0.15 |
| Br44 | 2.79 | 2.29 −1.48 −0.61 | 0.10 |
| Br17 | 2.92 | 1.17 0.11 2.67 | 0.02 |
| Br19 | 2.97 | −1.17 −2.50 1.08 | 0.08 |
| Li1 | 3.98 | 3.63 0.80 −1.41 | 0.14 |
| Li5 | 4.16 | −3.78 1.07 −1.37 | 0.43 |
| Er68 | 4.24 | 3.60 −1.20 1.87 | 0.15 |
| Er66 | 4.24 | −3.63 −1.19 1.83 | 0.15 |
| Pb73 | 4.31 | −0.47 1.75 −3.92 | 0.69 |
| Er67 | 4.40 | −0.02 −2.33 3.73 | 0.15 |
| Br52 | 4.41 | −2.39 3.24 −1.81 | 0.35 |
| Al10 | 5.86 | −3.02 2.77 −4.19 | 0.69 |
| Br64 | 6.00 | −4.42 0.64 −4.01 | 0.51 |
| Br65 | 7.71 | −2.05 3.95 −6.30 | 0.55 |
| Br60 | 7.75 | −4.91 4.25 −4.22 | 0.57 |

These pairs are much closer than any of their kind in the perfect crystal: Pb–Al at 2.76 Å.

VASP's levels round the last filled one were these, in eV.

```
 k-point     1 :       0.2300    0.2700   -0.2920
  band No.  band energies     occupation
    269      -0.3549      2.00000
    270      -0.2650      2.00000
    271      -0.2124      2.00000
    272      -0.0496      2.00000
    273       0.0300      2.00000
    274       2.5023      2.00000
    275       3.7525      0.00000
    276       3.8170      0.00000
    277       3.9168      0.00000
    278       3.9526      0.00000
    279       4.0415      0.00000
    280       4.1239      0.00000
```

The mean potential at the atoms differs from the perfect cell's so that −0.082 eV is added to each, and the perfect cell's highest filled level, −0.318 eV, is taken away. The shares are from VASP's projections on the atoms.

| Band | Level (eV) | Filling | Atoms spanned | Largest shares |
|---|---|---|---|---|
| 272 | 0.19 | 1.00 | 3.2 | Br60 49%, Br52 25%, Br65 6% |
| 273 | 0.27 | 1.00 | 5.6 | Br60 28%, Br30 25%, Pb77 13% |
| 274 | 2.74 | 1.00 | 4.7 | Pb73 38%, Al10 16%, Br65 14% |
| 275 | 3.99 | 0.00 | 8.5 | Er68 25%, Er70 16%, Er66 12% |

E_defect − E_perfect = −1448.3583 − (−1417.5977) = −30.761 eV.

With the second sampling of k the same atoms gave this.

```
   1 F= -.14483306E+04 E0= -.14483306E+04  d E =-.446202E-33
```

There the difference is −1448.3306 − (−1417.5708) = −30.760 eV. The error bar is √(0.001² + 0.002²), which is rounded to 0.01 eV.

Against the pure elements, with E_F = 0, E_f = −30.761 + (−2.320) − (−33.663) = 0.58 ± 0.01 eV. It becomes 0.58 + (−3.51) − (−8.48) = 5.55 eV when Br-rich and 0.58 + (−1.92) − (−3.71) = 2.37 eV when Br-poor.

##### Its transition levels

Its lowest states cross where E_F = (0.58 − (−6.33))/2 = 3.46 eV, from +2 to 0.

#### The Er-on-Al antisite, on site Al1

##### Charge +2, started with one Pb oxidised by two

VASP printed this energy after each step of the relaxation, in eV, and then these last iterations.

```
   1 F= -.14442647E+04 E0= -.14442591E+04  d E =-.110964E-01
   1 F= -.14458362E+04 E0= -.14458301E+04  d E =-.144584E+04
   2 F= -.14461726E+04 E0= -.14461664E+04  d E =-.144617E+04
   3 F= -.14462249E+04 E0= -.14462199E+04  d E =-.144622E+04
   4 F= -.14462471E+04 E0= -.14462418E+04  d E =-.144625E+04
   5 F= -.14462615E+04 E0= -.14462577E+04  d E =-.144626E+04
   6 F= -.14462693E+04 E0= -.14462664E+04  d E =-.144627E+04
   7 F= -.14462728E+04 E0= -.14462699E+04  d E =-.144627E+04
   8 F= -.14462752E+04 E0= -.14462726E+04  d E =-.144628E+04
   9 F= -.14462769E+04 E0= -.14462741E+04  d E =-.144628E+04
  10 F= -.14462777E+04 E0= -.14462750E+04  d E =-.144628E+04
  11 F= -.14462793E+04 E0= -.14462768E+04  d E =-.144628E+04
   1 F= -.14462788E+04 E0= -.14462762E+04  d E =-.525355E-02

       N       E                     dE             d eps       ncg     rms          rms(c)
...
DAV:   6    -0.144628463316E+04    0.31157E-01   -0.54524E-02   976   0.834E-01    0.939E-01
DAV:   7    -0.144628204580E+04    0.25874E-02   -0.32584E-02   936   0.655E-01    0.586E-01
DAV:   8    -0.144627907958E+04    0.29662E-02   -0.11603E-02   912   0.420E-01    0.325E-01
DAV:   9    -0.144627888543E+04    0.19415E-03   -0.54600E-03   912   0.203E-01    0.161E-01
DAV:  10    -0.144627895213E+04   -0.66699E-04   -0.23146E-03   760   0.148E-01    0.894E-02
DAV:  11    -0.144627884339E+04    0.10874E-03   -0.16631E-04   320   0.858E-02
   1 F= -.14462788E+04 E0= -.14462762E+04  d E =-.525355E-02

  free  energy   TOTEN  =     -1446.27884339 eV
  energy  without entropy=    -1446.27358984  energy(sigma->0) =    -1446.27621662
```

It started from the atoms of charge 0, with that cation's neighbours drawn in. In 13 steps F fell by 2.01 eV, E0 ended at −1446.2762 eV, and the largest force ended at 0.039 eV/Å. Its electrons are even in number, and this run had no unpaired spins. The relaxation and the second sampling of k took 37 min of wall time on 16 CPU cores.

Its atoms are Li 1 to 6, Al 7 to 11, Br 12 to 65, Er 66 to 72 and Pb 73 to 78. These are the relaxed atoms nearest to the defect, and any others that moved far.

| Atom | From the defect (Å) | Offset x, y, z (Å) | Moved (Å) |
|---|---|---|---|
| Er70 (the defect's) | 0.00 | 0.00 0.00 0.00 | 1.39 |
| Br60 | 2.68 | −2.25 0.69 −1.27 | 0.90 |
| Br65 | 2.69 | 1.75 0.20 −2.03 | 0.91 |
| Br52 | 2.70 | 2.06 −0.79 1.56 | 0.86 |
| Br64 | 2.87 | −0.16 −2.67 −1.04 | 0.33 |
| Br62 | 2.90 | −0.35 2.05 2.02 | 0.42 |
| Br57 | 2.92 | −1.71 −1.39 1.91 | 0.36 |
| Li5 | 3.74 | 0.80 −3.24 1.67 | 0.31 |
| Pb77 | 3.74 | −2.99 −2.18 −0.56 | 0.26 |
| Br30 | 4.28 | 2.99 2.98 0.70 | 0.17 |
| Pb73 | 4.45 | 4.00 −1.92 −0.29 | 0.13 |
| Br46 | 4.63 | −0.11 4.43 −1.34 | 0.13 |
| Li3 | 4.78 | 0.68 4.47 1.56 | 0.18 |
| Br59 | 4.92 | −1.59 −1.21 −4.50 | 0.15 |

VASP's levels round the last filled one were these, in eV.

```
 k-point     1 :       0.2300    0.2700   -0.2920
  band No.  band energies     occupation
    267      -0.5601      2.00000
    268      -0.5394      2.00000
    269      -0.5229      2.00000
    270      -0.4705      2.00000
    271      -0.4481      1.99990
    272      -0.4173      1.91243
    273      -0.3690      0.08767
    274       3.8684      0.00000
    275       3.9362      0.00000
    276       4.0387      0.00000
    277       4.0562      0.00000
    278       4.0954      0.00000
```

The mean potential at the atoms differs from the perfect cell's so that +0.033 eV is added to each, and the perfect cell's highest filled level, −0.318 eV, is taken away. The shares are from VASP's projections on the atoms.

| Band | Level (eV) | Filling | Atoms spanned | Largest shares |
|---|---|---|---|---|
| 272 | −0.07 | 0.96 | 29.5 | Br21 9%, Br48 6%, Br44 6% |
| 273 | −0.02 | 0.04 | 26.3 | Br30 7%, Pb77 7%, Br54 6% |

The orbital that holds the hole, or part of it, spans 26.3 atoms and lies near the valence band's edge, so the hole has gone to the band. From this start the defect doesn't localise that carrier, so this isn't counted as a charge state of its own. The carrier is taken as free, which leaves out any weaker binding.

##### Charge 0

VASP printed this energy after each step of the relaxation, in eV, and then these last iterations.

```
   1 F= -.14466414E+04 E0= -.14466414E+04  d E =-.135852E-34
   1 F= -.14468074E+04 E0= -.14468074E+04  d E =-.144681E+04
   2 F= -.14468774E+04 E0= -.14468774E+04  d E =-.144688E+04
   3 F= -.14469145E+04 E0= -.14469145E+04  d E =-.144691E+04
   4 F= -.14469403E+04 E0= -.14469403E+04  d E =-.144694E+04
   5 F= -.14469567E+04 E0= -.14469567E+04  d E =-.144696E+04
   6 F= -.14469666E+04 E0= -.14469666E+04  d E =-.144697E+04
   7 F= -.14469725E+04 E0= -.14469725E+04  d E =-.144697E+04
   8 F= -.14469747E+04 E0= -.14469747E+04  d E =-.144697E+04
   1 F= -.14469762E+04 E0= -.14469762E+04  d E =-.795124E-27
   1 F= -.14468250E+04 E0= -.14468250E+04  d E =-.406960E-19
   1 F= -.14469757E+04 E0= -.14469757E+04  d E =-.587604E-27

       N       E                     dE             d eps       ncg     rms          rms(c)
...
DAV:  13    -0.144697566362E+04   -0.20073E-02   -0.50772E-02   960   0.448E-01    0.327E-01
DAV:  14    -0.144697593539E+04   -0.27177E-03   -0.33238E-03   920   0.150E-01    0.300E-01
DAV:  15    -0.144697554507E+04    0.39031E-03   -0.66179E-04   472   0.101E-01    0.211E-01
DAV:  16    -0.144697573808E+04   -0.19301E-03   -0.59162E-03   944   0.183E-01    0.200E-01
DAV:  17    -0.144697576658E+04   -0.28493E-04   -0.16088E-03   704   0.114E-01    0.200E-01
DAV:  18    -0.144697572659E+04    0.39987E-04   -0.93645E-05   336   0.668E-02
   1 F= -.14469757E+04 E0= -.14469757E+04  d E =-.587604E-27

  free  energy   TOTEN  =     -1446.97572659 eV
  energy  without entropy=    -1446.97572659  energy(sigma->0) =    -1446.97572659
```

At this charge every ion could keep its nominal one. It started from PET-MAD's structure, slightly shaken. In 12 steps F fell by 0.33 eV, E0 ended at −1446.9757 eV, and the largest force ended at 0.034 eV/Å. Its electrons are even in number, and this run had no unpaired spins. The relaxation and the second sampling of k took 36 min of wall time on 16 CPU cores.

Its atoms are Li 1 to 6, Al 7 to 11, Br 12 to 65, Er 66 to 72 and Pb 73 to 78. These are the relaxed atoms nearest to the defect, and any others that moved far.

| Atom | From the defect (Å) | Offset x, y, z (Å) | Moved (Å) |
|---|---|---|---|
| Er70 (the defect's) | 0.00 | 0.00 0.00 0.00 | 1.19 |
| Br60 | 2.63 | −2.10 1.05 −1.18 | 0.74 |
| Br52 | 2.67 | 2.06 −0.51 1.62 | 0.78 |
| Br65 | 2.72 | 1.72 0.21 −2.10 | 0.66 |
| Br64 | 2.79 | −0.19 −2.64 −0.90 | 0.26 |
| Br57 | 2.91 | −1.76 −1.26 1.94 | 0.42 |
| Br62 | 3.10 | −0.38 2.16 2.18 | 0.44 |
| Li5 | 3.65 | 0.79 −3.04 1.87 | 0.30 |
| Pb77 | 3.71 | −3.09 −1.97 −0.60 | 0.40 |
| Pb73 | 4.31 | 3.93 −1.75 −0.19 | 0.11 |
| Br30 | 4.43 | 2.96 3.20 0.80 | 0.16 |
| Br59 | 4.75 | −1.68 −1.11 −4.30 | 0.19 |
| Br46 | 4.78 | −0.12 4.62 −1.23 | 0.11 |
| Li3 | 4.88 | 0.72 4.53 1.66 | 0.24 |
| Pb78 | 5.40 | 1.26 −1.86 −4.91 | 0.43 |
| Br61 | 7.95 | 0.14 −2.34 −7.60 | 0.33 |

VASP's levels round the last filled one were these, in eV.

```
 k-point     1 :       0.2300    0.2700   -0.2920
  band No.  band energies     occupation
    268      -0.4606      2.00000
    269      -0.4484      2.00000
    270      -0.3854      2.00000
    271      -0.3563      2.00000
    272      -0.3076      2.00000
    273      -0.2804      2.00000
    274       3.7360      0.00000
    275       3.9347      0.00000
    276       4.0033      0.00000
    277       4.0230      0.00000
    278       4.0675      0.00000
    279       4.1287      0.00000
```

The mean potential at the atoms differs from the perfect cell's so that −0.017 eV is added to each, and the perfect cell's highest filled level, −0.318 eV, is taken away. The shares are from VASP's projections on the atoms.

| Band | Level (eV) | Filling | Atoms spanned | Largest shares |
|---|---|---|---|---|
| 273 | 0.02 | 1.00 | 13.5 | Br48 15%, Br21 12%, Pb73 12% |
| 274 | 4.04 | 0.00 | 8.9 | Pb78 26%, Pb76 13%, Pb74 13% |

E_defect − E_perfect = −1446.9757 − (−1417.5977) = −29.378 eV.

With the second sampling of k the same atoms gave this.

```
   1 F= -.14469533E+04 E0= -.14469533E+04  d E =-.623130E-29
```

There the difference is −1446.9533 − (−1417.5708) = −29.382 eV. The error bar is √(0.004² + 0.002²), which is rounded to 0.01 eV.

Against the pure elements, with E_F = 0, E_f = −29.378 − (−33.663) + (−6.666) = −2.38 ± 0.01 eV. It becomes −2.38 − (−8.48) + (−5.13) = 0.97 eV when Br-rich and −2.38 − (−3.71) + (−0.36) = 0.97 eV when Br-poor.

##### Its transition levels

Only charge 0 counts as a state of its own, so no level is found.

#### The Er-on-Pb antisite, on site Pb2

##### Charge +1, from Pb1

VASP printed this energy after each step of the relaxation, in eV, and then these last iterations.

```
   1 F= -.13994013E+04 E0= -.13994013E+04  d E =-.134711E-17
   1 F= -.14001171E+04 E0= -.14001171E+04  d E =-.140012E+04
   2 F= -.14002750E+04 E0= -.14002750E+04  d E =-.140027E+04
   3 F= -.14003076E+04 E0= -.14003076E+04  d E =-.140031E+04
   4 F= -.14003178E+04 E0= -.14003178E+04  d E =-.140032E+04
   5 F= -.14003215E+04 E0= -.14003215E+04  d E =-.140032E+04
   6 F= -.14003234E+04 E0= -.14003234E+04  d E =-.140032E+04
   7 F= -.14003246E+04 E0= -.14003246E+04  d E =-.140032E+04
   1 F= -.14003255E+04 E0= -.14003255E+04  d E =-.175595E-17
   1 F= -.14000442E+04 E0= -.14000442E+04  d E =-.483528E-14
   1 F= -.14003237E+04 E0= -.14003237E+04  d E =-.662950E-21
   1 F= -.14003262E+04 E0= -.14003262E+04  d E =-.164638E-17

       N       E                     dE             d eps       ncg     rms          rms(c)
...
DAV:   5    -0.140032984975E+04   -0.67634E-02   -0.10962E-01   976   0.796E-01    0.643E-01
DAV:   6    -0.140032871709E+04    0.11327E-02   -0.94531E-03   920   0.320E-01    0.395E-01
DAV:   7    -0.140032726912E+04    0.14480E-02   -0.53156E-03   952   0.235E-01    0.314E-01
DAV:   8    -0.140032674382E+04    0.52530E-03   -0.93299E-03   752   0.229E-01    0.186E-01
DAV:   9    -0.140032620915E+04    0.53467E-03   -0.24492E-03   760   0.153E-01    0.121E-01
DAV:  10    -0.140032622111E+04   -0.11960E-04   -0.32289E-04   360   0.844E-02
   1 F= -.14003262E+04 E0= -.14003262E+04  d E =-.164638E-17

  free  energy   TOTEN  =     -1400.32622111 eV
  energy  without entropy=    -1400.32622111  energy(sigma->0) =    -1400.32622111
```

At this charge every ion could keep its nominal one. It started from the perfect crystal's positions, slightly shaken. In 12 steps F fell by 0.92 eV, E0 ended at −1400.3262 eV, and the largest force ended at 0.025 eV/Å. Its electrons are even in number, and this run had no unpaired spins. The relaxation and the second sampling of k took 35 min of wall time on 16 CPU cores.

Its atoms are Li 1 to 6, Al 7 to 12, Br 13 to 66, Er 67 to 73 and Pb 74 to 78. These are the relaxed atoms nearest to the defect, and any others that moved far.

| Atom | From the defect (Å) | Offset x, y, z (Å) | Moved (Å) |
|---|---|---|---|
| Er73 (the defect's) | 0.00 | 0.00 0.00 0.00 | 0.08 |
| Br31 | 2.67 | −1.09 −2.22 1.02 | 0.21 |
| Br58 | 2.68 | 1.18 0.35 2.39 | 0.19 |
| Br35 | 2.89 | −2.14 1.45 1.31 | 0.20 |
| Br65 | 2.92 | 2.66 −0.90 −0.80 | 0.26 |
| Br61 | 2.99 | 1.44 2.54 −0.65 | 0.34 |
| Br32 | 3.12 | −0.52 −1.85 −2.45 | 0.31 |
| Br48 | 3.17 | −1.69 1.58 −2.18 | 0.42 |
| Al11 | 3.73 | 3.42 1.34 −0.65 | 0.12 |
| Al9 | 3.73 | −3.43 1.31 −0.66 | 0.11 |
| Li4 | 3.95 | 0.08 −1.89 3.47 | 0.04 |
| Li3 | 4.26 | −3.50 −1.03 2.20 | 0.11 |
| Br47 | 4.29 | −4.11 −0.91 −0.80 | 0.07 |
| Li5 | 4.43 | 3.68 −1.10 2.20 | 0.10 |

These pairs are much closer than any of their kind in the perfect crystal: Al–Er at 3.73 Å and Al–Er at 3.73 Å.

VASP's levels round the last filled one were these, in eV.

```
 k-point     1 :       0.2300    0.2700   -0.2920
  band No.  band energies     occupation
    262      -0.5617      2.00000
    263      -0.5457      2.00000
    264      -0.5286      2.00000
    265      -0.4816      2.00000
    266      -0.4364      2.00000
    267      -0.3654      2.00000
    268       3.6029      0.00000
    269       3.7353      0.00000
    270       3.8590      0.00000
    271       3.9978      0.00000
    272       4.0222      0.00000
    273       4.0704      0.00000
```

The mean potential at the atoms differs from the perfect cell's so that +0.063 eV is added to each, and the perfect cell's highest filled level, −0.318 eV, is taken away. The shares are from VASP's projections on the atoms.

| Band | Level (eV) | Filling | Atoms spanned | Largest shares |
|---|---|---|---|---|
| 267 | 0.02 | 1.00 | 11.2 | Br45 18%, Br22 16%, Br40 11% |
| 268 | 3.98 | 0.00 | 2 | Er73 70%, Pb76 4%, Pb77 3% |

VASP's potentials at the atoms were these, in eV.

```
       1 -30.3557       2 -30.4659       3 -30.5210       4 -30.6620       5 -30.4450
       6 -30.4517       7 -82.9800       8 -82.8712       9 -83.3228      10 -82.8943
      11 -83.3887      12 -83.0684      13 -68.4867      14 -69.2381      15 -69.1781
      16 -68.8082      17 -69.4624      18 -68.9500      19 -68.3868      20 -68.9580
      21 -68.7159      22 -68.4601      23 -68.7160      24 -69.2861      25 -69.1274
      26 -68.8152      27 -68.4707      28 -69.2416      29 -69.5002      30 -69.2501
      31 -68.8379      32 -69.6773      33 -69.2450      34 -68.9116      35 -69.9144
      36 -69.0172      37 -68.5077      38 -68.9767      39 -68.6797      40 -68.5088
      41 -68.7122      42 -69.3669      43 -69.2827      44 -68.9911      45 -68.3935
      46 -69.2033      47 -69.6897      48 -69.8632      49 -68.4787      50 -69.2408
      51 -69.2729      52 -68.8809      53 -69.6627      54 -69.0204      55 -68.4350
      56 -69.0353      57 -68.7609      58 -68.7247      59 -68.7604      60 -69.4083
      61 -69.8067      62 -68.8984      63 -68.5123      64 -69.3843      65 -70.0448
      66 -69.4553      67 -41.4588      68 -41.5331      69 -41.4200      70 -41.6127
      71 -41.5111      72 -41.6003      73 -42.5619      74-102.3215      75-102.4781
      76-102.3343      77-102.5757      78-102.5222
```

The point-charge model gives +0.220 eV for the images. Beyond 5.13 Å the 58 far atoms' potentials differ from the model's by +0.063 V, with a scatter of 0.039 V. So E_corr = 0.220 − (+1)(0.063) = +0.157 eV.

E_defect − E_perfect = −1400.3262 − (−1417.5977) = 17.271 eV.

With the second sampling of k the same atoms gave this.

```
   1 F= -.14003033E+04 E0= -.14003033E+04  d E =-.101978E-27
```

There the difference is −1400.3033 − (−1417.5708) = 17.268 eV. The error bar is √(0.004² + 0.039² + 0.001²), which is rounded to 0.04 eV.

Against the pure elements, with E_F = 0, E_f = 17.271 + (0.157) − (−33.663) + (−55.900) + (+1)(−0.732) = −5.54 ± 0.04 eV. It becomes −5.54 − (−8.48) + (−3.17) = −0.23 eV when Br-rich and −5.54 − (−3.71) + (0.02) = −1.82 eV when Br-poor.

##### Charge +1, another start

VASP printed this energy after each step of the relaxation, in eV, and then these last iterations.

```
   1 F= -.13993594E+04 E0= -.13993594E+04  d E =-.256692E-19
   1 F= -.14001130E+04 E0= -.14001130E+04  d E =-.140011E+04
   2 F= -.14002244E+04 E0= -.14002244E+04  d E =-.140022E+04
   3 F= -.14002589E+04 E0= -.14002589E+04  d E =-.140026E+04
   4 F= -.14002684E+04 E0= -.14002684E+04  d E =-.140027E+04
   5 F= -.14002721E+04 E0= -.14002721E+04  d E =-.140027E+04
   6 F= -.14002740E+04 E0= -.14002740E+04  d E =-.140027E+04
   7 F= -.14002751E+04 E0= -.14002751E+04  d E =-.140028E+04
   1 F= -.14002752E+04 E0= -.14002752E+04  d E =-.635907E-15
   1 F= -.13999928E+04 E0= -.13999928E+04  d E =-.232270E-27
   1 F= -.14002745E+04 E0= -.14002745E+04  d E =-.273782E-13

       N       E                     dE             d eps       ncg     rms          rms(c)
...
DAV:   9    -0.140029629082E+04    0.22139E-01   -0.61371E-02  1032   0.893E-01    0.129E+00
DAV:  10    -0.140026882298E+04    0.27468E-01   -0.12977E-01  1032   0.898E-01    0.542E-01
DAV:  11    -0.140027965372E+04   -0.10831E-01   -0.11632E-01   992   0.764E-01    0.571E-01
DAV:  12    -0.140027618191E+04    0.34718E-02   -0.13333E-02   880   0.372E-01    0.444E-01
DAV:  13    -0.140027462464E+04    0.15573E-02   -0.92452E-03   904   0.217E-01    0.222E-01
DAV:  14    -0.140027447534E+04    0.14930E-03   -0.11154E-03   520   0.113E-01
   1 F= -.14002745E+04 E0= -.14002745E+04  d E =-.273782E-13

  free  energy   TOTEN  =     -1400.27447534 eV
  energy  without entropy=    -1400.27447534  energy(sigma->0) =    -1400.27447534
```

At this charge every ion could keep its nominal one. It started from the perfect crystal's positions, slightly shaken. In 11 steps F fell by 0.92 eV, E0 ended at −1400.2745 eV, and the largest force ended at 0.044 eV/Å. Its electrons are even in number, and this run had no unpaired spins. The relaxation and the second sampling of k took 29 min of wall time on 16 CPU cores.

Its atoms are Li 1 to 6, Al 7 to 12, Br 13 to 66, Er 67 to 73 and Pb 74 to 78. These are the relaxed atoms nearest to the defect, and any others that moved far.

| Atom | From the defect (Å) | Offset x, y, z (Å) | Moved (Å) |
|---|---|---|---|
| Er73 (the defect's) | 0.00 | 0.00 0.00 0.00 | 0.03 |
| Br52 | 2.73 | 0.86 2.35 −1.09 | 0.18 |
| Br62 | 2.77 | −1.12 −0.40 −2.50 | 0.15 |
| Br28 | 2.87 | 2.14 −1.29 −1.41 | 0.21 |
| Br60 | 2.88 | −2.62 0.99 0.67 | 0.28 |
| Br51 | 2.93 | −1.49 −2.46 0.56 | 0.30 |
| Br50 | 3.06 | 1.69 −1.51 2.06 | 0.41 |
| Br66 | 3.09 | 0.54 1.93 2.36 | 0.30 |
| Al8 | 3.66 | 3.43 −1.15 0.52 | 0.13 |
| Al12 | 3.70 | −3.46 −1.21 0.52 | 0.12 |
| Er72 | 4.16 | −0.20 1.95 −3.67 | 0.05 |
| Br24 | 4.33 | 4.14 1.04 0.74 | 0.08 |
| Br65 | 4.42 | −1.52 −0.66 4.10 | 0.07 |
| Al11 | 4.55 | −0.90 1.59 4.17 | 0.10 |

These pairs are much closer than any of their kind in the perfect crystal: Al–Er at 3.66 Å and Al–Er at 3.70 Å.

VASP's levels round the last filled one were these, in eV.

```
 k-point     1 :       0.2300    0.2700   -0.2920
  band No.  band energies     occupation
    262      -0.5142      2.00000
    263      -0.4996      2.00000
    264      -0.4242      2.00000
    265      -0.3806      2.00000
    266      -0.3513      2.00000
    267      -0.2887      2.00000
    268       3.3710      0.00000
    269       3.6119      0.00000
    270       3.8334      0.00000
    271       3.9881      0.00000
    272       4.0393      0.00000
    273       4.0858      0.00000
```

The mean potential at the atoms differs from the perfect cell's so that +0.059 eV is added to each, and the perfect cell's highest filled level, −0.318 eV, is taken away. The shares are from VASP's projections on the atoms.

| Band | Level (eV) | Filling | Atoms spanned | Largest shares |
|---|---|---|---|---|
| 267 | 0.09 | 1.00 | 11.5 | Br40 15%, Br63 13%, Br45 12% |
| 268 | 3.75 | 0.00 | 1.8 | Er73 75%, Er72 5% |
| 269 | 3.99 | 0.00 | 1.6 | Er73 80%, Br52 3%, Er72 3% |

VASP's potentials at the atoms were these, in eV.

```
       1 -30.3419       2 -30.3578       3 -30.3328       4 -30.4092       5 -30.3952
       6 -30.4158       7 -82.9526       8 -83.2723       9 -82.9401      10 -82.9264
      11 -83.1452      12 -83.3066      13 -68.3592      14 -69.2461      15 -69.3916
      16 -68.9512      17 -69.4279      18 -69.0085      19 -68.3822      20 -69.0275
      21 -68.8141      22 -68.5140      23 -68.7901      24 -69.5374      25 -69.0889
      26 -68.9102      27 -68.4260      28 -69.7774      29 -69.4569      30 -69.2400
      31 -68.4181      32 -69.4385      33 -69.2589      34 -68.8914      35 -69.4366
      36 -69.0121      37 -68.4097      38 -68.9738      39 -68.7257      40 -68.3904
      41 -68.7331      42 -69.3871      43 -69.0492      44 -68.8914      45 -68.3625
      46 -69.2899      47 -69.4233      48 -69.2307      49 -68.4359      50 -69.8953
      51 -69.9169      52 -69.3089      53 -69.5557      54 -69.0952      55 -68.4418
      56 -69.0778      57 -68.7232      58 -68.4682      59 -68.8071      60 -69.9348
      61 -69.1443      62 -69.1871      63 -68.3766      64 -69.4191      65 -69.5550
      66 -69.7265      67 -41.5009      68 -41.6260      69 -41.4252      70 -41.5916
      71 -41.4602      72 -41.7962      73 -42.8028      74-102.2712      75-102.6184
      76-102.2091      77-102.5884      78-102.2322
```

The point-charge model gives +0.220 eV for the images. Beyond 5.13 Å the 60 far atoms' potentials differ from the model's by +0.062 V, with a scatter of 0.035 V. So E_corr = 0.220 − (+1)(0.062) = +0.158 eV.

E_defect − E_perfect = −1400.2745 − (−1417.5977) = 17.323 eV.

With the second sampling of k the same atoms gave this.

```
   1 F= -.14002532E+04 E0= -.14002532E+04  d E =-.866526E-11
```

There the difference is −1400.2532 − (−1417.5708) = 17.318 eV. The error bar is √(0.006² + 0.035² + 0.002²), which is rounded to 0.04 eV.

Against the pure elements, with E_F = 0, E_f = 17.323 + (0.158) − (−33.663) + (−55.900) + (+1)(−0.732) = −5.49 ± 0.04 eV. It becomes −5.49 − (−8.48) + (−3.17) = −0.17 eV when Br-rich and −5.49 − (−3.71) + (0.02) = −1.77 eV when Br-poor. The first start shown for this charge has a formation energy lower by 0.053 eV, and that one counts.

##### Charge 0

VASP printed this energy after each step of the relaxation, in eV, and then these last iterations.

```
   1 F= -.13965531E+04 E0= -.13965531E+04  d E =-.719559E-15  mag=     1.0000
   1 F= -.13968068E+04 E0= -.13968068E+04  d E =-.139681E+04  mag=    -1.0012
   2 F= -.13969885E+04 E0= -.13969885E+04  d E =-.139699E+04  mag=    -1.0002
   3 F= -.13970783E+04 E0= -.13970783E+04  d E =-.139708E+04  mag=    -0.9998
   4 F= -.13971228E+04 E0= -.13971228E+04  d E =-.139712E+04  mag=    -0.9998
   5 F= -.13971461E+04 E0= -.13971461E+04  d E =-.139715E+04  mag=    -1.0015
   6 F= -.13971536E+04 E0= -.13971536E+04  d E =-.139715E+04  mag=    -0.9999
   7 F= -.13971566E+04 E0= -.13971566E+04  d E =-.139716E+04  mag=    -0.9997
   1 F= -.13971578E+04 E0= -.13971578E+04  d E =-.146066E-29  mag=    -1.0000
   1 F= -.13970594E+04 E0= -.13970594E+04  d E =-.554523E-31  mag=    -1.0004
   1 F= -.13971580E+04 E0= -.13971580E+04  d E =-.385708E-11  mag=    -1.0000

       N       E                     dE             d eps       ncg     rms          rms(c)
...
DAV:  16    -0.139715831341E+04    0.27261E-02   -0.59826E-02  1952   0.538E-01    0.365E-01
DAV:  17    -0.139715928403E+04   -0.97062E-03   -0.22847E-02  1736   0.405E-01    0.454E-01
DAV:  18    -0.139715876370E+04    0.52033E-03   -0.12410E-03  1160   0.125E-01    0.386E-01
DAV:  19    -0.139715832204E+04    0.44166E-03   -0.61357E-04   840   0.987E-02    0.307E-01
DAV:  20    -0.139715796364E+04    0.35840E-03   -0.33467E-03  1304   0.136E-01    0.167E-01
DAV:  21    -0.139715802628E+04   -0.62638E-04   -0.43566E-04   776   0.121E-01
   1 F= -.13971580E+04 E0= -.13971580E+04  d E =-.385708E-11  mag=    -1.0000

  free  energy   TOTEN  =     -1397.15802628 eV
  energy  without entropy=    -1397.15802628  energy(sigma->0) =    -1397.15802628
```

It has 1 electron more than the nominal charges would give. It started from PET-MAD's structure, with the bonds round one or two ions bent to hold the extra charge, slightly shaken. In 11 steps F fell by 0.60 eV, E0 ended at −1397.1580 eV, and the largest force ended at 0.035 eV/Å. The cell's moment is −1.00 μB. The relaxation and the second sampling of k took 24 min of wall time on 16 CPU cores.

Its atoms are Li 1 to 6, Al 7 to 12, Br 13 to 66, Er 67 to 73 and Pb 74 to 78. These are the relaxed atoms nearest to the defect, and any others that moved far or hold much spin, with the moments that VASP found in their spheres.

| Atom | From the defect (Å) | Offset x, y, z (Å) | Moved (Å) | Moment (μB) |
|---|---|---|---|---|
| Er73 (the defect's) | 0.00 | 0.00 0.00 0.00 | 0.22 | −0.37 |
| Br52 | 2.79 | 0.72 2.45 −1.11 | 0.16 | 0.00 |
| Br28 | 2.81 | 1.91 −1.39 −1.52 | 0.25 | −0.05 |
| Br62 | 2.88 | −1.31 −0.30 −2.55 | 0.12 | 0.00 |
| Br51 | 2.96 | −1.65 −2.40 0.52 | 0.29 | 0.00 |
| Br60 | 3.01 | −2.72 1.09 0.70 | 0.34 | 0.00 |
| Br50 | 3.04 | 1.43 −1.55 2.18 | 0.37 | −0.06 |
| Al8 | 3.04 | 2.93 −0.66 0.51 | 0.62 | −0.08 |
| Br66 | 3.15 | 0.46 1.99 2.39 | 0.26 | 0.00 |
| Al12 | 3.75 | −3.56 −1.08 0.50 | 0.20 | 0.00 |
| Er72 | 4.15 | −0.36 2.01 −3.62 | 0.05 | −0.01 |
| Br24 | 4.39 | 4.12 1.38 0.66 | 0.36 | −0.04 |
| Br65 | 4.50 | −1.70 −0.57 4.13 | 0.09 | 0.00 |
| Al11 | 4.59 | −1.04 1.68 4.15 | 0.10 | 0.00 |
| Br15 | 5.24 | 4.70 −2.22 0.67 | 0.53 | 0.00 |

These pairs are much closer than any of their kind in the perfect crystal: Al–Er at 3.04 Å and Al–Er at 3.75 Å.

VASP's levels round the last filled one were these, in eV.

```
 spin component 1
 k-point     1 :       0.2300    0.2700   -0.2920
  band No.  band energies     occupation
    262      -0.5851      1.00000
    263      -0.5524      1.00000
    264      -0.5218      1.00000
    265      -0.4770      1.00000
    266      -0.4510      1.00000
    267      -0.3861      1.00000
    268       3.7733      0.00000
    269       3.8815      0.00000
    270       3.9699      0.00000
    271       4.0221      0.00000
    272       4.0849      0.00000
    273       4.1058      0.00000
 spin component 2
 k-point     1 :       0.2300    0.2700   -0.2920
  band No.  band energies     occupation
    263      -0.5575      1.00000
    264      -0.5229      1.00000
    265      -0.4787      1.00000
    266      -0.4519      1.00000
    267      -0.3864      1.00000
    268       2.3407      1.00000
    269       3.8553      0.00000
    270       3.9619      0.00000
    271       4.0046      0.00000
    272       4.0790      0.00000
    273       4.0927      0.00000
    274       4.1073      0.00000
```

The mean potential at the atoms differs from the perfect cell's so that +0.057 eV is added to each, and the perfect cell's highest filled level, −0.318 eV, is taken away. The shares are from VASP's projections on the atoms.

| Spin | Band | Level (eV) | Filling | Atoms spanned | Largest shares |
|---|---|---|---|---|---|
| up | 267 | −0.01 | 1.00 | 12.7 | Br45 12%, Br40 12%, Br22 12% |
| up | 268 | 4.15 | 0.00 | 6.3 | Er73 36%, Pb75 9%, Er72 8% |
| down | 268 | 2.72 | 1.00 | 3 | Er73 54%, Br50 11%, Al8 10% |
| down | 269 | 4.23 | 0.00 | 11.3 | Pb77 22%, Pb76 11%, Pb78 10% |

E_defect − E_perfect = −1397.1580 − (−1417.5977) = 20.440 eV.

With the second sampling of k the same atoms gave this.

```
   1 F= -.13971456E+04 E0= -.13971456E+04  d E =-.297082E-32  mag=    -1.0001
```

There the difference is −1397.1456 − (−1417.5708) = 20.425 eV. The error bar is √(0.014² + 0.001²), which is rounded to 0.02 eV.

Against the pure elements, with E_F = 0, E_f = 20.440 − (−33.663) + (−55.900) = −1.80 ± 0.02 eV. It becomes −1.80 − (−8.48) + (−3.17) = 3.52 eV when Br-rich and −1.80 − (−3.71) + (0.02) = 1.92 eV when Br-poor.

##### Charge 0, another start, from Pb1

VASP printed this energy after each step of the relaxation, in eV, and then these last iterations.

```
   1 F= -.13964825E+04 E0= -.13964825E+04  d E =-.200069E-08  mag=     1.0000
   1 F= -.13966517E+04 E0= -.13966517E+04  d E =-.139665E+04  mag=     1.0000
   2 F= -.13967223E+04 E0= -.13967223E+04  d E =-.139672E+04  mag=     1.0001
   3 F= -.13967501E+04 E0= -.13967501E+04  d E =-.139675E+04  mag=     0.9999
   4 F= -.13967937E+04 E0= -.13967937E+04  d E =-.139679E+04  mag=     1.0000
   5 F= -.13968412E+04 E0= -.13968412E+04  d E =-.139684E+04  mag=     1.0000
   6 F= -.13967828E+04 E0= -.13967828E+04  d E =-.139678E+04  mag=     1.0000
   7 F= -.13969179E+04 E0= -.13969179E+04  d E =-.139692E+04  mag=     1.0000
   8 F= -.13969748E+04 E0= -.13969748E+04  d E =-.139697E+04  mag=     1.0000
   9 F= -.13970223E+04 E0= -.13970223E+04  d E =-.139702E+04  mag=     1.0000
  10 F= -.13970452E+04 E0= -.13970452E+04  d E =-.139705E+04  mag=     1.0000
  11 F= -.13970514E+04 E0= -.13970514E+04  d E =-.139705E+04  mag=     1.0000
  12 F= -.13970544E+04 E0= -.13970544E+04  d E =-.139705E+04  mag=     1.0000
  13 F= -.13970560E+04 E0= -.13970560E+04  d E =-.139706E+04  mag=     1.0000
   1 F= -.13970564E+04 E0= -.13970564E+04  d E =-.131891E-19  mag=     1.0000
   1 F= -.13966394E+04 E0= -.13966394E+04  d E =-.170117E-15  mag=     1.0000
   1 F= -.13970563E+04 E0= -.13970563E+04  d E =-.900548E-13  mag=     1.0000

       N       E                     dE             d eps       ncg     rms          rms(c)
...
DAV:  13    -0.139705957446E+04    0.37143E-02   -0.23543E-02  1920   0.406E-01    0.522E-01
DAV:  14    -0.139705714235E+04    0.24321E-02   -0.10393E-02  1875   0.309E-01    0.339E-01
DAV:  15    -0.139705679275E+04    0.34959E-03   -0.68793E-03  2010   0.221E-01    0.262E-01
DAV:  16    -0.139705656209E+04    0.23066E-03   -0.13464E-03  1440   0.117E-01    0.219E-01
DAV:  17    -0.139705638709E+04    0.17500E-03   -0.11844E-03  1275   0.883E-02    0.139E-01
DAV:  18    -0.139705628644E+04    0.10065E-03   -0.23573E-04   765   0.961E-02
   1 F= -.13970563E+04 E0= -.13970563E+04  d E =-.900548E-13  mag=     1.0000

  free  energy   TOTEN  =     -1397.05628644 eV
  energy  without entropy=    -1397.05628644  energy(sigma->0) =    -1397.05628644
```

It has 1 electron more than the nominal charges would give. It started from PET-OMat's structure, with the bonds round one or two ions bent to hold the extra charge, slightly shaken. In 17 steps F fell by 0.57 eV, E0 ended at −1397.0563 eV, and the largest force ended at 0.025 eV/Å. The cell's moment is 1.00 μB. The relaxation and the second sampling of k took 18 min of wall time on 60 CPU cores.

Its atoms are Li 1 to 6, Al 7 to 12, Br 13 to 66, Er 67 to 73 and Pb 74 to 78. These are the relaxed atoms nearest to the defect, and any others that moved far or hold much spin, with the moments that VASP found in their spheres.

| Atom | From the defect (Å) | Offset x, y, z (Å) | Moved (Å) | Moment (μB) |
|---|---|---|---|---|
| Er73 (the defect's) | 0.00 | 0.00 0.00 0.00 | 0.25 | 0.34 |
| Br31 | 2.73 | −0.91 −2.32 1.11 | 0.17 | 0.01 |
| Br58 | 2.81 | 1.36 0.25 2.44 | 0.18 | 0.00 |
| Br35 | 2.82 | −1.90 1.47 1.47 | 0.28 | 0.06 |
| Br61 | 3.02 | 1.61 2.49 −0.60 | 0.32 | 0.00 |
| Br65 | 3.05 | 2.77 −0.99 −0.79 | 0.31 | 0.00 |
| Al9 | 3.07 | −2.89 0.83 −0.63 | 0.63 | 0.09 |
| Br32 | 3.12 | −0.43 −1.90 −2.44 | 0.27 | 0.00 |
| Br48 | 3.21 | −1.42 1.67 −2.34 | 0.38 | 0.06 |
| Al11 | 3.79 | 3.54 1.22 −0.61 | 0.18 | 0.00 |
| Li4 | 3.90 | 0.26 −1.88 3.41 | 0.11 | 0.00 |
| Li3 | 4.08 | −3.24 −1.14 2.21 | 0.02 | 0.00 |
| Br47 | 4.32 | −4.07 −1.28 −0.67 | 0.37 | 0.04 |
| Li5 | 4.47 | 3.70 −1.12 2.24 | 0.09 | 0.00 |
| Br43 | 5.28 | −4.66 2.35 −0.77 | 0.58 | 0.00 |

These pairs are much closer than any of their kind in the perfect crystal: Al–Er at 3.07 Å and Al–Er at 3.79 Å.

VASP's levels round the last filled one were these, in eV.

```
 spin component 1
 k-point     1 :       0.2300    0.2700   -0.2920
  band No.  band energies     occupation
    263      -0.5432      1.00000
    264      -0.5184      1.00000
    265      -0.4666      1.00000
    266      -0.3478      1.00000
    267      -0.3381      1.00000
    268       2.3773      1.00000
    269       3.7570      0.00000
    270       3.8960      0.00000
    271       3.9722      0.00000
    272       4.0298      0.00000
    273       4.1110      0.00000
    274       4.1237      0.00000
 spin component 2
 k-point     1 :       0.2300    0.2700   -0.2920
  band No.  band energies     occupation
    262      -0.5661      1.00000
    263      -0.5415      1.00000
    264      -0.5158      1.00000
    265      -0.4647      1.00000
    266      -0.3442      1.00000
    267      -0.3324      1.00000
    268       3.7454      0.00000
    269       3.8641      0.00000
    270       3.9094      0.00000
    271       3.9795      0.00000
    272       4.0383      0.00000
    273       4.1150      0.00000
```

The mean potential at the atoms differs from the perfect cell's so that +0.052 eV is added to each, and the perfect cell's highest filled level, −0.318 eV, is taken away. The shares are from VASP's projections on the atoms.

| Spin | Band | Level (eV) | Filling | Atoms spanned | Largest shares |
|---|---|---|---|---|---|
| up | 268 | 2.75 | 1.00 | 3.4 | Er73 50%, Al9 12%, Br48 12% |
| up | 269 | 4.13 | 0.00 | 9.4 | Pb75 21%, Pb78 18%, Pb77 15% |
| down | 267 | 0.04 | 1.00 | 12.1 | Br13 19%, Br40 12%, Pb76 9% |
| down | 268 | 4.12 | 0.00 | 11.2 | Pb75 20%, Pb77 14%, Pb78 14% |

E_defect − E_perfect = −1397.0563 − (−1417.5977) = 20.541 eV.

With the second sampling of k the same atoms gave this.

```
   1 F= -.13970385E+04 E0= -.13970385E+04  d E =-.610832E-30  mag=     1.0001
```

There the difference is −1397.0385 − (−1417.5708) = 20.532 eV. The error bar is √(0.009² + 0.001²), which is rounded to 0.01 eV.

Against the pure elements, with E_F = 0, E_f = 20.541 − (−33.663) + (−55.900) = −1.70 ± 0.01 eV. It becomes −1.70 − (−8.48) + (−3.17) = 3.62 eV when Br-rich and −1.70 − (−3.71) + (0.02) = 2.03 eV when Br-poor. The first start shown for this charge has a formation energy lower by 0.102 eV, and that one counts.

##### Charge −1

VASP printed this energy after each step of the relaxation, in eV, and then these last iterations.

```
   1 F= -.13924133E+04 E0= -.13924133E+04  d E =-.147018E-07
   1 F= -.13929289E+04 E0= -.13929289E+04  d E =-.139293E+04
   2 F= -.13931108E+04 E0= -.13931108E+04  d E =-.139311E+04
   3 F= -.13931963E+04 E0= -.13931963E+04  d E =-.139320E+04
   4 F= -.13932459E+04 E0= -.13932459E+04  d E =-.139325E+04
   5 F= -.13932915E+04 E0= -.13932915E+04  d E =-.139329E+04
   6 F= -.13933304E+04 E0= -.13933304E+04  d E =-.139333E+04
   7 F= -.13934012E+04 E0= -.13934012E+04  d E =-.139340E+04
   8 F= -.13935509E+04 E0= -.13935509E+04  d E =-.139355E+04
   9 F= -.13936945E+04 E0= -.13936945E+04  d E =-.139369E+04
  10 F= -.13933907E+04 E0= -.13933907E+04  d E =-.139339E+04
  11 F= -.13938237E+04 E0= -.13938237E+04  d E =-.139382E+04
  12 F= -.13938467E+04 E0= -.13938467E+04  d E =-.139385E+04
  13 F= -.13938558E+04 E0= -.13938558E+04  d E =-.139386E+04
  14 F= -.13938631E+04 E0= -.13938631E+04  d E =-.139386E+04
  15 F= -.13938681E+04 E0= -.13938681E+04  d E =-.139387E+04
  16 F= -.13938695E+04 E0= -.13938695E+04  d E =-.139387E+04
  17 F= -.13938710E+04 E0= -.13938710E+04  d E =-.139387E+04
  18 F= -.13938714E+04 E0= -.13938714E+04  d E =-.139387E+04
   1 F= -.13938722E+04 E0= -.13938722E+04  d E =-.157863E-21
   1 F= -.13935464E+04 E0= -.13935464E+04  d E =-.111706E-12
   1 F= -.13938710E+04 E0= -.13938710E+04  d E =-.141719E-18

       N       E                     dE             d eps       ncg     rms          rms(c)
...
DAV:  13    -0.139387472446E+04   -0.85957E-02   -0.10074E-01   984   0.787E-01    0.826E-01
DAV:  14    -0.139387381893E+04    0.90553E-03   -0.81886E-03   904   0.253E-01    0.671E-01
DAV:  15    -0.139387135643E+04    0.24625E-02   -0.41629E-03   888   0.203E-01    0.471E-01
DAV:  16    -0.139387140550E+04   -0.49072E-04   -0.16322E-02   856   0.246E-01    0.191E-01
DAV:  17    -0.139387106840E+04    0.33710E-03   -0.33651E-03   792   0.232E-01    0.160E-01
DAV:  18    -0.139387100890E+04    0.59506E-04   -0.64429E-04   408   0.101E-01
   1 F= -.13938710E+04 E0= -.13938710E+04  d E =-.141719E-18

  free  energy   TOTEN  =     -1393.87100890 eV
  energy  without entropy=    -1393.87100890  energy(sigma->0) =    -1393.87100890
```

It has 2 electrons more than the nominal charges would give. It started from the perfect crystal's positions, slightly shaken. In 22 steps F fell by 1.46 eV, E0 ended at −1393.8710 eV, and the largest force ended at 0.045 eV/Å. Its electrons are even in number, and this run had no unpaired spins. The relaxation and the second sampling of k took 67 min of wall time on 16 CPU cores.

Its atoms are Li 1 to 6, Al 7 to 12, Br 13 to 66, Er 67 to 73 and Pb 74 to 78. These are the relaxed atoms nearest to the defect, and any others that moved far.

| Atom | From the defect (Å) | Offset x, y, z (Å) | Moved (Å) |
|---|---|---|---|
| Er73 (the defect's) | 0.00 | 0.00 0.00 0.00 | 0.18 |
| Br52 | 2.75 | 0.62 2.43 −1.12 | 0.16 |
| Br62 | 2.81 | −1.17 −0.44 −2.52 | 0.19 |
| Br28 | 2.84 | 2.06 −1.30 −1.46 | 0.21 |
| Br60 | 2.92 | −2.69 0.98 0.62 | 0.37 |
| Br51 | 2.94 | −1.56 −2.45 0.51 | 0.41 |
| Br50 | 2.99 | 1.56 −1.58 2.00 | 0.42 |
| Br66 | 3.09 | 0.40 1.91 2.39 | 0.25 |
| Al8 | 3.56 | 3.36 −1.07 0.49 | 0.26 |
| Al12 | 3.77 | −3.54 −1.21 0.43 | 0.24 |
| Br24 | 3.84 | 3.57 1.18 0.79 | 0.49 |
| Er72 | 4.17 | −0.33 1.91 −3.69 | 0.07 |
| Br65 | 4.47 | −1.64 −0.74 4.09 | 0.08 |
| Al11 | 4.57 | −1.05 1.52 4.17 | 0.11 |
| Br33 | 5.52 | −2.18 5.03 0.64 | 0.50 |
| Pb75 | 7.18 | 7.17 0.22 0.39 | 0.59 |
| Br42 | 7.51 | 4.08 −6.27 0.63 | 0.33 |
| Br46 | 7.67 | −4.78 5.76 −1.67 | 0.33 |
| Al10 | 7.81 | −4.22 6.56 0.48 | 0.75 |
| Br14 | 7.91 | −5.03 5.50 2.64 | 0.42 |

These pairs are much closer than any of their kind in the perfect crystal: Al–Er at 3.56 Å and Al–Er at 3.77 Å.

VASP's levels round the last filled one were these, in eV.

```
 k-point     1 :       0.2300    0.2700   -0.2920
  band No.  band energies     occupation
    263      -0.4037      2.00000
    264      -0.3302      2.00000
    265      -0.2150      2.00000
    266      -0.0013      2.00000
    267       0.1672      2.00000
    268       2.6458      2.00000
    269       3.4819      0.00000
    270       3.5765      0.00000
    271       3.7165      0.00000
    272       3.8950      0.00000
    273       3.9529      0.00000
    274       4.0390      0.00000
```

The mean potential at the atoms differs from the perfect cell's so that +0.033 eV is added to each, and the perfect cell's highest filled level, −0.318 eV, is taken away. The shares are from VASP's projections on the atoms.

| Band | Level (eV) | Filling | Atoms spanned | Largest shares |
|---|---|---|---|---|
| 265 | 0.14 | 1.00 | 4.6 | Br14 37%, Br33 27%, Br46 5% |
| 266 | 0.35 | 1.00 | 2.8 | Br46 58%, Br34 11%, Br33 7% |
| 267 | 0.52 | 1.00 | 2.7 | Br46 56%, Br33 20%, Br26 12% |
| 268 | 3.00 | 1.00 | 4.6 | Pb75 41%, Al10 13%, Br46 13% |
| 269 | 3.83 | 0.00 | 1.7 | Er73 75%, Er72 7% |
| 270 | 3.93 | 0.00 | 1.8 | Er73 75%, Er72 4% |

An extra carrier sits on Pb75, 7.2 Å away, so this state is a polaron at a distance from the defect, and a nearer ion might bind it more strongly.

VASP's potentials at the atoms were these, in eV.

```
       1 -30.4671       2 -30.4355       3 -30.4993       4 -30.6939       5 -30.6863
       6 -30.6530       7 -83.1728       8 -83.0867       9 -83.0695      10 -81.6415
      11 -83.3559      12 -83.3030      13 -68.4843      14 -68.3592      15 -69.0292
      16 -68.6198      17 -69.5106      18 -68.9627      19 -68.4674      20 -69.0774
      21 -69.0065      22 -68.7486      23 -68.8582      24 -69.0953      25 -69.3484
      26 -68.0636      27 -68.6663      28 -69.7106      29 -69.6641      30 -69.5296
      31 -68.6713      32 -69.5002      33 -68.3966      34 -68.5397      35 -69.6183
      36 -69.0859      37 -68.6230      38 -68.9829      39 -68.7176      40 -68.3123
      41 -68.7796      42 -68.8434      43 -69.1300      44 -68.7684      45 -68.5163
      46 -67.7873      47 -69.5310      48 -69.2702      49 -68.6958      50 -69.8096
      51 -69.8998      52 -69.3804      53 -69.8136      54 -69.3026      55 -68.6858
      56 -69.2784      57 -68.8574      58 -68.7185      59 -68.9231      60 -69.9263
      61 -69.3484      62 -69.2648      63 -68.5586      64 -69.2203      65 -69.8196
      66 -69.9058      67 -41.6682      68 -41.3662      69 -41.4879      70 -41.5312
      71 -41.6077      72 -41.8964      73 -42.8351      74-102.5903      75-100.9419
      76-102.2950      77-102.1833      78-102.5197
```

Pb75, 7.2 Å away, lies 1.6 V from the far atoms' median. So the alignment leaves out Br26, Br30, Pb75, Al10 and Br46.

The point-charge model gives +0.220 eV for the images. Beyond 5.13 Å the 56 remaining far atoms' potentials differ from the model's by −0.029 V, with a scatter of 0.258 V. So E_corr = 0.220 − (−1)(−0.029) = +0.190 eV.

E_defect − E_perfect = −1393.8710 − (−1417.5977) = 23.727 eV.

With the second sampling of k the same atoms gave this.

```
   1 F= -.13938472E+04 E0= -.13938472E+04  d E =-.689458E-18
```

There the difference is −1393.8472 − (−1417.5708) = 23.724 eV. The error bar is √(0.003² + 0.258² + 0.002²), which is rounded to 0.26 eV.

Against the pure elements, with E_F = 0, E_f = 23.727 + (0.190) − (−33.663) + (−55.900) + (−1)(−0.732) = 2.41 ± 0.26 eV. It becomes 2.41 − (−8.48) + (−3.17) = 7.73 eV when Br-rich and 2.41 − (−3.71) + (0.02) = 6.13 eV when Br-poor.

##### Its transition levels

Its lowest states cross where E_F = (−1.80 − (−5.54))/1 = 3.74 eV, from +1 to 0 and E_F = (2.41 − (−1.80))/1 = 4.21 eV, from 0 to −1.

#### The Al vacancy, on site Al1

##### Charge +1

VASP printed this energy after each step of the relaxation, in eV, and then these last iterations.

```
   1 F= -.13997909E+04 E0= -.13997863E+04  d E =-.935826E-02  mag=     3.9957
   1 F= -.14023723E+04 E0= -.14023666E+04  d E =-.140237E+04  mag=     2.4835
   2 F= -.14029159E+04 E0= -.14029106E+04  d E =-.140292E+04  mag=     2.6919
   3 F= -.14031413E+04 E0= -.14031353E+04  d E =-.140314E+04  mag=     3.0071
   4 F= -.14032436E+04 E0= -.14032378E+04  d E =-.140324E+04  mag=     3.0104
   5 F= -.14033213E+04 E0= -.14033158E+04  d E =-.140332E+04  mag=     2.9887
   6 F= -.14034976E+04 E0= -.14034976E+04  d E =-.140350E+04  mag=     2.3108
   7 F= -.14035962E+04 E0= -.14035962E+04  d E =-.140360E+04  mag=     1.9973
   8 F= -.14037275E+04 E0= -.14037275E+04  d E =-.140373E+04  mag=     1.9965
   9 F= -.14038512E+04 E0= -.14038512E+04  d E =-.140385E+04  mag=     2.0078
  10 F= -.14039120E+04 E0= -.14039120E+04  d E =-.140391E+04  mag=     2.0047
  11 F= -.14039600E+04 E0= -.14039600E+04  d E =-.140396E+04  mag=     1.9955
  12 F= -.14039783E+04 E0= -.14039783E+04  d E =-.140398E+04  mag=     1.9976
  13 F= -.14039908E+04 E0= -.14039908E+04  d E =-.140399E+04  mag=     2.0033
  14 F= -.14040039E+04 E0= -.14040039E+04  d E =-.140400E+04  mag=     1.9978
  15 F= -.14040154E+04 E0= -.14040154E+04  d E =-.140402E+04  mag=     1.9992
  16 F= -.14040332E+04 E0= -.14040332E+04  d E =-.140403E+04  mag=     1.9996
  17 F= -.14040470E+04 E0= -.14040470E+04  d E =-.140405E+04  mag=     1.9956
  18 F= -.14040603E+04 E0= -.14040603E+04  d E =-.140406E+04  mag=     2.0023
  19 F= -.14040688E+04 E0= -.14040688E+04  d E =-.140407E+04  mag=     1.9992
  20 F= -.14040779E+04 E0= -.14040779E+04  d E =-.140408E+04  mag=     1.9983
  21 F= -.14040873E+04 E0= -.14040873E+04  d E =-.140409E+04  mag=     2.0000
  22 F= -.14040936E+04 E0= -.14040936E+04  d E =-.140409E+04  mag=     2.0000
  23 F= -.14040982E+04 E0= -.14040982E+04  d E =-.140410E+04  mag=     1.9990
  24 F= -.14041013E+04 E0= -.14041013E+04  d E =-.140410E+04  mag=     2.0000
   1 F= -.14041036E+04 E0= -.14041036E+04  d E =-.963789E-25  mag=     2.0000

       N       E                     dE             d eps       ncg     rms          rms(c)
...
DAV:   4    -0.140410734530E+04    0.28525E-02   -0.23414E-01  1965   0.110E+00    0.652E-01
DAV:   5    -0.140410765026E+04   -0.30496E-03   -0.35481E-02  2025   0.509E-01    0.539E-01
DAV:   6    -0.140410592097E+04    0.17293E-02   -0.42288E-03  1755   0.213E-01    0.199E-01
DAV:   7    -0.140410392672E+04    0.19942E-02   -0.55236E-03  1785   0.222E-01    0.902E-02
DAV:   8    -0.140410370764E+04    0.21908E-03   -0.31520E-03  1725   0.147E-01    0.152E-01
DAV:   9    -0.140410358454E+04    0.12310E-03   -0.73940E-04  1050   0.891E-02
   1 F= -.14041036E+04 E0= -.14041036E+04  d E =-.963789E-25  mag=     2.0000

  free  energy   TOTEN  =     -1404.10358454 eV
  energy  without entropy=    -1404.10358454  energy(sigma->0) =    -1404.10358454
```

It has 4 holes more than the nominal charges would give. It started from the perfect crystal's positions, with the bonds round one or two ions bent to hold the extra charge, slightly shaken. In 26 steps F fell by 4.31 eV, E0 ended at −1404.1036 eV, and the largest force ended at 0.029 eV/Å. The cell's moment is 2.00 μB. The relaxation and the second sampling of k took 37 min of wall time on 60 CPU cores.

Its atoms are Li 1 to 6, Al 7 to 11, Br 12 to 65, Er 66 to 71 and Pb 72 to 77. These are the relaxed atoms nearest to the defect, and any others that moved far or hold much spin, with the moments that VASP found in their spheres.

| Atom | From the defect (Å) | Offset x, y, z (Å) | Moved (Å) | Moment (μB) |
|---|---|---|---|---|
| Br65 | 0.81 | 0.17 0.16 −0.78 | 1.68 | 0.26 |
| Br60 | 1.97 | −0.54 1.54 1.11 | 1.75 | 0.10 |
| Br64 | 2.74 | −0.68 −2.66 −0.12 | 0.42 | 0.38 |
| Br52 | 3.21 | 1.14 −0.46 2.97 | 1.16 | 0.37 |
| Li5 | 3.62 | −0.01 −2.68 2.42 | 0.50 | 0.00 |
| Pb72 | 3.69 | 3.31 −1.20 1.11 | 0.44 | 0.01 |
| Pb76 | 3.76 | −3.40 −1.44 0.71 | 0.12 | 0.00 |
| Br59 | 4.15 | −2.12 −0.78 −3.48 | 0.17 | 0.00 |
| Br57 | 4.16 | −2.34 −1.10 3.26 | 0.12 | 0.00 |
| Br49 | 4.53 | 2.73 −3.06 −1.92 | 0.32 | 0.00 |
| Br62 | 4.54 | −1.10 2.89 3.32 | 0.16 | 0.00 |
| Pb77 | 4.75 | 0.73 −1.78 −4.34 | 0.20 | 0.00 |
| Br30 | 4.79 | 2.44 3.73 1.77 | 0.08 | 0.00 |
| Br32 | 4.87 | −0.79 3.15 −3.63 | 0.03 | 0.00 |
| Br54 | 5.93 | 1.47 −2.09 5.35 | 0.30 | 0.28 |
| Li2 | 6.98 | −3.57 4.41 4.06 | 0.32 | 0.00 |

These pairs are much closer than any of their kind in the perfect crystal: Br–Br at 2.45 Å, Br–Br at 2.65 Å, Br–Br at 2.90 Å and Br–Br at 3.01 Å.

VASP's levels round the last filled one were these, in eV.

```
 spin component 1
 k-point     1 :       0.2300    0.2700   -0.2920
  band No.  band energies     occupation
    264      -0.6093      1.00000
    265      -0.5666      1.00000
    266      -0.5251      1.00000
    267      -0.4488      1.00000
    268      -0.4368      1.00000
    269      -0.2124      1.00000
    270       1.5968      0.00000
    271       3.8195      0.00000
    272       3.8993      0.00000
    273       3.9471      0.00000
    274       3.9881      0.00000
    275       4.0568      0.00000
 spin component 2
 k-point     1 :       0.2300    0.2700   -0.2920
  band No.  band energies     occupation
    262      -0.6140      1.00000
    263      -0.5880      1.00000
    264      -0.5466      1.00000
    265      -0.4947      1.00000
    266      -0.4427      1.00000
    267      -0.4041      1.00000
    268       0.1735      0.00000
    269       0.6740      0.00000
    270       1.7171      0.00000
    271       3.8234      0.00000
    272       3.9059      0.00000
    273       3.9557      0.00000
```

The mean potential at the atoms differs from the perfect cell's so that +0.122 eV is added to each, and the perfect cell's highest filled level, −0.318 eV, is taken away. The shares are from VASP's projections on the atoms.

| Spin | Band | Level (eV) | Filling | Atoms spanned | Largest shares |
|---|---|---|---|---|---|
| up | 269 | 0.23 | 1.00 | 5.5 | Br52 30%, Br54 25%, Br60 12% |
| up | 270 | 2.04 | 0.00 | 3.1 | Br60 46%, Br65 28%, Br62 18% |
| down | 267 | 0.04 | 1.00 | 10.5 | Br57 22%, Br52 14%, Br21 10% |
| down | 268 | 0.61 | 0.00 | 3 | Br64 47%, Br65 32%, Br24 7% |
| down | 269 | 1.11 | 0.00 | 3.1 | Br52 45%, Br54 33%, Br60 8% |
| down | 270 | 2.16 | 0.00 | 3.1 | Br60 45%, Br65 30%, Br62 16% |

VASP's potentials at the atoms were these, in eV.

```
       1 -30.3678       2 -30.4682       3 -30.6513       4 -30.5008       5 -30.3773
       6 -30.4445       7 -82.9740       8 -82.9334       9 -82.9728      10 -82.8871
      11 -82.9109      12 -68.4485      13 -69.2372      14 -69.2061      15 -68.8676
      16 -69.4473      17 -69.0806      18 -68.5189      19 -69.0991      20 -68.9910
      21 -68.5800      22 -68.9463      23 -69.3187      24 -69.2484      25 -68.8900
      26 -68.6839      27 -69.3422      28 -69.3961      29 -69.2548      30 -68.6678
      31 -69.2362      32 -69.2280      33 -68.8959      34 -69.4522      35 -69.2038
      36 -68.6420      37 -69.0465      38 -68.8049      39 -68.5095      40 -68.8055
      41 -69.3239      42 -69.0725      43 -68.9266      44 -68.4729      45 -69.2128
      46 -69.5053      47 -69.2491      48 -68.5736      49 -69.2986      50 -69.3164
      51 -68.9968      52 -69.4835      53 -69.1495      54 -69.3170      55 -69.2272
      56 -68.9426      57 -68.4798      58 -69.0722      59 -69.3383      60 -70.6296
      61 -69.0967      62 -69.6292      63 -69.2458      64 -69.6680      65 -70.5162
      66 -41.7080      67 -41.6316      68 -41.4924      69 -41.6863      70 -41.8692
      71 -41.7982      72-102.3235      73-102.5266      74-102.3039      75-102.5790
      76-102.3940      77-102.6462
```

The point-charge model gives +0.220 eV for the images. Beyond 5.13 Å the 62 far atoms' potentials differ from the model's by +0.137 V, with a scatter of 0.143 V. So E_corr = 0.220 − (+1)(0.137) = +0.083 eV.

E_defect − E_perfect = −1404.1036 − (−1417.5977) = 13.494 eV.

With the second sampling of k the same atoms gave this.

```
   1 F= -.14040978E+04 E0= -.14040978E+04  d E =-.229610E-31  mag=     2.0000
```

There the difference is −1404.0979 − (−1417.5708) = 13.473 eV. The error bar is √(0.021² + 0.143² + 0.002²), which is rounded to 0.15 eV.

Against the pure elements, with E_F = 0, E_f = 13.494 + (0.083) + (−6.666) + (+1)(−0.732) = 6.18 ± 0.15 eV. It becomes 6.18 + (−5.13) = 1.05 eV when Br-rich and 6.18 + (−0.36) = 5.82 eV when Br-poor.

##### Charge 0, from the atoms of charge −1

VASP printed this energy after each step of the relaxation, in eV, and then these last iterations.

```
   1 F= -.14032087E+04 E0= -.14032046E+04  d E =-.821701E-02  mag=     1.2438
   1 F= -.14034694E+04 E0= -.14034694E+04  d E =-.140347E+04  mag=     0.9998
   2 F= -.14037357E+04 E0= -.14037357E+04  d E =-.140374E+04  mag=     1.0003
   3 F= -.14037657E+04 E0= -.14037657E+04  d E =-.140377E+04  mag=     0.9996
   4 F= -.14040079E+04 E0= -.14040079E+04  d E =-.140401E+04  mag=     1.0002
   5 F= -.14040979E+04 E0= -.14040979E+04  d E =-.140410E+04  mag=     1.0001
   6 F= -.14041643E+04 E0= -.14041643E+04  d E =-.140416E+04  mag=     0.9999
   7 F= -.14041875E+04 E0= -.14041875E+04  d E =-.140419E+04  mag=     1.0000
   8 F= -.14042032E+04 E0= -.14042032E+04  d E =-.140420E+04  mag=     1.0001
   9 F= -.14042161E+04 E0= -.14042161E+04  d E =-.140422E+04  mag=     1.0000
  10 F= -.14042255E+04 E0= -.14042255E+04  d E =-.140423E+04  mag=     1.0000
  11 F= -.14042330E+04 E0= -.14042330E+04  d E =-.140423E+04  mag=     1.0001
  12 F= -.14042384E+04 E0= -.14042384E+04  d E =-.140424E+04  mag=     1.0000
  13 F= -.14042466E+04 E0= -.14042466E+04  d E =-.140425E+04  mag=     1.0000
  14 F= -.14042574E+04 E0= -.14042574E+04  d E =-.140426E+04  mag=     1.0000
  15 F= -.14042755E+04 E0= -.14042755E+04  d E =-.140428E+04  mag=     1.0000
  16 F= -.14042861E+04 E0= -.14042861E+04  d E =-.140429E+04  mag=     1.0000
  17 F= -.14042966E+04 E0= -.14042966E+04  d E =-.140430E+04  mag=     1.0000
  18 F= -.14043057E+04 E0= -.14043057E+04  d E =-.140431E+04  mag=     1.0000
  19 F= -.14043154E+04 E0= -.14043154E+04  d E =-.140432E+04  mag=     1.0000
  20 F= -.14043194E+04 E0= -.14043194E+04  d E =-.140432E+04  mag=     1.0000
  21 F= -.14043294E+04 E0= -.14043294E+04  d E =-.140433E+04  mag=     1.0000
  22 F= -.14043338E+04 E0= -.14043338E+04  d E =-.140433E+04  mag=     1.0000
  23 F= -.14043367E+04 E0= -.14043367E+04  d E =-.140434E+04  mag=     1.0000
  24 F= -.14043423E+04 E0= -.14043423E+04  d E =-.140434E+04  mag=     1.0000
  25 F= -.14043438E+04 E0= -.14043438E+04  d E =-.140434E+04  mag=     1.0000
   1 F= -.14043453E+04 E0= -.14043453E+04  d E =-.171578E-15  mag=     1.0000
   1 F= -.14043289E+04 E0= -.14043289E+04  d E =-.587611E-38  mag=     0.9999
   1 F= -.14043467E+04 E0= -.14043467E+04  d E =-.728049E-27  mag=     1.0000

       N       E                     dE             d eps       ncg     rms          rms(c)
...
DAV:  14    -0.140434713152E+04    0.15506E-03   -0.32286E-04   690   0.117E-01    0.204E-01
DAV:  15    -0.140434682370E+04    0.30783E-03   -0.25776E-04   660   0.110E-01    0.172E-01
DAV:  16    -0.140434722216E+04   -0.39846E-03   -0.93789E-03  1845   0.210E-01    0.262E-01
DAV:  17    -0.140434694221E+04    0.27994E-03   -0.17950E-03  1590   0.129E-01    0.213E-01
DAV:  18    -0.140434665574E+04    0.28647E-03   -0.19252E-04   660   0.647E-02    0.170E-01
DAV:  19    -0.140434666631E+04   -0.10569E-04   -0.11380E-04   660   0.982E-02
   1 F= -.14043467E+04 E0= -.14043467E+04  d E =-.728049E-27  mag=     1.0000

  free  energy   TOTEN  =     -1404.34666631 eV
  energy  without entropy=    -1404.34666631  energy(sigma->0) =    -1404.34666631
```

It has 3 holes more than the nominal charges would give. It started from an earlier relaxed structure of charge −1, whose atoms had ended in other places. In 29 steps F fell by 1.14 eV, E0 ended at −1404.3467 eV, and the largest force ended at 0.033 eV/Å. The cell's moment is 1.00 μB. The relaxation and the second sampling of k took 38 min of wall time on 60 CPU cores.

Its atoms are Li 1 to 6, Al 7 to 11, Br 12 to 65, Er 66 to 71 and Pb 72 to 77. These are the relaxed atoms nearest to the defect, and any others that moved far or hold much spin, with the moments that VASP found in their spheres.

| Atom | From the defect (Å) | Offset x, y, z (Å) | Moved (Å) | Moment (μB) |
|---|---|---|---|---|
| Br60 | 1.52 | −0.35 1.29 0.72 | 1.66 | 0.00 |
| Br65 | 2.10 | 1.02 −0.73 −1.68 | 1.29 | 0.36 |
| Br52 | 2.45 | 1.52 0.33 1.90 | 0.42 | 0.00 |
| Br64 | 2.63 | −0.64 −2.54 −0.12 | 0.31 | 0.35 |
| Pb76 | 3.39 | −3.11 −1.09 0.82 | 0.50 | 0.00 |
| Pb72 | 3.69 | 3.27 −1.68 0.27 | 0.65 | 0.00 |
| Li5 | 3.70 | 0.08 −2.50 2.73 | 0.18 | 0.00 |
| Br57 | 4.03 | −2.02 −0.91 3.36 | 0.28 | 0.00 |
| Br59 | 4.22 | −2.08 −0.88 −3.57 | 0.26 | 0.00 |
| Br32 | 4.80 | −0.82 3.15 −3.52 | 0.09 | 0.00 |
| Br48 | 4.80 | 2.25 −3.86 1.75 | 0.22 | 0.00 |
| Br62 | 4.85 | −1.01 3.06 3.62 | 0.27 | 0.00 |
| Pb77 | 4.95 | 0.71 −2.04 −4.45 | 0.47 | 0.00 |
| Br21 | 5.02 | 3.97 −0.75 2.98 | 0.88 | 0.00 |
| Br30 | 5.17 | 2.59 4.09 1.82 | 0.41 | 0.01 |
| Br49 | 5.34 | 2.91 −3.90 −2.19 | 0.61 | 0.00 |
| Br51 | 5.57 | 1.65 0.60 −5.28 | 0.32 | 0.01 |
| Br50 | 5.87 | −1.06 −4.54 −3.58 | 0.34 | 0.00 |
| Li1 | 8.36 | 7.46 −2.53 2.79 | 0.40 | 0.00 |

These pairs are much closer than any of their kind in the perfect crystal: Br–Br at 2.41 Å, Br–Br at 2.89 Å and Br–Br at 2.91 Å.

VASP's levels round the last filled one were these, in eV.

```
 spin component 1
 k-point     1 :       0.2300    0.2700   -0.2920
  band No.  band energies     occupation
    264      -0.5850      1.00000
    265      -0.5613      1.00000
    266      -0.5085      1.00000
    267      -0.4691      1.00000
    268      -0.4367      1.00000
    269      -0.2196      1.00000
    270       1.9488      0.00000
    271       3.6878      0.00000
    272       3.8724      0.00000
    273       3.9412      0.00000
    274       3.9650      0.00000
    275       4.0448      0.00000
 spin component 2
 k-point     1 :       0.2300    0.2700   -0.2920
  band No.  band energies     occupation
    263      -0.5908      1.00000
    264      -0.5704      1.00000
    265      -0.4828      1.00000
    266      -0.4494      1.00000
    267      -0.4149      1.00000
    268      -0.1825      1.00000
    269       0.6082      0.00000
    270       1.9489      0.00000
    271       3.6914      0.00000
    272       3.8772      0.00000
    273       3.9434      0.00000
    274       3.9696      0.00000
```

The mean potential at the atoms differs from the perfect cell's so that +0.104 eV is added to each, and the perfect cell's highest filled level, −0.318 eV, is taken away. The shares are from VASP's projections on the atoms.

| Spin | Band | Level (eV) | Filling | Atoms spanned | Largest shares |
|---|---|---|---|---|---|
| up | 269 | 0.20 | 1.00 | 4.6 | Br60 41%, Br62 17%, Br65 14% |
| up | 270 | 2.37 | 0.00 | 2.7 | Br52 45%, Br60 38%, Br21 15% |
| down | 268 | 0.24 | 1.00 | 4.6 | Br60 40%, Br65 18%, Br62 14% |
| down | 269 | 1.03 | 0.00 | 2.3 | Br65 47%, Br64 47% |
| down | 270 | 2.37 | 0.00 | 2.7 | Br52 45%, Br60 38%, Br21 15% |

E_defect − E_perfect = −1404.3467 − (−1417.5977) = 13.251 eV.

With the second sampling of k the same atoms gave this.

```
   1 F= -.14043358E+04 E0= -.14043358E+04  d E =-.395194E-11  mag=     1.0000
```

There the difference is −1404.3358 − (−1417.5708) = 13.235 eV. The error bar is √(0.016² + 0.003²), which is rounded to 0.02 eV.

Against the pure elements, with E_F = 0, E_f = 13.251 + (−6.666) = 6.58 ± 0.02 eV. It becomes 6.58 + (−5.13) = 1.45 eV when Br-rich and 6.58 + (−0.36) = 6.23 eV when Br-poor.

##### Charge 0, another start, from Al2

VASP printed this energy after each step of the relaxation, in eV, and then these last iterations.

```
   1 F= -.14035980E+04 E0= -.14035977E+04  d E =-.536605E-03  mag=     0.9997
   1 F= -.14037408E+04 E0= -.14037405E+04  d E =-.140374E+04  mag=     1.0004
   2 F= -.14037922E+04 E0= -.14037920E+04  d E =-.140379E+04  mag=     1.0001
   3 F= -.14038191E+04 E0= -.14038190E+04  d E =-.140382E+04  mag=     1.0002
   4 F= -.14038293E+04 E0= -.14038293E+04  d E =-.140383E+04  mag=     0.9997
   5 F= -.14038362E+04 E0= -.14038362E+04  d E =-.140384E+04  mag=     1.0005
   6 F= -.14038416E+04 E0= -.14038416E+04  d E =-.140384E+04  mag=     1.0002
   7 F= -.14038448E+04 E0= -.14038448E+04  d E =-.140384E+04  mag=     0.9994
   8 F= -.14038464E+04 E0= -.14038464E+04  d E =-.140385E+04  mag=     1.0001
   9 F= -.14038502E+04 E0= -.14038502E+04  d E =-.140385E+04  mag=     1.0000
  10 F= -.14038564E+04 E0= -.14038564E+04  d E =-.140386E+04  mag=     0.9998
  11 F= -.14038625E+04 E0= -.14038625E+04  d E =-.140386E+04  mag=     1.0002
  12 F= -.14038931E+04 E0= -.14038931E+04  d E =-.140389E+04  mag=     1.0002
  13 F= -.14039325E+04 E0= -.14039325E+04  d E =-.140393E+04  mag=     1.0000
  14 F= -.14038139E+04 E0= -.14038139E+04  d E =-.140381E+04  mag=     0.9999
  15 F= -.14039830E+04 E0= -.14039830E+04  d E =-.140398E+04  mag=     0.9999
  16 F= -.14040584E+04 E0= -.14040584E+04  d E =-.140406E+04  mag=     0.9996
  17 F= -.14040983E+04 E0= -.14040983E+04  d E =-.140410E+04  mag=     1.0000
  18 F= -.14041256E+04 E0= -.14041256E+04  d E =-.140413E+04  mag=     1.0003
  19 F= -.14041362E+04 E0= -.14041362E+04  d E =-.140414E+04  mag=     1.0000
  20 F= -.14041436E+04 E0= -.14041436E+04  d E =-.140414E+04  mag=     1.0001
  21 F= -.14041492E+04 E0= -.14041492E+04  d E =-.140415E+04  mag=     1.0002
  22 F= -.14041532E+04 E0= -.14041532E+04  d E =-.140415E+04  mag=     1.0001
  23 F= -.14041566E+04 E0= -.14041566E+04  d E =-.140416E+04  mag=     1.0001
   1 F= -.14041593E+04 E0= -.14041593E+04  d E =-.105640E-20  mag=     1.0000
   1 F= -.14041265E+04 E0= -.14041265E+04  d E =-.323535E-31  mag=     1.0000
   1 F= -.14041595E+04 E0= -.14041595E+04  d E =-.339721E-25  mag=     1.0000

       N       E                     dE             d eps       ncg     rms          rms(c)
...
DAV:  10    -0.140416168917E+04    0.56636E-02   -0.77343E-03  1785   0.430E-01    0.171E-01
DAV:  11    -0.140415909806E+04    0.25911E-02   -0.23980E-02  2115   0.480E-01    0.222E-01
DAV:  12    -0.140416071090E+04   -0.16128E-02   -0.19578E-02  1815   0.293E-01    0.321E-01
DAV:  13    -0.140415980915E+04    0.90175E-03   -0.14329E-03  1455   0.130E-01    0.211E-01
DAV:  14    -0.140415943828E+04    0.37087E-03   -0.31399E-03  1725   0.138E-01    0.672E-02
DAV:  15    -0.140415945819E+04   -0.19911E-04   -0.51356E-04   900   0.892E-02
   1 F= -.14041595E+04 E0= -.14041595E+04  d E =-.339721E-25  mag=     1.0000

  free  energy   TOTEN  =     -1404.15945819 eV
  energy  without entropy=    -1404.15945819  energy(sigma->0) =    -1404.15945819
```

It has 3 holes more than the nominal charges would give. It started from PET-OMat's structure, slightly shaken. In 27 steps F fell by 0.56 eV, E0 ended at −1404.1595 eV, and the largest force ended at 0.067 eV/Å. The cell's moment is 1.00 μB. The relaxation and the second sampling of k took 23 min of wall time on 60 CPU cores.

Its atoms are Li 1 to 6, Al 7 to 11, Br 12 to 65, Er 66 to 71 and Pb 72 to 77. These are the relaxed atoms nearest to the defect, and any others that moved far or hold much spin, with the moments that VASP found in their spheres.

| Atom | From the defect (Å) | Offset x, y, z (Å) | Moved (Å) | Moment (μB) |
|---|---|---|---|---|
| Br50 | 1.74 | 1.26 −1.20 0.08 | 0.61 | 0.36 |
| Br31 | 1.88 | −1.23 −0.39 1.36 | 0.44 | 0.33 |
| Br63 | 2.44 | −0.42 1.60 −1.79 | 1.97 | 0.00 |
| Br59 | 2.77 | 0.46 2.73 0.05 | 0.58 | 0.00 |
| Pb77 | 3.47 | 3.27 0.98 −0.66 | 0.36 | 0.00 |
| Pb75 | 3.59 | −3.28 1.41 −0.37 | 0.37 | 0.00 |
| Br64 | 3.99 | 2.05 0.57 3.38 | 0.13 | 0.00 |
| Br61 | 4.30 | 2.49 0.70 −3.43 | 0.25 | 0.00 |
| Pb76 | 4.54 | −0.86 1.31 4.26 | 0.25 | 0.00 |
| Br22 | 4.66 | 0.94 −2.88 −3.54 | 0.04 | 0.00 |
| Br24 | 4.89 | 0.80 −3.18 3.63 | 0.02 | 0.00 |
| Br47 | 4.93 | −2.82 3.47 2.06 | 0.18 | 0.00 |
| Br51 | 5.01 | −2.72 −3.84 −1.74 | 0.16 | 0.01 |
| Br32 | 5.19 | −5.03 −1.27 0.07 | 0.21 | 0.00 |
| Br33 | 5.27 | −2.91 4.08 −1.64 | 0.52 | 0.00 |
| Br43 | 5.33 | −4.29 0.79 −3.06 | 0.39 | 0.00 |

These pairs are much closer than any of their kind in the perfect crystal: Br–Br at 2.33 Å and Br–Br at 2.91 Å.

VASP's levels round the last filled one were these, in eV.

```
 spin component 1
 k-point     1 :       0.2300    0.2700   -0.2920
  band No.  band energies     occupation
    264      -0.5250      1.00000
    265      -0.5100      1.00000
    266      -0.4734      1.00000
    267      -0.4575      1.00000
    268      -0.4072      1.00000
    269      -0.1936      1.00000
    270       1.3411      0.00000
    271       3.5609      0.00000
    272       3.7612      0.00000
    273       3.8705      0.00000
    274       3.9158      0.00000
    275       3.9908      0.00000
 spin component 2
 k-point     1 :       0.2300    0.2700   -0.2920
  band No.  band energies     occupation
    263      -0.5432      1.00000
    264      -0.5169      1.00000
    265      -0.4794      1.00000
    266      -0.4121      1.00000
    267      -0.3770      1.00000
    268      -0.3419      1.00000
    269       0.9606      0.00000
    270       1.3414      0.00000
    271       3.5711      0.00000
    272       3.7744      0.00000
    273       3.8739      0.00000
    274       3.9261      0.00000
```

The mean potential at the atoms differs from the perfect cell's so that +0.114 eV is added to each, and the perfect cell's highest filled level, −0.318 eV, is taken away. The shares are from VASP's projections on the atoms.

| Spin | Band | Level (eV) | Filling | Atoms spanned | Largest shares |
|---|---|---|---|---|---|
| up | 269 | 0.24 | 1.00 | 2.9 | Br31 42%, Br50 41% |
| up | 270 | 1.77 | 0.00 | 2.3 | Br63 47%, Br59 46%, Br56 3% |
| up | 271 | 3.99 | 0.00 | 5.9 | Pb77 37%, Pb75 16%, Br27 6% |
| down | 268 | 0.09 | 1.00 | 5.9 | Br50 31%, Br31 24%, Br57 8% |
| down | 269 | 1.39 | 0.00 | 2.4 | Br50 48%, Br31 44% |
| down | 270 | 1.77 | 0.00 | 2.3 | Br63 47%, Br59 46%, Br56 3% |

E_defect − E_perfect = −1404.1595 − (−1417.5977) = 13.438 eV.

With the second sampling of k the same atoms gave this.

```
   1 F= -.14041441E+04 E0= -.14041441E+04  d E =-.128182E-29  mag=     1.0000
```

There the difference is −1404.1441 − (−1417.5708) = 13.427 eV. The error bar is √(0.012² + 0.003²), which is rounded to 0.01 eV.

Against the pure elements, with E_F = 0, E_f = 13.438 + (−6.666) = 6.77 ± 0.01 eV. It becomes 6.77 + (−5.13) = 1.64 eV when Br-rich and 6.77 + (−0.36) = 6.42 eV when Br-poor. The first start shown for this charge has a formation energy lower by 0.187 eV, and that one counts.

##### Charge 0, another start

VASP printed this energy after each step of the relaxation, in eV, and then these last iterations.

```
   1 F= -.14022863E+04 E0= -.14022863E+04  d E =-.387193E-04  mag=     1.0001
   1 F= -.14034591E+04 E0= -.14034591E+04  d E =-.140346E+04  mag=     0.9971
   2 F= -.14038060E+04 E0= -.14038060E+04  d E =-.140381E+04  mag=     1.0017
   3 F= -.14039447E+04 E0= -.14039447E+04  d E =-.140394E+04  mag=     1.0004
   4 F= -.14039931E+04 E0= -.14039931E+04  d E =-.140399E+04  mag=     0.9996
   5 F= -.14040142E+04 E0= -.14040142E+04  d E =-.140401E+04  mag=     1.0010
   6 F= -.14040256E+04 E0= -.14040256E+04  d E =-.140403E+04  mag=     0.9999
   7 F= -.14040349E+04 E0= -.14040349E+04  d E =-.140403E+04  mag=     1.0004
   8 F= -.14040406E+04 E0= -.14040406E+04  d E =-.140404E+04  mag=     1.0000
   9 F= -.14040437E+04 E0= -.14040437E+04  d E =-.140404E+04  mag=     1.0001
  10 F= -.14040459E+04 E0= -.14040459E+04  d E =-.140405E+04  mag=     0.9997
  11 F= -.14040475E+04 E0= -.14040475E+04  d E =-.140405E+04  mag=     0.9999
  12 F= -.14040485E+04 E0= -.14040485E+04  d E =-.140405E+04  mag=     1.0004
   1 F= -.14040492E+04 E0= -.14040492E+04  d E =-.957761E-22  mag=     1.0000

       N       E                     dE             d eps       ncg     rms          rms(c)
...
DAV:   6    -0.140405244811E+04    0.16966E-02   -0.91333E-03  1752   0.257E-01    0.238E-01
DAV:   7    -0.140405025482E+04    0.21933E-02   -0.60892E-03  1736   0.224E-01    0.134E-01
DAV:   8    -0.140404942604E+04    0.82878E-03   -0.35858E-03  1664   0.188E-01    0.134E-01
DAV:   9    -0.140404945891E+04   -0.32869E-04   -0.34530E-03  1616   0.131E-01    0.987E-02
DAV:  10    -0.140404928200E+04    0.17691E-03   -0.19660E-04   688   0.889E-02    0.728E-02
DAV:  11    -0.140404915058E+04    0.13141E-03   -0.30380E-04   736   0.102E-01
   1 F= -.14040492E+04 E0= -.14040492E+04  d E =-.957761E-22  mag=     1.0000

  free  energy   TOTEN  =     -1404.04915058 eV
  energy  without entropy=    -1404.04915058  energy(sigma->0) =    -1404.04915058
```

It has 3 holes more than the nominal charges would give. It started from PET-MAD's structure, with the bonds round one or two ions bent to hold the extra charge, slightly shaken. In 14 steps F fell by 1.76 eV, E0 ended at −1404.0492 eV, and the largest force ended at 0.043 eV/Å. The cell's moment is 1.00 μB. The relaxation and the second sampling of k took 49 min of wall time on 16 CPU cores.

Its atoms are Li 1 to 6, Al 7 to 11, Br 12 to 65, Er 66 to 71 and Pb 72 to 77. These are the relaxed atoms nearest to the defect, and any others that moved far or hold much spin, with the moments that VASP found in their spheres.

| Atom | From the defect (Å) | Offset x, y, z (Å) | Moved (Å) | Moment (μB) |
|---|---|---|---|---|
| Br65 | 1.93 | 1.37 0.25 −1.33 | 0.42 | 0.35 |
| Br52 | 1.96 | 1.16 0.22 1.57 | 0.47 | 0.35 |
| Br60 | 2.76 | −2.60 0.92 0.04 | 0.91 | 0.00 |
| Br64 | 2.80 | −0.87 −2.65 0.19 | 0.59 | 0.00 |
| Pb76 | 3.40 | −2.88 −1.34 1.21 | 0.75 | 0.00 |
| Li5 | 3.71 | 0.32 −2.53 2.69 | 0.31 | 0.00 |
| Pb72 | 3.77 | 3.44 −1.38 0.66 | 0.16 | 0.00 |
| Br59 | 4.01 | −1.98 −0.62 −3.43 | 0.06 | 0.00 |
| Br57 | 4.33 | −2.14 −0.87 3.66 | 0.43 | 0.00 |
| Pb77 | 4.37 | 0.87 −1.52 −4.01 | 0.27 | 0.01 |
| Br62 | 4.56 | −0.90 2.90 3.40 | 0.21 | 0.00 |
| Br32 | 4.80 | −0.80 3.10 −3.57 | 0.07 | 0.00 |
| Br48 | 4.80 | 2.35 −3.79 1.80 | 0.13 | 0.00 |
| Br49 | 4.91 | 2.85 −3.48 −1.97 | 0.12 | 0.00 |
| Br30 | 5.10 | 2.65 4.02 1.68 | 0.43 | 0.00 |
| Li3 | 6.06 | 0.03 5.29 2.95 | 0.31 | 0.00 |
| Li4 | 6.55 | −3.39 −3.36 4.48 | 0.36 | 0.00 |

These pairs are much closer than any of their kind in the perfect crystal: Br–Br at 2.91 Å.

VASP's levels round the last filled one were these, in eV.

```
 spin component 1
 k-point     1 :       0.2300    0.2700   -0.2920
  band No.  band energies     occupation
    264      -0.6275      1.00000
    265      -0.5999      1.00000
    266      -0.5086      1.00000
    267      -0.4434      1.00000
    268      -0.3655      1.00000
    269      -0.2778      1.00000
    270       0.4884      0.00000
    271       3.7203      0.00000
    272       3.9635      0.00000
    273       4.0195      0.00000
    274       4.0345      0.00000
    275       4.0692      0.00000
 spin component 2
 k-point     1 :       0.2300    0.2700   -0.2920
  band No.  band energies     occupation
    263      -0.6325      1.00000
    264      -0.5863      1.00000
    265      -0.5270      1.00000
    266      -0.5050      1.00000
    267      -0.4363      1.00000
    268      -0.3056      1.00000
    269       0.4892      0.00000
    270       0.8542      0.00000
    271       3.7260      0.00000
    272       3.9671      0.00000
    273       4.0208      0.00000
    274       4.0369      0.00000
```

The mean potential at the atoms differs from the perfect cell's so that +0.129 eV is added to each, and the perfect cell's highest filled level, −0.318 eV, is taken away. The shares are from VASP's projections on the atoms.

| Spin | Band | Level (eV) | Filling | Atoms spanned | Largest shares |
|---|---|---|---|---|---|
| up | 269 | 0.17 | 1.00 | 4.5 | Br52 34%, Br65 31%, Pb72 4% |
| up | 270 | 0.93 | 0.00 | 5.2 | Pb76 28%, Br60 22%, Br30 20% |
| down | 268 | 0.14 | 1.00 | 8.1 | Br48 18%, Pb72 18%, Br21 17% |
| down | 269 | 0.94 | 0.00 | 5.2 | Pb76 28%, Br60 22%, Br30 20% |
| down | 270 | 1.30 | 0.00 | 2.4 | Br52 46%, Br65 46%, Pb77 3% |

E_defect − E_perfect = −1404.0492 − (−1417.5977) = 13.549 eV.

With the second sampling of k the same atoms gave this.

```
   1 F= -.14040335E+04 E0= -.14040335E+04  d E =-.144000E-19  mag=     1.0000
```

There the difference is −1404.0335 − (−1417.5708) = 13.537 eV. The error bar is √(0.011² + 0.002²), which is rounded to 0.01 eV.

Against the pure elements, with E_F = 0, E_f = 13.549 + (−6.666) = 6.88 ± 0.01 eV. It becomes 6.88 + (−5.13) = 1.75 eV when Br-rich and 6.88 + (−0.36) = 6.53 eV when Br-poor. The first start shown for this charge has a formation energy lower by 0.298 eV, and that one counts.

##### Charge −1, from the atoms of charge −2

VASP printed this energy after each step of the relaxation, in eV, and then these last iterations.

```
   1 F= -.14034248E+04 E0= -.14034240E+04  d E =-.163526E-02
   1 F= -.14037533E+04 E0= -.14037533E+04  d E =-.140375E+04
   2 F= -.14039975E+04 E0= -.14039975E+04  d E =-.140400E+04
   3 F= -.14040481E+04 E0= -.14040481E+04  d E =-.140405E+04
   4 F= -.14041690E+04 E0= -.14041690E+04  d E =-.140417E+04
   5 F= -.14042741E+04 E0= -.14042741E+04  d E =-.140427E+04
   6 F= -.14043035E+04 E0= -.14043035E+04  d E =-.140430E+04
   7 F= -.14043160E+04 E0= -.14043160E+04  d E =-.140432E+04
   8 F= -.14043245E+04 E0= -.14043245E+04  d E =-.140432E+04
   9 F= -.14043294E+04 E0= -.14043294E+04  d E =-.140433E+04
  10 F= -.14043326E+04 E0= -.14043326E+04  d E =-.140433E+04
  11 F= -.14043357E+04 E0= -.14043357E+04  d E =-.140434E+04
  12 F= -.14043374E+04 E0= -.14043374E+04  d E =-.140434E+04
  13 F= -.14043386E+04 E0= -.14043386E+04  d E =-.140434E+04
  14 F= -.14043403E+04 E0= -.14043403E+04  d E =-.140434E+04
   1 F= -.14043411E+04 E0= -.14043411E+04  d E =-.332657E-20
   1 F= -.14042756E+04 E0= -.14042756E+04  d E =-.331291E-32
   1 F= -.14043409E+04 E0= -.14043409E+04  d E =-.263912E-23

       N       E                     dE             d eps       ncg     rms          rms(c)
...
DAV:  11    -0.140434281623E+04    0.10125E-01   -0.11961E-02   896   0.321E-01    0.636E-01
DAV:  12    -0.140434018432E+04    0.26319E-02   -0.46585E-02   984   0.465E-01    0.350E-01
DAV:  13    -0.140434128843E+04   -0.11041E-02   -0.16350E-02   848   0.314E-01    0.280E-01
DAV:  14    -0.140434107856E+04    0.20988E-03   -0.85150E-04   536   0.150E-01    0.219E-01
DAV:  15    -0.140434089897E+04    0.17959E-03   -0.35952E-03   832   0.133E-01    0.110E-01
DAV:  16    -0.140434087815E+04    0.20816E-04   -0.81725E-04   520   0.112E-01
   1 F= -.14043409E+04 E0= -.14043409E+04  d E =-.263912E-23

  free  energy   TOTEN  =     -1404.34087815 eV
  energy  without entropy=    -1404.34087815  energy(sigma->0) =    -1404.34087815
```

It has 2 holes more than the nominal charges would give. It started from an earlier relaxed structure of charge −2, whose atoms had ended in other places. In 18 steps F fell by 0.92 eV, E0 ended at −1404.3409 eV, and the largest force ended at 0.056 eV/Å. Its electrons are even in number, and this run had no unpaired spins. The relaxation and the second sampling of k took 52 min of wall time on 16 CPU cores.

Its atoms are Li 1 to 6, Al 7 to 11, Br 12 to 65, Er 66 to 71 and Pb 72 to 77. These are the relaxed atoms nearest to the defect, and any others that moved far.

| Atom | From the defect (Å) | Offset x, y, z (Å) | Moved (Å) |
|---|---|---|---|
| Br60 | 1.37 | −0.40 1.16 0.62 | 1.61 |
| Br52 | 2.36 | 1.32 0.30 1.93 | 0.25 |
| Br65 | 2.59 | 1.78 −0.01 −1.89 | 0.60 |
| Br64 | 2.78 | −0.73 −2.68 0.10 | 0.51 |
| Pb76 | 3.40 | −3.05 −1.31 0.76 | 0.50 |
| Pb72 | 3.60 | 3.21 −1.59 0.28 | 0.61 |
| Li5 | 3.76 | −0.01 −2.72 2.59 | 0.43 |
| Br59 | 3.89 | −1.99 −0.71 −3.26 | 0.22 |
| Br57 | 4.10 | −2.10 −1.00 3.38 | 0.22 |
| Pb77 | 4.47 | 0.88 −1.57 −4.09 | 0.20 |
| Br62 | 4.77 | −1.06 2.99 3.57 | 0.19 |
| Br32 | 4.78 | −0.77 3.14 −3.53 | 0.09 |
| Br48 | 4.84 | 2.27 −3.91 1.72 | 0.26 |
| Br30 | 5.03 | 2.51 3.95 1.84 | 0.27 |
| Br49 | 5.19 | 2.92 −3.72 −2.15 | 0.42 |
| Br21 | 5.30 | 4.27 −0.95 3.00 | 0.54 |

These pairs are much closer than any of their kind in the perfect crystal: Br–Br at 2.32 Å.

VASP's levels round the last filled one were these, in eV.

```
 k-point     1 :       0.2300    0.2700   -0.2920
  band No.  band energies     occupation
    264      -0.4503      2.00000
    265      -0.3791      2.00000
    266      -0.3217      2.00000
    267      -0.2264      2.00000
    268      -0.1942      2.00000
    269      -0.1327      2.00000
    270       1.6109      0.00000
    271       3.6901      0.00000
    272       3.8585      0.00000
    273       3.9214      0.00000
    274       3.9409      0.00000
    275       3.9974      0.00000
```

The mean potential at the atoms differs from the perfect cell's so that +0.089 eV is added to each, and the perfect cell's highest filled level, −0.318 eV, is taken away. The shares are from VASP's projections on the atoms.

| Band | Level (eV) | Filling | Atoms spanned | Largest shares |
|---|---|---|---|---|
| 267 | 0.18 | 1.00 | 3.7 | Br65 49%, Br60 15%, Br62 4% |
| 268 | 0.21 | 1.00 | 8.1 | Br64 23%, Br65 17%, Br48 16% |
| 269 | 0.27 | 1.00 | 7.2 | Br65 26%, Br64 20%, Br48 13% |
| 270 | 2.02 | 0.00 | 2.4 | Br52 46%, Br60 45%, Br21 6% |

VASP's potentials at the atoms were these, in eV.

```
       1 -30.8218       2 -30.6249       3 -30.5821       4 -30.4481       5 -30.1587
       6 -30.4115       7 -83.1039       8 -83.0248       9 -83.0339      10 -83.1100
      11 -82.9694      12 -68.5323      13 -69.4400      14 -69.4056      15 -69.0607
      16 -69.6505      17 -69.1544      18 -68.6811      19 -69.1461      20 -68.8607
      21 -68.4385      22 -68.9427      23 -69.5221      24 -69.1073      25 -69.0796
      26 -68.5041      27 -69.2197      28 -69.5687      29 -69.4523      30 -68.3965
      31 -69.2580      32 -69.4420      33 -69.0767      34 -69.2332      35 -69.2145
      36 -68.6014      37 -69.2151      38 -68.9906      39 -68.5883      40 -68.9970
      41 -69.5102      42 -69.1651      43 -69.0665      44 -68.6731      45 -69.4454
      46 -69.5950      47 -69.3433      48 -68.3394      49 -69.4593      50 -69.1485
      51 -68.8645      52 -70.6737      53 -69.0813      54 -68.5275      55 -69.1152
      56 -68.9449      57 -68.3846      58 -68.9203      59 -69.4359      60 -70.1891
      61 -68.5283      62 -68.6123      63 -69.3865      64 -68.2052      65 -68.2097
      66 -41.5734      67 -41.7882      68 -41.7252      69 -41.8145      70 -41.6195
      71 -41.5595      72-102.3484      73-102.7277      74-102.4521      75-102.7542
      76-102.0585      77-102.3881
```

The point-charge model gives +0.220 eV for the images. Beyond 5.13 Å the 62 far atoms' potentials differ from the model's by +0.052 V, with a scatter of 0.104 V. So E_corr = 0.220 − (−1)(0.052) = +0.272 eV.

E_defect − E_perfect = −1404.3409 − (−1417.5977) = 13.257 eV.

With the second sampling of k the same atoms gave this.

```
   1 F= -.14043224E+04 E0= -.14043224E+04  d E =-.249152E-17
```

There the difference is −1404.3224 − (−1417.5708) = 13.248 eV. The error bar is √(0.008² + 0.104² + 0.002²), which is rounded to 0.11 eV.

Against the pure elements, with E_F = 0, E_f = 13.257 + (0.272) + (−6.666) + (−1)(−0.732) = 7.59 ± 0.11 eV. It becomes 7.59 + (−5.13) = 2.46 eV when Br-rich and 7.59 + (−0.36) = 7.24 eV when Br-poor.

##### Charge −1, another start, from the atoms of charge 0

VASP printed this energy after each step of the relaxation, in eV, and then these last iterations.

```
   1 F= -.14027306E+04 E0= -.14027279E+04  d E =-.541330E-02
   1 F= -.14036567E+04 E0= -.14036567E+04  d E =-.140366E+04
   2 F= -.14038237E+04 E0= -.14038237E+04  d E =-.140382E+04
   3 F= -.14038887E+04 E0= -.14038887E+04  d E =-.140389E+04
   4 F= -.14039218E+04 E0= -.14039218E+04  d E =-.140392E+04
   5 F= -.14039366E+04 E0= -.14039366E+04  d E =-.140394E+04
   6 F= -.14039510E+04 E0= -.14039510E+04  d E =-.140395E+04
   7 F= -.14039501E+04 E0= -.14039501E+04  d E =-.140395E+04
   8 F= -.14039738E+04 E0= -.14039738E+04  d E =-.140397E+04
   9 F= -.14039797E+04 E0= -.14039797E+04  d E =-.140398E+04
  10 F= -.14039959E+04 E0= -.14039959E+04  d E =-.140400E+04
  11 F= -.14039962E+04 E0= -.14039962E+04  d E =-.140400E+04
  12 F= -.14040128E+04 E0= -.14040128E+04  d E =-.140401E+04
  13 F= -.14040152E+04 E0= -.14040152E+04  d E =-.140402E+04
  14 F= -.14040158E+04 E0= -.14040158E+04  d E =-.140402E+04
  15 F= -.14040060E+04 E0= -.14040060E+04  d E =-.140401E+04
  16 F= -.14039889E+04 E0= -.14039889E+04  d E =-.140399E+04
  17 F= -.14040111E+04 E0= -.14040111E+04  d E =-.140401E+04
  18 F= -.14040111E+04 E0= -.14040111E+04  d E =-.140401E+04
  19 F= -.14040259E+04 E0= -.14040259E+04  d E =-.140403E+04
  20 F= -.14040284E+04 E0= -.14040284E+04  d E =-.140403E+04
  21 F= -.14040406E+04 E0= -.14040406E+04  d E =-.140404E+04
  22 F= -.14040031E+04 E0= -.14040031E+04  d E =-.140400E+04
  23 F= -.14040488E+04 E0= -.14040488E+04  d E =-.140405E+04
  24 F= -.14040426E+04 E0= -.14040426E+04  d E =-.140404E+04
  25 F= -.14040531E+04 E0= -.14040531E+04  d E =-.140405E+04
  26 F= -.14040277E+04 E0= -.14040277E+04  d E =-.140403E+04
  27 F= -.14040519E+04 E0= -.14040519E+04  d E =-.140405E+04
  28 F= -.14040521E+04 E0= -.14040521E+04  d E =-.140405E+04
  29 F= -.14039164E+04 E0= -.14039164E+04  d E =-.140392E+04
  30 F= -.14040499E+04 E0= -.14040499E+04  d E =-.140405E+04
   1 F= -.14040526E+04 E0= -.14040526E+04  d E =-.375672E-28

       N       E                     dE             d eps       ncg     rms          rms(c)
DAV:   1    -0.140405263271E+04   -0.14041E+04   -0.82403E-05   344   0.667E-02    0.114E-02
DAV:   2    -0.140405263600E+04   -0.32849E-05   -0.33277E-05   328   0.432E-02    0.457E-03
DAV:   3    -0.140405263819E+04   -0.21982E-05   -0.22144E-05   296   0.352E-02
   1 F= -.14040526E+04 E0= -.14040526E+04  d E =-.375672E-28

  free  energy   TOTEN  =     -1404.05263819 eV
  energy  without entropy=    -1404.05263819  energy(sigma->0) =    -1404.05263819
```

It has 2 holes more than the nominal charges would give. It started from an earlier relaxed structure of charge 0, whose atoms had ended in other places. In 32 steps F fell by 1.32 eV, E0 ended at −1404.0526 eV, and the largest force ended at 0.104 eV/Å. Its electrons are even in number, and this run had no unpaired spins. The relaxation and the second sampling of k took 97 min of wall time on 16 CPU cores.

Its atoms are Li 1 to 6, Al 7 to 11, Br 12 to 65, Er 66 to 71 and Pb 72 to 77. These are the relaxed atoms nearest to the defect, and any others that moved far.

| Atom | From the defect (Å) | Offset x, y, z (Å) | Moved (Å) |
|---|---|---|---|
| Br63 | 2.15 | 0.10 1.80 −1.17 | 2.53 |
| Br31 | 2.32 | −1.63 −0.22 1.63 | 0.31 |
| Br50 | 2.50 | 1.93 −1.59 −0.08 | 0.23 |
| Br59 | 3.15 | 0.33 3.02 0.84 | 1.12 |
| Pb77 | 3.24 | 3.09 0.76 −0.62 | 0.63 |
| Pb75 | 3.51 | −3.24 1.34 −0.22 | 0.51 |
| Br64 | 3.92 | 1.99 0.63 3.32 | 0.18 |
| Br61 | 4.29 | 2.39 0.74 −3.49 | 0.24 |
| Pb76 | 4.47 | −0.98 1.33 4.15 | 0.34 |
| Br22 | 4.74 | 1.02 −2.93 −3.58 | 0.07 |
| Br24 | 4.81 | 0.80 −3.18 3.52 | 0.08 |
| Br51 | 4.96 | −2.70 −3.77 −1.77 | 0.09 |
| Br33 | 5.11 | −2.71 4.01 −1.65 | 0.36 |
| Br47 | 5.14 | −3.03 3.59 2.10 | 0.38 |
| Br43 | 5.28 | −4.25 0.79 −3.04 | 0.45 |

These pairs are much closer than any of their kind in the perfect crystal: Br–Br at 2.36 Å and Br–Br at 2.97 Å.

VASP's levels round the last filled one were these, in eV.

```
 k-point     1 :       0.2300    0.2700   -0.2920
  band No.  band energies     occupation
    264      -0.4172      2.00000
    265      -0.3892      2.00000
    266      -0.2724      2.00000
    267      -0.2368      2.00000
    268      -0.0867      2.00000
    269      -0.0097      2.00000
    270       1.7280      0.00000
    271       3.4051      0.00000
    272       3.7001      0.00000
    273       3.8377      0.00000
    274       3.9000      0.00000
    275       3.9594      0.00000
```

The mean potential at the atoms differs from the perfect cell's so that +0.104 eV is added to each, and the perfect cell's highest filled level, −0.318 eV, is taken away. The shares are from VASP's projections on the atoms.

| Band | Level (eV) | Filling | Atoms spanned | Largest shares |
|---|---|---|---|---|
| 266 | 0.15 | 1.00 | 8 | Br31 25%, Br50 17%, Br51 12% |
| 267 | 0.18 | 1.00 | 7 | Br50 24%, Br31 23%, Br51 13% |
| 268 | 0.33 | 1.00 | 1.7 | Br50 77%, Br22 3%, Br61 3% |
| 269 | 0.41 | 1.00 | 2 | Br50 70%, Br31 9%, Br15 7% |
| 270 | 2.15 | 0.00 | 2.5 | Br59 47%, Br63 41%, Br60 10% |
| 271 | 3.83 | 0.00 | 3 | Pb75 56%, Br41 7%, Pb77 7% |

VASP's potentials at the atoms were these, in eV.

```
       1 -30.6456       2 -30.6546       3 -30.5941       4 -30.5095       5 -30.4561
       6 -30.6540       7 -83.1689       8 -82.9629       9 -83.1955      10 -83.0571
      11 -83.1893      12 -68.6599      13 -69.4548      14 -69.3003      15 -68.9926
      16 -69.6717      17 -69.1558      18 -68.6685      19 -69.1596      20 -68.8261
      21 -68.6395      22 -68.8611      23 -69.4106      24 -69.2394      25 -69.1065
      26 -68.5352      27 -69.2883      28 -69.6717      29 -69.4036      30 -68.5935
      31 -68.1971      32 -69.3564      33 -68.7494      34 -69.5534      35 -69.1280
      36 -68.5919      37 -69.1707      38 -68.9796      39 -68.6643      40 -68.9549
      41 -69.4605      42 -69.3420      43 -68.7458      44 -68.6370      45 -69.3629
      46 -69.7138      47 -69.5584      48 -68.5867      49 -69.3459      50 -67.8207
      51 -68.2415      52 -69.6669      53 -69.0597      54 -68.5921      55 -69.0235
      56 -68.9291      57 -68.2614      58 -68.8708      59 -70.4324      60 -69.7896
      61 -68.8073      62 -68.6248      63 -70.3774      64 -69.5908      65 -69.1719
      66 -41.5864      67 -41.7775      68 -41.6840      69 -41.6904      70 -41.6015
      71 -41.4843      72-102.4902      73-102.7400      74-102.4958      75-102.6872
      76-102.3749      77-102.2311
```

The point-charge model gives +0.220 eV for the images. Beyond 5.13 Å the 64 far atoms' potentials differ from the model's by +0.077 V, with a scatter of 0.112 V. So E_corr = 0.220 − (−1)(0.077) = +0.296 eV.

E_defect − E_perfect = −1404.0526 − (−1417.5977) = 13.545 eV.

With the second sampling of k the same atoms gave this.

```
   1 F= -.14040308E+04 E0= -.14040308E+04  d E =-.349126E-30
```

There the difference is −1404.0308 − (−1417.5708) = 13.540 eV. The error bar is √(0.005² + 0.112² + 0.004²), which is rounded to 0.11 eV.

Against the pure elements, with E_F = 0, E_f = 13.545 + (0.296) + (−6.666) + (−1)(−0.732) = 7.91 ± 0.11 eV. It becomes 7.91 + (−5.13) = 2.78 eV when Br-rich and 7.91 + (−0.36) = 7.55 eV when Br-poor. The first start shown for this charge has a formation energy lower by 0.313 eV, and that one counts.

##### Charge −1, another start, started with one Pb oxidised by two

VASP printed this energy after each step of the relaxation, in eV, and then these last iterations.

```
   1 F= -.14013177E+04 E0= -.14013177E+04  d E =-.149684E-11
   1 F= -.14028555E+04 E0= -.14028555E+04  d E =-.140286E+04
   2 F= -.14033312E+04 E0= -.14033311E+04  d E =-.140333E+04
   3 F= -.14035035E+04 E0= -.14035035E+04  d E =-.140350E+04
   4 F= -.14036266E+04 E0= -.14036265E+04  d E =-.140363E+04
   5 F= -.14037149E+04 E0= -.14037149E+04  d E =-.140371E+04
   6 F= -.14037711E+04 E0= -.14037711E+04  d E =-.140377E+04
   7 F= -.14038058E+04 E0= -.14038058E+04  d E =-.140381E+04
   8 F= -.14038126E+04 E0= -.14038126E+04  d E =-.140381E+04
   9 F= -.14038513E+04 E0= -.14038513E+04  d E =-.140385E+04
  10 F= -.14038673E+04 E0= -.14038673E+04  d E =-.140387E+04
  11 F= -.14038777E+04 E0= -.14038777E+04  d E =-.140388E+04
  12 F= -.14038873E+04 E0= -.14038873E+04  d E =-.140389E+04
  13 F= -.14038921E+04 E0= -.14038921E+04  d E =-.140389E+04
  14 F= -.14038965E+04 E0= -.14038965E+04  d E =-.140390E+04
  15 F= -.14038997E+04 E0= -.14038997E+04  d E =-.140390E+04
  16 F= -.14039026E+04 E0= -.14039026E+04  d E =-.140390E+04
  17 F= -.14039049E+04 E0= -.14039049E+04  d E =-.140390E+04
   1 F= -.14039065E+04 E0= -.14039065E+04  d E =-.443839E-32

       N       E                     dE             d eps       ncg     rms          rms(c)
...
DAV:   6    -0.140390915343E+04   -0.51113E-04   -0.84063E-03   880   0.291E-01    0.383E-01
DAV:   7    -0.140390734039E+04    0.18130E-02   -0.22395E-02   808   0.337E-01    0.277E-01
DAV:   8    -0.140390715010E+04    0.19028E-03   -0.60501E-03   800   0.261E-01    0.347E-01
DAV:   9    -0.140390653582E+04    0.61428E-03   -0.80765E-04   480   0.118E-01    0.234E-01
DAV:  10    -0.140390647750E+04    0.58327E-04   -0.29137E-03   688   0.142E-01    0.106E-01
DAV:  11    -0.140390651285E+04   -0.35352E-04   -0.20427E-04   360   0.116E-01
   1 F= -.14039065E+04 E0= -.14039065E+04  d E =-.443839E-32

  free  energy   TOTEN  =     -1403.90651285 eV
  energy  without entropy=    -1403.90651285  energy(sigma->0) =    -1403.90651285
```

It has 2 holes more than the nominal charges would give. It started from the atoms of charge −2, with that cation's neighbours drawn in. In 19 steps F fell by 2.59 eV, E0 ended at −1403.9065 eV, and the largest force ended at 0.038 eV/Å. Its electrons are even in number, and this run had no unpaired spins. The relaxation and the second sampling of k took 38 min of wall time on 16 CPU cores.

Its atoms are Li 1 to 6, Al 7 to 11, Br 12 to 65, Er 66 to 71 and Pb 72 to 77. These are the relaxed atoms nearest to the defect, and any others that moved far.

| Atom | From the defect (Å) | Offset x, y, z (Å) | Moved (Å) |
|---|---|---|---|
| Br52 | 2.34 | 1.09 0.07 2.07 | 0.14 |
| Br65 | 2.35 | 1.56 0.24 −1.74 | 0.23 |
| Br64 | 2.75 | −0.70 −2.65 0.12 | 0.51 |
| Br60 | 2.77 | −2.63 0.87 0.02 | 0.97 |
| Pb76 | 3.25 | −2.69 −1.40 1.17 | 0.91 |
| Pb72 | 3.40 | 3.13 −1.15 0.66 | 0.45 |
| Li5 | 3.72 | 0.53 −2.34 2.84 | 0.43 |
| Br59 | 4.06 | −1.94 −0.58 −3.52 | 0.11 |
| Pb77 | 4.29 | 0.97 −1.41 −3.93 | 0.43 |
| Br57 | 4.37 | −2.21 −0.86 3.67 | 0.46 |
| Br62 | 4.58 | −0.96 2.96 3.37 | 0.20 |
| Br48 | 4.79 | 2.38 −3.74 1.81 | 0.09 |
| Br32 | 4.79 | −0.74 3.10 −3.58 | 0.08 |
| Br49 | 4.95 | 2.89 −3.48 −2.02 | 0.14 |
| Br30 | 5.14 | 2.73 4.05 1.61 | 0.52 |
| Br47 | 6.04 | −5.73 0.42 −1.85 | 0.30 |
| Li3 | 6.12 | −0.04 5.36 2.96 | 0.42 |
| Li4 | 6.49 | −3.35 −3.33 4.45 | 0.36 |

VASP's levels round the last filled one were these, in eV.

```
 k-point     1 :       0.2300    0.2700   -0.2920
  band No.  band energies     occupation
    264      -0.4837      2.00000
    265      -0.3699      2.00000
    266      -0.3291      2.00000
    267      -0.2884      2.00000
    268      -0.0520      2.00000
    269       0.0395      2.00000
    270       0.5643      0.00000
    271       3.6954      0.00000
    272       3.9173      0.00000
    273       3.9611      0.00000
    274       3.9884      0.00000
    275       4.0385      0.00000
```

The mean potential at the atoms differs from the perfect cell's so that +0.108 eV is added to each, and the perfect cell's highest filled level, −0.318 eV, is taken away. The shares are from VASP's projections on the atoms.

| Band | Level (eV) | Filling | Atoms spanned | Largest shares |
|---|---|---|---|---|
| 267 | 0.14 | 1.00 | 3.1 | Br65 55%, Pb77 9%, Br27 5% |
| 268 | 0.37 | 1.00 | 3.6 | Br52 40%, Br65 33%, Br21 5% |
| 269 | 0.47 | 1.00 | 6.4 | Br65 23%, Br52 22%, Pb72 15% |
| 270 | 0.99 | 0.00 | 5.2 | Pb76 27%, Br60 22%, Br30 19% |

VASP's potentials at the atoms were these, in eV.

```
       1 -30.4478       2 -30.6721       3 -30.6644       4 -30.9863       5 -30.1932
       6 -30.3774       7 -82.9967       8 -82.9013       9 -83.0363      10 -83.0728
      11 -82.9342      12 -68.5411      13 -69.4419      14 -69.3223      15 -69.0197
      16 -69.5381      17 -69.1770      18 -68.6218      19 -69.1519      20 -68.8932
      21 -68.0594      22 -68.9522      23 -69.4373      24 -69.1128      25 -69.0436
      26 -68.6741      27 -69.0206      28 -69.2468      29 -69.3692      30 -69.8360
      31 -69.2532      32 -69.4245      33 -69.0789      34 -69.3325      35 -69.2926
      36 -68.8388      37 -69.2842      38 -68.9848      39 -68.7101      40 -69.0099
      41 -69.4792      42 -69.1605      43 -69.0484      44 -68.6095      45 -69.3968
      46 -69.5979      47 -69.2555      48 -68.3045      49 -69.2212      50 -69.1368
      51 -68.8684      52 -68.0635      53 -69.2398      54 -68.5609      55 -69.2669
      56 -69.1585      57 -69.7340      58 -68.9719      59 -69.3568      60 -69.6702
      61 -68.4323      62 -68.7243      63 -69.3697      64 -69.5818      65 -68.0212
      66 -41.6546      67 -41.7785      68 -41.6636      69 -41.8620      70 -41.8058
      71 -41.5891      72-101.8567      73-102.7168      74-102.4731      75-102.7544
      76-103.5352      77-102.2958
```

Pb76, 3.2 Å away, lies 1.5 V from the far atoms' median. So the alignment leaves out Br30.

The point-charge model gives +0.220 eV for the images. Beyond 5.13 Å the 62 remaining far atoms' potentials differ from the model's by +0.049 V, with a scatter of 0.163 V. So E_corr = 0.220 − (−1)(0.049) = +0.268 eV.

E_defect − E_perfect = −1403.9065 − (−1417.5977) = 13.691 eV.

With the second sampling of k the same atoms gave this.

```
   1 F= -.14038935E+04 E0= -.14038935E+04  d E =-.108874E-38
```

There the difference is −1403.8935 − (−1417.5708) = 13.677 eV. The error bar is √(0.014² + 0.163² + 0.002²), which is rounded to 0.17 eV.

Against the pure elements, with E_F = 0, E_f = 13.691 + (0.268) + (−6.666) + (−1)(−0.732) = 8.03 ± 0.17 eV. It becomes 8.03 + (−5.13) = 2.89 eV when Br-rich and 8.03 + (−0.36) = 7.67 eV when Br-poor. The first start shown for this charge has a formation energy lower by 0.431 eV, and that one counts.

##### Charge −1, another start

VASP printed this energy after each step of the relaxation, in eV, and then these last iterations.

```
   1 F= -.14027648E+04 E0= -.14027648E+04  d E =-.425340E-32  mag=     2.0000
   1 F= -.14034327E+04 E0= -.14034327E+04  d E =-.626214E-32  mag=    -1.9844
   1 F= -.14035594E+04 E0= -.14035594E+04  d E =-.177521E-17  mag=    -2.0000
   1 F= -.14036064E+04 E0= -.14036064E+04  d E =-.245615E-28  mag=    -2.0000
   1 F= -.14036283E+04 E0= -.14036283E+04  d E =-.657565E-27  mag=    -2.0000
   1 F= -.14036451E+04 E0= -.14036451E+04  d E =-.296400E-28  mag=    -2.0000
   1 F= -.14036516E+04 E0= -.14036516E+04  d E =-.454022E-11  mag=    -2.0000
   1 F= -.14036603E+04 E0= -.14036603E+04  d E =-.237506E-37  mag=    -2.0000
   1 F= -.14036675E+04 E0= -.14036675E+04  d E =-.645152E-17  mag=    -2.0000
   1 F= -.14036571E+04 E0= -.14036571E+04  d E =-.131804E-32  mag=     2.0000
   1 F= -.14036652E+04 E0= -.14036652E+04  d E =-.633142E-27  mag=     2.0000
   1 F= -.14036619E+04 E0= -.14036619E+04  d E =-.549321E-28  mag=     2.0000

       N       E                     dE             d eps       ncg     rms          rms(c)
...
DAV:  10    -0.140366691861E+04    0.18655E-03   -0.22464E-02  1920   0.416E-01    0.622E-01
DAV:  11    -0.140366496492E+04    0.19537E-02   -0.63525E-03  1656   0.218E-01    0.545E-01
DAV:  12    -0.140366052075E+04    0.44442E-02   -0.22996E-02  1936   0.450E-01    0.471E-01
DAV:  13    -0.140366171323E+04   -0.11925E-02   -0.30432E-02  1776   0.338E-01    0.255E-01
DAV:  14    -0.140366188929E+04   -0.17606E-03   -0.26948E-03  1616   0.144E-01    0.219E-01
DAV:  15    -0.140366188913E+04    0.15812E-06   -0.10408E-04   688   0.846E-02
   1 F= -.14036619E+04 E0= -.14036619E+04  d E =-.549321E-28  mag=     2.0000

  free  energy   TOTEN  =     -1403.66188913 eV
  energy  without entropy=    -1403.66188913  energy(sigma->0) =    -1403.66188913
```

It has 2 holes more than the nominal charges would give. It started from the perfect crystal's positions, with the bonds round one or two ions bent to hold the extra charge, slightly shaken. In 12 steps F fell by 0.90 eV, E0 ended at −1403.6619 eV, and the largest force ended at 0.046 eV/Å. The cell's moment is 2.00 μB. The relaxation and the second sampling of k took 105 min of wall time on 16 CPU cores.

Its atoms are Li 1 to 6, Al 7 to 11, Br 12 to 65, Er 66 to 71 and Pb 72 to 77. These are the relaxed atoms nearest to the defect, and any others that moved far or hold much spin, with the moments that VASP found in their spheres.

| Atom | From the defect (Å) | Offset x, y, z (Å) | Moved (Å) | Moment (μB) |
|---|---|---|---|---|
| Br60 | 1.86 | −1.30 1.24 0.47 | 0.75 | 0.41 |
| Br65 | 2.00 | 1.09 −0.35 −1.64 | 0.91 | 0.36 |
| Br52 | 2.27 | 0.97 0.22 2.04 | 0.20 | 0.30 |
| Br64 | 2.49 | −0.51 −2.42 −0.33 | 0.26 | 0.36 |
| Pb76 | 3.38 | −3.07 −1.20 0.73 | 0.48 | 0.00 |
| Pb72 | 3.48 | 3.18 −1.18 0.78 | 0.39 | 0.00 |
| Li5 | 3.62 | 0.12 −2.23 2.85 | 0.19 | 0.00 |
| Br57 | 4.18 | −2.22 −1.05 3.39 | 0.13 | 0.00 |
| Br59 | 4.20 | −2.08 −0.83 −3.55 | 0.19 | 0.00 |
| Br48 | 4.67 | 2.26 −3.63 1.88 | 0.09 | 0.00 |
| Pb77 | 4.72 | 0.79 −1.86 −4.26 | 0.23 | 0.00 |
| Br62 | 4.77 | −1.07 2.94 3.60 | 0.17 | 0.00 |
| Br32 | 4.79 | −0.81 3.11 −3.55 | 0.07 | 0.00 |
| Br30 | 4.94 | 2.50 3.86 1.80 | 0.19 | 0.00 |

These pairs are much closer than any of their kind in the perfect crystal: Br–Br at 2.93 Å and Br–Br at 2.94 Å.

VASP's levels round the last filled one were these, in eV.

```
 spin component 1
 k-point     1 :       0.2300    0.2700   -0.2920
  band No.  band energies     occupation
    265      -0.4390      1.00000
    266      -0.3855      1.00000
    267      -0.3414      1.00000
    268      -0.3158      1.00000
    269      -0.2337      1.00000
    270      -0.1557      1.00000
    271       3.6369      0.00000
    272       3.8493      0.00000
    273       3.9432      0.00000
    274       3.9973      0.00000
    275       4.0338      0.00000
    276       4.0581      0.00000
 spin component 2
 k-point     1 :       0.2300    0.2700   -0.2920
  band No.  band energies     occupation
    263      -0.5117      1.00000
    264      -0.4385      1.00000
    265      -0.3303      1.00000
    266      -0.2975      1.00000
    267      -0.1974      1.00000
    268      -0.0836      1.00000
    269       0.7797      0.00000
    270       0.9300      0.00000
    271       3.6403      0.00000
    272       3.8505      0.00000
    273       3.9490      0.00000
    274       3.9983      0.00000
```

The mean potential at the atoms differs from the perfect cell's so that +0.086 eV is added to each, and the perfect cell's highest filled level, −0.318 eV, is taken away. The shares are from VASP's projections on the atoms.

| Spin | Band | Level (eV) | Filling | Atoms spanned | Largest shares |
|---|---|---|---|---|---|
| up | 269 | 0.17 | 1.00 | 8.1 | Br60 23%, Br52 21%, Br65 10% |
| up | 270 | 0.25 | 1.00 | 7.1 | Br60 26%, Br30 18%, Br52 17% |
| up | 271 | 4.04 | 0.00 | 8.3 | Pb75 23%, Pb73 21%, Pb77 11% |
| down | 266 | 0.11 | 1.00 | 12.6 | Br21 13%, Br52 13%, Br48 12% |
| down | 267 | 0.21 | 1.00 | 6.3 | Br60 32%, Br30 20%, Br52 8% |
| down | 268 | 0.32 | 1.00 | 5.5 | Br60 37%, Br65 16%, Br30 10% |
| down | 269 | 1.18 | 0.00 | 2.4 | Br65 46%, Br64 46% |
| down | 270 | 1.33 | 0.00 | 2.4 | Br60 52%, Br52 38% |

VASP's potentials at the atoms were these, in eV.

```
       1 -30.6151       2 -30.6032       3 -30.5105       4 -30.3599       5 -30.3416
       6 -30.4812       7 -83.0853       8 -83.0042       9 -83.0545      10 -83.1079
      11 -82.9961      12 -68.5418      13 -69.4194      14 -69.4232      15 -69.0834
      16 -69.5729      17 -69.2136      18 -68.6305      19 -69.1921      20 -68.9183
      21 -68.3731      22 -68.9527      23 -69.5129      24 -69.1797      25 -69.0854
      26 -68.5081      27 -69.3077      28 -69.4277      29 -69.4335      30 -68.1017
      31 -69.2806      32 -69.4224      33 -69.0745      34 -69.3547      35 -69.1953
      36 -68.5698      37 -69.2282      38 -68.9951      39 -68.5473      40 -68.9808
      41 -69.5548      42 -69.1680      43 -69.0659      44 -68.6218      45 -69.4675
      46 -69.5543      47 -69.3927      48 -68.4530      49 -69.2351      50 -69.3373
      51 -68.9999      52 -69.0640      53 -69.1447      54 -68.5532      55 -69.1197
      56 -68.9386      57 -68.4679      58 -68.9472      59 -69.4203      60 -68.8666
      61 -68.8142      62 -68.5305      63 -69.4118      64 -69.2325      65 -69.1824
      66 -41.6074      67 -41.8095      68 -41.6947      69 -41.8013      70 -41.6097
      71 -41.7324      72-102.2079      73-102.7751      74-102.4152      75-102.7802
      76-102.2255      77-102.5735
```

The point-charge model gives +0.220 eV for the images. Beyond 5.13 Å the 62 far atoms' potentials differ from the model's by +0.062 V, with a scatter of 0.064 V. So E_corr = 0.220 − (−1)(0.062) = +0.282 eV.

E_defect − E_perfect = −1403.6619 − (−1417.5977) = 13.936 eV.

With the second sampling of k the same atoms gave this.

```
   1 F= -.14036474E+04 E0= -.14036474E+04  d E =-.194532E-23  mag=     2.0001
```

There the difference is −1403.6474 − (−1417.5708) = 13.923 eV. The error bar is √(0.012² + 0.064² + 0.008²), which is rounded to 0.07 eV.

Against the pure elements, with E_F = 0, E_f = 13.936 + (0.282) + (−6.666) + (−1)(−0.732) = 8.28 ± 0.07 eV. It becomes 8.28 + (−5.13) = 3.15 eV when Br-rich and 8.28 + (−0.36) = 7.93 eV when Br-poor. The first start shown for this charge has a formation energy lower by 0.689 eV, and that one counts.

##### Charge −2, from the atoms of charge −3

VASP printed this energy after each step of the relaxation, in eV, and then these last iterations.

```
   1 F= -.14032187E+04 E0= -.14032185E+04  d E =-.409820E-03  mag=     1.0000
   1 F= -.14034165E+04 E0= -.14034165E+04  d E =-.140342E+04  mag=    -1.0056
   2 F= -.14035654E+04 E0= -.14035654E+04  d E =-.140357E+04  mag=    -0.9985
   3 F= -.14036676E+04 E0= -.14036676E+04  d E =-.140367E+04  mag=    -1.0011
   4 F= -.14037227E+04 E0= -.14037227E+04  d E =-.140372E+04  mag=    -0.9985
   5 F= -.14037603E+04 E0= -.14037603E+04  d E =-.140376E+04  mag=    -0.9995
   6 F= -.14037769E+04 E0= -.14037769E+04  d E =-.140378E+04  mag=    -1.0014
   7 F= -.14037872E+04 E0= -.14037872E+04  d E =-.140379E+04  mag=    -0.9987
   8 F= -.14037909E+04 E0= -.14037909E+04  d E =-.140379E+04  mag=    -1.0014
   1 F= -.14037926E+04 E0= -.14037926E+04  d E =-.653327E-29  mag=    -1.0000
   1 F= -.14035368E+04 E0= -.14035368E+04  d E =-.699070E-38  mag=    -1.0000
   1 F= -.14037925E+04 E0= -.14037925E+04  d E =-.156137E-26  mag=    -1.0000
   1 F= -.14037936E+04 E0= -.14037936E+04  d E =-.306996E-23  mag=    -1.0000

       N       E                     dE             d eps       ncg     rms          rms(c)
...
DAV:   7    -0.140379898957E+04    0.33525E-02   -0.44462E-03  1950   0.220E-01    0.290E-01
DAV:   8    -0.140379381700E+04    0.51726E-02   -0.82605E-03  1890   0.375E-01    0.114E-01
DAV:   9    -0.140379356203E+04    0.25497E-03   -0.95531E-03  1785   0.225E-01    0.127E-01
DAV:  10    -0.140379384548E+04   -0.28345E-03   -0.47731E-03  1725   0.152E-01    0.124E-01
DAV:  11    -0.140379364084E+04    0.20464E-03   -0.87710E-04  1080   0.106E-01    0.678E-02
DAV:  12    -0.140379364687E+04   -0.60263E-05   -0.16089E-04   660   0.103E-01
   1 F= -.14037936E+04 E0= -.14037936E+04  d E =-.306996E-23  mag=    -1.0000

  free  energy   TOTEN  =     -1403.79364687 eV
  energy  without entropy=    -1403.79364687  energy(sigma->0) =    -1403.79364687
```

It has 1 hole more than the nominal charges would give. It started from an earlier relaxed structure of charge −3, whose atoms had ended in other places. In 13 steps F fell by 0.57 eV, E0 ended at −1403.7937 eV, and the largest force ended at 0.028 eV/Å. The cell's moment is −1.00 μB. The relaxation and the second sampling of k took 25 min of wall time on 60 CPU cores.

Its atoms are Li 1 to 6, Al 7 to 11, Br 12 to 65, Er 66 to 71 and Pb 72 to 77. These are the relaxed atoms nearest to the defect, and any others that moved far or hold much spin, with the moments that VASP found in their spheres.

| Atom | From the defect (Å) | Offset x, y, z (Å) | Moved (Å) | Moment (μB) |
|---|---|---|---|---|
| Br50 | 1.94 | 1.33 −1.39 −0.27 | 0.60 | −0.35 |
| Br63 | 2.17 | −0.92 −0.60 −1.87 | 0.50 | −0.36 |
| Br59 | 2.56 | 0.36 2.54 0.04 | 0.47 | 0.00 |
| Br31 | 2.57 | −1.60 −0.36 1.98 | 0.33 | 0.00 |
| Pb75 | 2.69 | −2.37 1.24 −0.29 | 1.16 | 0.00 |
| Pb77 | 3.03 | 2.75 1.15 −0.54 | 0.79 | 0.00 |
| Br64 | 3.99 | 2.02 0.67 3.38 | 0.14 | 0.00 |
| Br61 | 4.12 | 2.21 0.85 −3.37 | 0.22 | 0.00 |
| Pb76 | 4.56 | −0.91 1.41 4.24 | 0.23 | 0.00 |
| Br22 | 4.80 | 0.97 −3.04 −3.58 | 0.17 | 0.00 |
| Br24 | 4.82 | 0.78 −3.17 3.55 | 0.07 | 0.00 |
| Br47 | 5.03 | −2.82 3.58 2.14 | 0.29 | 0.00 |
| Br51 | 5.04 | −2.77 −3.85 −1.71 | 0.24 | 0.00 |
| Br32 | 5.05 | −4.91 −1.18 0.07 | 0.33 | 0.00 |
| Br33 | 5.11 | −2.56 4.06 −1.76 | 0.31 | 0.00 |
| Br43 | 5.32 | −4.27 0.84 −3.06 | 0.40 | −0.02 |
| Al10 | 6.70 | −6.70 0.22 −0.04 | 0.38 | 0.00 |
| Br45 | 7.79 | −0.84 7.47 −2.02 | 0.33 | 0.00 |

These pairs are much closer than any of their kind in the perfect crystal: Br–Br at 2.87 Å.

VASP's levels round the last filled one were these, in eV.

```
 spin component 1
 k-point     1 :       0.2300    0.2700   -0.2920
  band No.  band energies     occupation
    264      -0.4839      1.00000
    265      -0.4627      1.00000
    266      -0.3121      1.00000
    267      -0.2300      1.00000
    268      -0.2139      1.00000
    269      -0.1697      1.00000
    270       1.1663      0.00000
    271       3.6684      0.00000
    272       3.8268      0.00000
    273       3.8567      0.00000
    274       3.9108      0.00000
    275       3.9610      0.00000
 spin component 2
 k-point     1 :       0.2300    0.2700   -0.2920
  band No.  band energies     occupation
    265      -0.4666      1.00000
    266      -0.3656      1.00000
    267      -0.2954      1.00000
    268      -0.2632      1.00000
    269      -0.1971      1.00000
    270       0.0077      1.00000
    271       3.6681      0.00000
    272       3.8245      0.00000
    273       3.8552      0.00000
    274       3.9084      0.00000
    275       3.9600      0.00000
    276       4.0260      0.00000
```

The mean potential at the atoms differs from the perfect cell's so that +0.079 eV is added to each, and the perfect cell's highest filled level, −0.318 eV, is taken away. The shares are from VASP's projections on the atoms.

| Spin | Band | Level (eV) | Filling | Atoms spanned | Largest shares |
|---|---|---|---|---|---|
| up | 267 | 0.17 | 1.00 | 4.4 | Br31 43%, Br50 16%, Br63 8% |
| up | 268 | 0.18 | 1.00 | 7.9 | Br31 24%, Br63 18%, Br50 13% |
| up | 269 | 0.23 | 1.00 | 8.6 | Br31 28%, Br63 10%, Br33 8% |
| up | 270 | 1.56 | 0.00 | 2.3 | Br63 47%, Br50 46% |
| down | 267 | 0.10 | 1.00 | 9.2 | Br31 24%, Br63 15%, Br50 9% |
| down | 268 | 0.13 | 1.00 | 3.8 | Br31 49%, Br57 9%, Br50 9% |
| down | 269 | 0.20 | 1.00 | 5.9 | Br31 37%, Br57 9%, Br30 8% |
| down | 270 | 0.40 | 1.00 | 3.2 | Br63 41%, Br50 38%, Br43 6% |
| down | 271 | 4.06 | 0.00 | 8.9 | Pb74 22%, Pb76 16%, Pb72 15% |

VASP's potentials at the atoms were these, in eV.

```
       1 -30.7664       2 -30.7239       3 -30.6042       4 -30.5494       5 -30.5850
       6 -30.7896       7 -83.2944       8 -82.9039       9 -83.1909      10 -82.7670
      11 -83.1216      12 -68.7293      13 -69.3221      14 -69.2853      15 -69.0735
      16 -69.7687      17 -69.2983      18 -68.7795      19 -69.3034      20 -68.9891
      21 -68.7399      22 -69.0451      23 -69.3667      24 -69.3977      25 -69.1546
      26 -68.7040      27 -68.9428      28 -69.7863      29 -69.5370      30 -68.5352
      31 -68.2522      32 -68.8378      33 -68.4282      34 -69.5375      35 -69.1086
      36 -68.6319      37 -69.1695      38 -69.0827      39 -68.7101      40 -68.9739
      41 -68.8339      42 -69.3705      43 -68.3460      44 -68.7516      45 -69.2671
      46 -69.6879      47 -69.3922      48 -68.7376      49 -69.2975      50 -68.9295
      51 -68.5725      52 -69.7034      53 -69.2086      54 -68.7380      55 -69.1218
      56 -68.8705      57 -68.2876      58 -68.8853      59 -68.5085      60 -69.1868
      61 -68.9044      62 -68.6535      63 -69.0548      64 -69.6496      65 -69.2763
      66 -41.7212      67 -41.8615      68 -41.7688      69 -41.4885      70 -41.6149
      71 -41.6282      72-102.6236      73-102.8054      74-102.5964      75-102.1711
      76-102.3454      77-102.3320
```

The point-charge model gives +0.878 eV for the images. Beyond 5.13 Å the 62 far atoms' potentials differ from the model's by +0.018 V, with a scatter of 0.152 V. So E_corr = 0.878 − (−2)(0.018) = +0.914 eV.

E_defect − E_perfect = −1403.7937 − (−1417.5977) = 13.804 eV.

With the second sampling of k the same atoms gave this.

```
   1 F= -.14037881E+04 E0= -.14037881E+04  d E =-.715844E-30  mag=    -1.0000
```

There the difference is −1403.7881 − (−1417.5708) = 13.783 eV. The error bar is √(0.021² + 0.304² + 0.002²), which is rounded to 0.31 eV.

Against the pure elements, with E_F = 0, E_f = 13.804 + (0.914) + (−6.666) + (−2)(−0.732) = 9.51 ± 0.31 eV. It becomes 9.51 + (−5.13) = 4.38 eV when Br-rich and 9.51 + (−0.36) = 9.16 eV when Br-poor.

##### Charge −2, another start

VASP printed this energy after each step of the relaxation, in eV, and then these last iterations.

```
   1 F= -.14016214E+04 E0= -.14016214E+04  d E =-.579419E-18  mag=     1.0001
   1 F= -.14028965E+04 E0= -.14028965E+04  d E =-.140290E+04  mag=     1.0000
   2 F= -.14033387E+04 E0= -.14033387E+04  d E =-.140334E+04  mag=     1.0000
   3 F= -.14034717E+04 E0= -.14034717E+04  d E =-.140347E+04  mag=     1.0000
   4 F= -.14035512E+04 E0= -.14035512E+04  d E =-.140355E+04  mag=     1.0000
   5 F= -.14036131E+04 E0= -.14036131E+04  d E =-.140361E+04  mag=     1.0000
   6 F= -.14036235E+04 E0= -.14036235E+04  d E =-.140362E+04  mag=     1.0000
   7 F= -.14036458E+04 E0= -.14036458E+04  d E =-.140365E+04  mag=     1.0000
   8 F= -.14036545E+04 E0= -.14036545E+04  d E =-.140365E+04  mag=     1.0000
   9 F= -.14036592E+04 E0= -.14036592E+04  d E =-.140366E+04  mag=     1.0000
  10 F= -.14036626E+04 E0= -.14036626E+04  d E =-.140366E+04  mag=     1.0000
  11 F= -.14036642E+04 E0= -.14036642E+04  d E =-.140366E+04  mag=     1.0000
   1 F= -.14036654E+04 E0= -.14036654E+04  d E =-.346545E-37  mag=     1.0000

       N       E                     dE             d eps       ncg     rms          rms(c)
...
DAV:   3    -0.140366660836E+04    0.38134E-01   -0.13316E-01  1816   0.102E+00    0.602E-01
DAV:   4    -0.140366540763E+04    0.12007E-02   -0.66614E-02  2000   0.586E-01    0.275E-01
DAV:   5    -0.140366598676E+04   -0.57913E-03   -0.12560E-02  1968   0.303E-01    0.271E-01
DAV:   6    -0.140366574581E+04    0.24094E-03   -0.11020E-03  1104   0.131E-01    0.110E-01
DAV:   7    -0.140366540657E+04    0.33924E-03   -0.64543E-04   864   0.138E-01    0.334E-02
DAV:   8    -0.140366537949E+04    0.27083E-04   -0.32829E-04   688   0.124E-01
   1 F= -.14036654E+04 E0= -.14036654E+04  d E =-.346545E-37  mag=     1.0000

  free  energy   TOTEN  =     -1403.66537949 eV
  energy  without entropy=    -1403.66537949  energy(sigma->0) =    -1403.66537949
```

It has 1 hole more than the nominal charges would give. It started from the perfect crystal's positions, with the bonds round one or two ions bent to hold the extra charge, slightly shaken. In 13 steps F fell by 2.04 eV, E0 ended at −1403.6654 eV, and the largest force ended at 0.040 eV/Å. The cell's moment is 1.00 μB. The relaxation and the second sampling of k took 24 min of wall time on 16 CPU cores.

Its atoms are Li 1 to 6, Al 7 to 11, Br 12 to 65, Er 66 to 71 and Pb 72 to 77. These are the relaxed atoms nearest to the defect, and any others that moved far or hold much spin, with the moments that VASP found in their spheres.

| Atom | From the defect (Å) | Offset x, y, z (Å) | Moved (Å) | Moment (μB) |
|---|---|---|---|---|
| Br60 | 1.67 | −1.16 1.17 0.32 | 0.79 | 0.40 |
| Br52 | 2.22 | 1.01 0.17 1.98 | 0.15 | 0.30 |
| Br65 | 2.54 | 1.76 0.22 −1.82 | 0.37 | 0.00 |
| Br64 | 2.79 | −0.72 −2.69 0.05 | 0.49 | 0.01 |
| Pb76 | 3.32 | −3.00 −1.24 0.68 | 0.55 | 0.00 |
| Pb72 | 3.39 | 3.09 −1.26 0.61 | 0.46 | 0.00 |
| Li5 | 3.52 | 0.02 −2.41 2.57 | 0.29 | 0.00 |
| Br59 | 3.90 | −2.01 −0.68 −3.27 | 0.20 | 0.00 |
| Br57 | 4.19 | −2.23 −1.04 3.38 | 0.13 | 0.00 |
| Pb77 | 4.27 | 0.92 −1.45 −3.91 | 0.42 | 0.00 |
| Br62 | 4.69 | −1.08 2.89 3.53 | 0.10 | 0.00 |
| Br48 | 4.78 | 2.31 −3.76 1.83 | 0.07 | 0.00 |
| Br32 | 4.80 | −0.76 3.12 −3.56 | 0.06 | 0.00 |
| Br30 | 4.92 | 2.47 3.85 1.79 | 0.18 | 0.00 |

These pairs are much closer than any of their kind in the perfect crystal: Br–Br at 2.91 Å.

VASP's levels round the last filled one were these, in eV.

```
 spin component 1
 k-point     1 :       0.2300    0.2700   -0.2920
  band No.  band energies     occupation
    265      -0.2703      1.00000
    266      -0.2171      1.00000
    267      -0.1397      1.00000
    268      -0.1040      1.00000
    269       0.0016      1.00000
    270       0.0896      1.00000
    271       3.5780      0.00000
    272       3.7632      0.00000
    273       3.8681      0.00000
    274       3.9201      0.00000
    275       3.9549      0.00000
    276       3.9811      0.00000
 spin component 2
 k-point     1 :       0.2300    0.2700   -0.2920
  band No.  band energies     occupation
    264      -0.3568      1.00000
    265      -0.2442      1.00000
    266      -0.1597      1.00000
    267      -0.0532      1.00000
    268      -0.0088      1.00000
    269       0.0692      1.00000
    270       1.1724      0.00000
    271       3.5785      0.00000
    272       3.7641      0.00000
    273       3.8686      0.00000
    274       3.9208      0.00000
    275       3.9552      0.00000
```

The mean potential at the atoms differs from the perfect cell's so that +0.071 eV is added to each, and the perfect cell's highest filled level, −0.318 eV, is taken away. The shares are from VASP's projections on the atoms.

| Spin | Band | Level (eV) | Filling | Atoms spanned | Largest shares |
|---|---|---|---|---|---|
| up | 265 | 0.12 | 1.00 | 11.4 | Br30 14%, Br21 13%, Br64 12% |
| up | 266 | 0.17 | 1.00 | 8.5 | Br60 23%, Br64 20%, Br21 8% |
| up | 267 | 0.25 | 1.00 | 7.1 | Br65 26%, Br64 16%, Br60 13% |
| up | 268 | 0.29 | 1.00 | 5.3 | Br60 29%, Br65 29%, Br52 11% |
| up | 269 | 0.39 | 1.00 | 8.5 | Br64 19%, Br65 18%, Br48 12% |
| up | 270 | 0.48 | 1.00 | 6.7 | Br60 26%, Br52 19%, Br64 14% |
| up | 271 | 3.97 | 0.00 | 8.4 | Pb75 24%, Pb73 18%, Pb77 14% |
| down | 265 | 0.15 | 1.00 | 10.2 | Br64 17%, Br30 13%, Br48 13% |
| down | 266 | 0.23 | 1.00 | 7.1 | Br64 30%, Br65 15%, Br60 8% |
| down | 267 | 0.34 | 1.00 | 7.1 | Br60 25%, Br65 22%, Br30 11% |
| down | 268 | 0.38 | 1.00 | 6.9 | Br60 25%, Br65 22%, Br64 13% |
| down | 269 | 0.46 | 1.00 | 8.2 | Br64 19%, Br60 17%, Br30 16% |
| down | 270 | 1.56 | 0.00 | 2.3 | Br60 52%, Br52 40% |
| down | 271 | 3.97 | 0.00 | 8.4 | Pb75 24%, Pb73 18%, Pb77 14% |

VASP's potentials at the atoms were these, in eV.

```
       1 -30.6537       2 -30.6907       3 -30.5141       4 -30.3083       5 -30.1547
       6 -30.3578       7 -83.0950       8 -83.0953       9 -83.0822      10 -83.2330
      11 -83.0508      12 -68.6133      13 -69.5538      14 -69.5185      15 -69.1734
      16 -69.6377      17 -69.2741      18 -68.7346      19 -69.2053      20 -68.9056
      21 -68.1927      22 -69.0099      23 -69.6096      24 -69.1071      25 -69.1856
      26 -68.4759      27 -69.2357      28 -69.4078      29 -69.4886      30 -67.9793
      31 -69.3271      32 -69.5440      33 -69.1916      34 -69.2381      35 -69.3171
      36 -68.6412      37 -69.3276      38 -69.0977      39 -68.6543      40 -69.1093
      41 -69.6498      42 -69.2523      43 -69.1750      44 -68.6905      45 -69.5599
      46 -69.6211      47 -69.4398      48 -68.2088      49 -69.4022      50 -69.1945
      51 -68.9171      52 -68.9785      53 -69.1097      54 -68.5037      55 -69.1395
      56 -69.0485      57 -68.2882      58 -68.9826      59 -69.5170      60 -68.6840
      61 -68.4977      62 -68.6109      63 -69.5032      64 -68.0838      65 -68.1460
      66 -41.5975      67 -41.8871      68 -41.7799      69 -41.9247      70 -41.6788
      71 -41.6150      72-102.0875      73-102.8695      74-102.5077      75-102.8991
      76-101.8578      77-102.4571
```

The point-charge model gives +0.878 eV for the images. Beyond 5.13 Å the 62 far atoms' potentials differ from the model's by +0.037 V, with a scatter of 0.131 V. So E_corr = 0.878 − (−2)(0.037) = +0.951 eV.

E_defect − E_perfect = −1403.6654 − (−1417.5977) = 13.932 eV.

With the second sampling of k the same atoms gave this.

```
   1 F= -.14036492E+04 E0= -.14036492E+04  d E =-.593042E-21  mag=     1.0000
```

There the difference is −1403.6491 − (−1417.5708) = 13.922 eV. The error bar is √(0.011² + 0.262² + 0.001²), which is rounded to 0.26 eV.

Against the pure elements, with E_F = 0, E_f = 13.932 + (0.951) + (−6.666) + (−2)(−0.732) = 9.68 ± 0.26 eV. It becomes 9.68 + (−5.13) = 4.55 eV when Br-rich and 9.68 + (−0.36) = 9.33 eV when Br-poor. The first start shown for this charge has a formation energy lower by 0.166 eV, and that one counts.

Another start, from the atoms of charge −1, ended at nearly the same energy, in 35 min of wall time on 60 CPU cores.

```
1 F= -.14036600E+04 E0= -.14036600E+04  d E =-.149152E-13  mag=     1.0000
```

##### Charge −3, from Al2

VASP printed this energy after each step of the relaxation, in eV, and then these last iterations.

```
   1 F= -.14000588E+04 E0= -.14000588E+04  d E =-.140329E-31
   1 F= -.14019804E+04 E0= -.14019804E+04  d E =-.140198E+04
   2 F= -.14026558E+04 E0= -.14026558E+04  d E =-.140266E+04
   3 F= -.14028438E+04 E0= -.14028438E+04  d E =-.140284E+04
   4 F= -.14029059E+04 E0= -.14029059E+04  d E =-.140291E+04
   5 F= -.14029988E+04 E0= -.14029988E+04  d E =-.140300E+04
   6 F= -.14029945E+04 E0= -.14029945E+04  d E =-.140299E+04
   7 F= -.14030730E+04 E0= -.14030730E+04  d E =-.140307E+04
   8 F= -.14031069E+04 E0= -.14031069E+04  d E =-.140311E+04
   9 F= -.14031402E+04 E0= -.14031402E+04  d E =-.140314E+04
  10 F= -.14031518E+04 E0= -.14031518E+04  d E =-.140315E+04
  11 F= -.14031668E+04 E0= -.14031668E+04  d E =-.140317E+04
  12 F= -.14031725E+04 E0= -.14031725E+04  d E =-.140317E+04
  13 F= -.14031781E+04 E0= -.14031781E+04  d E =-.140318E+04
  14 F= -.14031807E+04 E0= -.14031807E+04  d E =-.140318E+04
  15 F= -.14031823E+04 E0= -.14031823E+04  d E =-.140318E+04
  16 F= -.14031786E+04 E0= -.14031786E+04  d E =-.140318E+04
  17 F= -.14031833E+04 E0= -.14031833E+04  d E =-.140318E+04
  18 F= -.14031406E+04 E0= -.14031406E+04  d E =-.140314E+04
  19 F= -.14031844E+04 E0= -.14031844E+04  d E =-.140318E+04
  20 F= -.14031843E+04 E0= -.14031843E+04  d E =-.140318E+04
   1 F= -.14031848E+04 E0= -.14031848E+04  d E =-.513623E-13

       N       E                     dE             d eps       ncg     rms          rms(c)
...
DAV:   5    -0.140318668199E+04   -0.56350E-02   -0.10221E-01   992   0.841E-01    0.657E-01
DAV:   6    -0.140318618095E+04    0.50104E-03   -0.95600E-03   936   0.289E-01    0.298E-01
DAV:   7    -0.140318498617E+04    0.11948E-02   -0.80334E-03   952   0.236E-01    0.179E-01
DAV:   8    -0.140318502863E+04   -0.42457E-04   -0.38445E-03   808   0.162E-01    0.127E-01
DAV:   9    -0.140318482490E+04    0.20373E-03   -0.36085E-04   392   0.859E-02    0.749E-02
DAV:  10    -0.140318476880E+04    0.56101E-04   -0.20703E-04   344   0.994E-02
   1 F= -.14031848E+04 E0= -.14031848E+04  d E =-.513623E-13

  free  energy   TOTEN  =     -1403.18476880 eV
  energy  without entropy=    -1403.18476880  energy(sigma->0) =    -1403.18476880
```

At this charge every ion could keep its nominal one. It started from the perfect crystal's positions, slightly shaken. In 22 steps F fell by 3.13 eV, E0 ended at −1403.1848 eV, and the largest force ended at 0.030 eV/Å. Its electrons are even in number, and this run had no unpaired spins. The relaxation and the second sampling of k took 36 min of wall time on 16 CPU cores.

Its atoms are Li 1 to 6, Al 7 to 11, Br 12 to 65, Er 66 to 71 and Pb 72 to 77. These are the relaxed atoms nearest to the defect, and any others that moved far.

| Atom | From the defect (Å) | Offset x, y, z (Å) | Moved (Å) |
|---|---|---|---|
| Br63 | 2.40 | −1.03 −0.36 −2.14 | 0.28 |
| Br59 | 2.48 | 0.29 2.45 0.25 | 0.44 |
| Br50 | 2.50 | 1.95 −1.56 0.11 | 0.23 |
| Br31 | 2.55 | −1.55 −0.52 1.96 | 0.29 |
| Pb75 | 2.60 | −2.32 1.12 −0.36 | 1.20 |
| Pb77 | 2.89 | 2.67 0.97 −0.50 | 0.91 |
| Br64 | 4.05 | 2.03 0.64 3.44 | 0.07 |
| Br61 | 4.17 | 2.25 0.83 −3.42 | 0.23 |
| Pb76 | 4.40 | −0.93 1.33 4.10 | 0.40 |
| Br22 | 4.71 | 0.99 −2.95 −3.53 | 0.08 |
| Br24 | 4.85 | 0.80 −3.18 3.57 | 0.05 |
| Br51 | 4.98 | −2.70 −3.80 −1.75 | 0.15 |
| Br47 | 5.06 | −2.84 3.59 2.15 | 0.29 |
| Br33 | 5.06 | −2.56 3.97 −1.80 | 0.21 |
| Al10 | 6.75 | −6.74 0.19 −0.05 | 0.33 |

VASP's levels round the last filled one were these, in eV.

```
 k-point     1 :       0.2300    0.2700   -0.2920
  band No.  band energies     occupation
    265      -0.1815      2.00000
    266      -0.0220      2.00000
    267       0.0642      2.00000
    268       0.1334      2.00000
    269       0.2912      2.00000
    270       0.4408      2.00000
    271       3.5419      0.00000
    272       3.7547      0.00000
    273       3.7963      0.00000
    274       3.8563      0.00000
    275       3.8909      0.00000
    276       3.9757      0.00000
```

The mean potential at the atoms differs from the perfect cell's so that +0.074 eV is added to each, and the perfect cell's highest filled level, −0.318 eV, is taken away. The shares are from VASP's projections on the atoms.

| Band | Level (eV) | Filling | Atoms spanned | Largest shares |
|---|---|---|---|---|
| 265 | 0.21 | 1.00 | 6.9 | Br50 24%, Br31 21%, Br59 16% |
| 266 | 0.37 | 1.00 | 5.7 | Br50 37%, Br63 15%, Br31 8% |
| 267 | 0.46 | 1.00 | 4 | Br50 46%, Br31 12%, Br63 9% |
| 268 | 0.52 | 1.00 | 5.8 | Br63 29%, Br50 24%, Br31 13% |
| 269 | 0.68 | 1.00 | 3.1 | Br63 53%, Br51 12%, Br50 11% |
| 270 | 0.83 | 1.00 | 2.7 | Br63 55%, Br50 27%, Br43 5% |
| 271 | 3.93 | 0.00 | 7.7 | Pb74 25%, Pb76 20%, Pb72 13% |

VASP's potentials at the atoms were these, in eV.

```
       1 -30.8806       2 -30.8214       3 -30.6901       4 -30.5721       5 -30.6433
       6 -30.9041       7 -83.4062       8 -82.9536       9 -83.2402      10 -82.8378
      11 -83.1849      12 -68.8451      13 -69.3940      14 -69.3670      15 -69.1144
      16 -69.8923      17 -69.4089      18 -68.8833      19 -69.3876      20 -69.0282
      21 -68.8390      22 -69.0727      23 -69.4261      24 -69.4919      25 -69.2452
      26 -68.7658      27 -68.9559      28 -69.9135      29 -69.6342      30 -68.6153
      31 -68.1904      32 -68.8581      33 -68.4048      34 -69.5696      35 -69.1473
      36 -68.6925      37 -69.2577      38 -69.1654      39 -68.8090      40 -69.0283
      41 -68.8913      42 -69.4936      43 -68.1302      44 -68.8741      45 -69.3586
      46 -69.7968      47 -69.3653      48 -68.8333      49 -69.3271      50 -67.6504
      51 -68.2258      52 -69.7824      53 -69.1841      54 -68.8262      55 -69.1021
      56 -68.8931      57 -68.2421      58 -68.9199      59 -68.2831      60 -69.2353
      61 -68.7221      62 -68.7369      63 -67.5802      64 -69.7101      65 -69.3041
      66 -41.8118      67 -41.9315      68 -41.8492      69 -41.4256      70 -41.6714
      71 -41.5099      72-102.7372      73-102.8820      74-102.7274      75-101.6958
      76-102.4236      77-101.9523
```

The point-charge model gives +1.976 eV for the images. Beyond 5.13 Å the 62 far atoms' potentials differ from the model's by +0.011 V, with a scatter of 0.187 V. So E_corr = 1.976 − (−3)(0.011) = +2.009 eV.

E_defect − E_perfect = −1403.1848 − (−1417.5977) = 14.413 eV.

With the second sampling of k the same atoms gave this.

```
   1 F= -.14031806E+04 E0= -.14031806E+04  d E =-.102624E-32
```

There the difference is −1403.1806 − (−1417.5708) = 14.390 eV. The error bar is √(0.023² + 0.562² + 0.002²), which is rounded to 0.56 eV.

Against the pure elements, with E_F = 0, E_f = 14.413 + (2.009) + (−6.666) + (−3)(−0.732) = 11.95 ± 0.56 eV. It becomes 11.95 + (−5.13) = 6.82 eV when Br-rich and 11.95 + (−0.36) = 11.60 eV when Br-poor.

##### Charge −3, another start, from the atoms of charge −2

VASP printed this energy after each step of the relaxation, in eV, and then these last iterations.

```
   1 F= -.14018991E+04 E0= -.14018991E+04  d E =-.106408E-17
   1 F= -.14026507E+04 E0= -.14026507E+04  d E =-.140265E+04
   2 F= -.14029081E+04 E0= -.14029081E+04  d E =-.140291E+04
   3 F= -.14030058E+04 E0= -.14030058E+04  d E =-.140301E+04
   4 F= -.14030593E+04 E0= -.14030593E+04  d E =-.140306E+04
   5 F= -.14030808E+04 E0= -.14030808E+04  d E =-.140308E+04
   6 F= -.14030927E+04 E0= -.14030927E+04  d E =-.140309E+04
   7 F= -.14030984E+04 E0= -.14030984E+04  d E =-.140310E+04
   8 F= -.14031021E+04 E0= -.14031021E+04  d E =-.140310E+04
   9 F= -.14031033E+04 E0= -.14031033E+04  d E =-.140310E+04
  10 F= -.14031055E+04 E0= -.14031055E+04  d E =-.140311E+04
  11 F= -.14031058E+04 E0= -.14031058E+04  d E =-.140311E+04
  12 F= -.14031068E+04 E0= -.14031068E+04  d E =-.140311E+04
   1 F= -.14031065E+04 E0= -.14031065E+04  d E =-.249387E-21

       N       E                     dE             d eps       ncg     rms          rms(c)
...
DAV:   5    -0.140311061735E+04   -0.11427E-01   -0.18428E-01   976   0.111E+00    0.891E-01
DAV:   6    -0.140310978627E+04    0.83109E-03   -0.13833E-02   952   0.393E-01    0.479E-01
DAV:   7    -0.140310706600E+04    0.27203E-02   -0.15810E-02   984   0.329E-01    0.283E-01
DAV:   8    -0.140310758222E+04   -0.51622E-03   -0.98637E-03   824   0.236E-01    0.310E-01
DAV:   9    -0.140310648837E+04    0.10938E-02   -0.28945E-03   728   0.159E-01    0.159E-01
DAV:  10    -0.140310654035E+04   -0.51977E-04   -0.11355E-03   544   0.116E-01
   1 F= -.14031065E+04 E0= -.14031065E+04  d E =-.249387E-21

  free  energy   TOTEN  =     -1403.10654035 eV
  energy  without entropy=    -1403.10654035  energy(sigma->0) =    -1403.10654035
```

At this charge every ion could keep its nominal one. It started from an earlier relaxed structure of charge −2, whose atoms had ended in other places. In 14 steps F fell by 1.21 eV, E0 ended at −1403.1065 eV, and the largest force ended at 0.038 eV/Å. Its electrons are even in number, and this run had no unpaired spins. The relaxation and the second sampling of k took 27 min of wall time on 16 CPU cores.

Its atoms are Li 1 to 6, Al 7 to 11, Br 12 to 65, Er 66 to 71 and Pb 72 to 77. These are the relaxed atoms nearest to the defect, and any others that moved far.

| Atom | From the defect (Å) | Offset x, y, z (Å) | Moved (Å) |
|---|---|---|---|
| Br65 | 2.42 | 1.69 0.40 −1.69 | 0.17 |
| Br52 | 2.48 | 1.18 0.09 2.19 | 0.17 |
| Br60 | 2.53 | −2.02 1.53 −0.05 | 0.26 |
| Br64 | 2.54 | −0.55 −2.48 −0.12 | 0.21 |
| Pb76 | 3.13 | −2.92 −1.03 0.51 | 0.77 |
| Li5 | 3.35 | 0.08 −2.24 2.49 | 0.43 |
| Pb72 | 3.39 | 3.09 −1.16 0.75 | 0.48 |
| Pb77 | 4.00 | 0.90 −1.36 −3.65 | 0.69 |
| Br59 | 4.00 | −2.06 −0.66 −3.36 | 0.12 |
| Br57 | 4.07 | −2.20 −0.98 3.29 | 0.11 |
| Br62 | 4.61 | −1.07 2.82 3.48 | 0.04 |
| Br48 | 4.80 | 2.35 −3.74 1.88 | 0.04 |
| Br32 | 4.82 | −0.80 3.12 −3.58 | 0.03 |
| Br30 | 4.85 | 2.49 3.77 1.75 | 0.18 |
| Li3 | 5.57 | 0.47 4.85 2.69 | 0.37 |
| Li4 | 5.97 | −3.35 −3.16 3.81 | 0.36 |

VASP's levels round the last filled one were these, in eV.

```
 k-point     1 :       0.2300    0.2700   -0.2920
  band No.  band energies     occupation
    265       0.0219      2.00000
    266       0.0943      2.00000
    267       0.1736      2.00000
    268       0.3381      2.00000
    269       0.3736      2.00000
    270       0.5505      2.00000
    271       3.4597      0.00000
    272       3.6918      0.00000
    273       3.7779      0.00000
    274       3.8540      0.00000
    275       3.8659      0.00000
    276       3.9005      0.00000
```

The mean potential at the atoms differs from the perfect cell's so that +0.058 eV is added to each, and the perfect cell's highest filled level, −0.318 eV, is taken away. The shares are from VASP's projections on the atoms.

| Band | Level (eV) | Filling | Atoms spanned | Largest shares |
|---|---|---|---|---|
| 265 | 0.40 | 1.00 | 5.7 | Br52 30%, Br65 25%, Br48 6% |
| 266 | 0.47 | 1.00 | 8.1 | Br52 25%, Br57 14%, Br30 12% |
| 267 | 0.55 | 1.00 | 5.3 | Br52 31%, Br64 26%, Br60 10% |
| 268 | 0.71 | 1.00 | 1.8 | Br60 73%, Br52 8%, Br64 3% |
| 269 | 0.75 | 1.00 | 2.5 | Br60 61%, Br52 14%, Br30 11% |
| 270 | 0.93 | 1.00 | 3.9 | Br60 43%, Br30 20%, Pb76 13% |
| 271 | 3.84 | 0.00 | 8.4 | Pb75 23%, Pb73 17%, Pb77 17% |

VASP's potentials at the atoms were these, in eV.

```
       1 -30.5675       2 -30.7660       3 -30.3768       4 -30.1244       5 -30.0200
       6 -30.3704       7 -83.1137       8 -83.1627       9 -83.0951      10 -83.3415
      11 -83.1143      12 -68.6750      13 -69.6603      14 -69.6347      15 -69.2913
      16 -69.6624      17 -69.3775      18 -68.8057      19 -69.2742      20 -68.9587
      21 -68.1494      22 -69.0817      23 -69.7170      24 -69.0900      25 -69.2651
      26 -68.5074      27 -69.2211      28 -69.3811      29 -69.5437      30 -67.5175
      31 -69.3713      32 -69.6450      33 -69.2968      34 -69.2150      35 -69.4069
      36 -68.6687      37 -69.4259      38 -69.1973      39 -68.6905      40 -69.2273
      41 -69.7642      42 -69.3034      43 -69.2536      44 -68.7448      45 -69.6629
      46 -69.6383      47 -69.4856      48 -68.1307      49 -69.4634      50 -69.2415
      51 -68.9441      52 -67.8259      53 -69.1161      54 -68.4502      55 -69.1043
      56 -69.1355      57 -68.1247      58 -69.0392      59 -69.6050      60 -67.2974
      61 -68.4317      62 -68.6138      63 -69.5765      64 -67.9155      65 -68.1984
      66 -41.6222      67 -41.9780      68 -41.8593      69 -42.0260      70 -41.7439
      71 -41.6305      72-101.7883      73-102.9964      74-102.5709      75-103.0154
      76-101.5379      77-102.5196
```

The point-charge model gives +1.976 eV for the images. Beyond 5.13 Å the 61 far atoms' potentials differ from the model's by +0.017 V, with a scatter of 0.172 V. So E_corr = 1.976 − (−3)(0.017) = +2.026 eV.

E_defect − E_perfect = −1403.1065 − (−1417.5977) = 14.491 eV.

With the second sampling of k the same atoms gave this.

```
   1 F= -.14030887E+04 E0= -.14030887E+04  d E =-.557073E-11
```

There the difference is −1403.0887 − (−1417.5708) = 14.482 eV. The error bar is √(0.009² + 0.515² + 0.001²), which is rounded to 0.52 eV.

Against the pure elements, with E_F = 0, E_f = 14.491 + (2.026) + (−6.666) + (−3)(−0.732) = 12.05 ± 0.52 eV. It becomes 12.05 + (−5.13) = 6.91 eV when Br-rich and 12.05 + (−0.36) = 11.69 eV when Br-poor. The first start shown for this charge has a formation energy lower by 0.095 eV, and that one counts.

Another start ended at nearly the same energy, in 41 min of wall time on 16 CPU cores.

```
1 F= -.14031049E+04 E0= -.14031049E+04  d E =-.118287E-22
```

##### Its transition levels

Its lowest states cross where E_F = (6.58 − (6.18))/1 = 0.41 eV, from +1 to 0, E_F = (7.59 − (6.58))/1 = 1.01 eV, from 0 to −1, E_F = (9.51 − (7.59))/1 = 1.92 eV, from −1 to −2 and E_F = (11.95 − (9.51))/1 = 2.44 eV, from −2 to −3.

#### The Al interstitial, from void 3

##### Charge +3

VASP printed this energy after each step of the relaxation, in eV, and then these last iterations.

```
   1 F= -.14292875E+04 E0= -.14292875E+04  d E =-.159346E-15
   1 F= -.14295058E+04 E0= -.14295058E+04  d E =-.142951E+04
   2 F= -.14296765E+04 E0= -.14296765E+04  d E =-.142968E+04
   3 F= -.14297109E+04 E0= -.14297109E+04  d E =-.142971E+04
   4 F= -.14297384E+04 E0= -.14297384E+04  d E =-.142974E+04
   5 F= -.14297539E+04 E0= -.14297539E+04  d E =-.142975E+04
   6 F= -.14297618E+04 E0= -.14297618E+04  d E =-.142976E+04
   7 F= -.14297662E+04 E0= -.14297662E+04  d E =-.142977E+04
   8 F= -.14297685E+04 E0= -.14297685E+04  d E =-.142977E+04
   1 F= -.14297698E+04 E0= -.14297698E+04  d E =-.516597E-32
   1 F= -.14297301E+04 E0= -.14297301E+04  d E =-.778162E-37
   1 F= -.14297702E+04 E0= -.14297702E+04  d E =-.467847E-31

       N       E                     dE             d eps       ncg     rms          rms(c)
...
DAV:  11    -0.142976940420E+04    0.18452E-02   -0.95847E-03   896   0.279E-01    0.158E-01
DAV:  12    -0.142977048057E+04   -0.10764E-02   -0.11842E-02   928   0.265E-01    0.147E-01
DAV:  13    -0.142977025745E+04    0.22312E-03   -0.38951E-04   376   0.999E-02    0.108E-01
DAV:  14    -0.142977005968E+04    0.19777E-03   -0.31743E-04   376   0.139E-01    0.666E-02
DAV:  15    -0.142977029476E+04   -0.23508E-03   -0.34714E-03   736   0.118E-01    0.670E-02
DAV:  16    -0.142977016517E+04    0.12959E-03   -0.17512E-04   344   0.120E-01
   1 F= -.14297702E+04 E0= -.14297702E+04  d E =-.467847E-31

  free  energy   TOTEN  =     -1429.77016517 eV
  energy  without entropy=    -1429.77016517  energy(sigma->0) =    -1429.77016517
```

At this charge every ion could keep its nominal one. It started from PET-MAD's structure, slightly shaken. In 12 steps F fell by 0.48 eV, E0 ended at −1429.7702 eV, and the largest force ended at 0.022 eV/Å. Its electrons are even in number, and this run had no unpaired spins. The relaxation and the second sampling of k took 43 min of wall time on 16 CPU cores.

Its atoms are Li 1 to 6, Al 7 to 13, Br 14 to 67, Er 68 to 73 and Pb 74 to 79. These are the relaxed atoms nearest to the defect, and any others that moved far.

| Atom | From the defect (Å) | Offset x, y, z (Å) | Moved (Å) |
|---|---|---|---|
| Al13 (the defect's) | 0.00 | 0.00 0.00 0.00 |  |
| Br14 | 2.29 | −1.18 1.31 −1.47 | 0.75 |
| Br59 | 2.33 | 0.49 −2.26 −0.23 | 0.67 |
| Br64 | 2.34 | 2.13 0.94 0.20 | 0.17 |
| Br39 | 2.41 | −1.46 −0.19 1.90 | 0.09 |
| Br36 | 3.70 | −2.95 −1.75 −1.39 | 0.22 |
| Br62 | 3.77 | 1.26 −0.48 −3.52 | 0.20 |
| Br58 | 4.08 | 1.92 −1.05 3.44 | 0.04 |
| Br37 | 4.44 | 0.88 2.57 3.52 | 0.04 |
| Pb78 | 4.48 | −0.60 −3.24 −3.03 | 0.54 |
| Er72 | 4.56 | 3.28 1.30 2.88 | 0.28 |
| Br41 | 4.61 | 0.89 4.53 −0.08 | 0.09 |
| Er71 | 4.62 | −0.25 0.21 4.61 | 0.19 |
| Br54 | 4.75 | 4.21 −1.72 −1.36 | 0.12 |
| Li2 | 5.19 | −0.32 4.70 2.17 | 2.66 |
| Li4 | 5.44 | −0.54 −5.33 0.92 | 0.36 |
| Li1 | 5.45 | −4.11 3.56 −0.37 | 0.46 |
| Li5 | 5.59 | 3.50 −4.32 −0.59 | 0.41 |
| Br44 | 6.92 | −6.02 −0.61 −3.36 | 0.32 |

VASP's levels round the last filled one were these, in eV.

```
 k-point     1 :       0.2300    0.2700   -0.2920
  band No.  band energies     occupation
    265      -0.4865      2.00000
    266      -0.4662      2.00000
    267      -0.4103      2.00000
    268      -0.3756      2.00000
    269      -0.3323      2.00000
    270      -0.2701      2.00000
    271       3.5748      0.00000
    272       3.7801      0.00000
    273       3.9435      0.00000
    274       4.0637      0.00000
    275       4.1305      0.00000
    276       4.1871      0.00000
```

The mean potential at the atoms differs from the perfect cell's so that −0.056 eV is added to each, and the perfect cell's highest filled level, −0.318 eV, is taken away. The shares are from VASP's projections on the atoms.

| Band | Level (eV) | Filling | Atoms spanned | Largest shares |
|---|---|---|---|---|
| 270 | −0.01 | 1.00 | 13.5 | Br50 16%, Br23 13%, Pb74 12% |
| 271 | 3.84 | 0.00 | 8 | Pb76 30%, Al13 12%, Pb78 6% |

VASP's potentials at the atoms were these, in eV.

```
       1 -30.2775       2 -30.9149       3 -30.5048       4 -30.5014       5 -30.1505
       6 -30.2041       7 -82.7947       8 -82.4971       9 -83.0099      10 -82.5928
      11 -82.8040      12 -82.6369      13 -83.6306      14 -69.3737      15 -68.9776
      16 -68.8689      17 -68.5984      18 -69.3690      19 -69.0365      20 -68.5966
      21 -68.9876      22 -68.5798      23 -68.2430      24 -68.5883      25 -68.9563
      26 -68.8678      27 -68.7301      28 -68.3588      29 -68.8860      30 -69.3665
      31 -69.0747      32 -68.4483      33 -69.3015      34 -68.9499      35 -68.7589
      36 -69.3997      37 -69.1392      38 -68.5608      39 -70.0805      40 -68.8521
      41 -68.5460      42 -68.7774      43 -69.0155      44 -69.3875      45 -68.7622
      46 -68.4169      47 -68.9217      48 -69.4983      49 -69.3464      50 -68.2502
      51 -68.8649      52 -68.8596      53 -68.5363      54 -69.2922      55 -68.8249
      56 -68.2529      57 -68.9794      58 -68.8397      59 -69.4949      60 -68.8112
      61 -69.0136      62 -69.0215      63 -68.5802      64 -69.7878      65 -68.9721
      66 -69.4475      67 -69.0448      68 -41.3687      69 -41.4395      70 -41.6434
      71 -41.5936      72 -41.6199      73 -41.3803      74-102.0872      75-102.2712
      76-102.6129      77-102.3009      78-102.5755      79-102.1716
```

The point-charge model gives +1.976 eV for the images. Beyond 5.13 Å the 58 far atoms' potentials differ from the model's by +0.032 V, with a scatter of 0.136 V. So E_corr = 1.976 − (+3)(0.032) = +1.882 eV.

E_defect − E_perfect = −1429.7702 − (−1417.5977) = −12.172 eV.

With the second sampling of k the same atoms gave this.

```
   1 F= -.14297433E+04 E0= -.14297433E+04  d E =-.367105E-36
```

There the difference is −1429.7433 − (−1417.5708) = −12.172 eV. The error bar is √(0.000² + 0.409² + 0.001²), which is rounded to 0.41 eV.

Against the pure elements, with E_F = 0, E_f = −12.172 + (1.882) − (−6.666) + (+3)(−0.732) = −5.82 ± 0.41 eV. It becomes −5.82 − (−5.13) = −0.69 eV when Br-rich and −5.82 − (−0.36) = −5.46 eV when Br-poor.

##### Charge +2

VASP printed this energy after each step of the relaxation, in eV, and then these last iterations.

```
   1 F= -.14261467E+04 E0= -.14261467E+04  d E =-.138747E-15  mag=     1.0000
   1 F= -.14264865E+04 E0= -.14264865E+04  d E =-.142649E+04  mag=     1.0000
   2 F= -.14266197E+04 E0= -.14266197E+04  d E =-.142662E+04  mag=     1.0000
   3 F= -.14266701E+04 E0= -.14266701E+04  d E =-.142667E+04  mag=     1.0000
   4 F= -.14267172E+04 E0= -.14267172E+04  d E =-.142672E+04  mag=     1.0000
   5 F= -.14267578E+04 E0= -.14267578E+04  d E =-.142676E+04  mag=     1.0000
   6 F= -.14267791E+04 E0= -.14267791E+04  d E =-.142678E+04  mag=     1.0000
   7 F= -.14267933E+04 E0= -.14267933E+04  d E =-.142679E+04  mag=     1.0000
   8 F= -.14267980E+04 E0= -.14267980E+04  d E =-.142680E+04  mag=     1.0000
   9 F= -.14268015E+04 E0= -.14268015E+04  d E =-.142680E+04  mag=     1.0000
  10 F= -.14268041E+04 E0= -.14268041E+04  d E =-.142680E+04  mag=     1.0000
  11 F= -.14268061E+04 E0= -.14268061E+04  d E =-.142681E+04  mag=     1.0000
  12 F= -.14268076E+04 E0= -.14268076E+04  d E =-.142681E+04  mag=     1.0000
   1 F= -.14268086E+04 E0= -.14268086E+04  d E =-.634763E-13  mag=     1.0000
   1 F= -.14267889E+04 E0= -.14267889E+04  d E =-.503554E-36  mag=     1.0000
   1 F= -.14268079E+04 E0= -.14268079E+04  d E =-.119770E-27  mag=     1.0000

       N       E                     dE             d eps       ncg     rms          rms(c)
DAV:   1    -0.142680784492E+04   -0.14268E+04   -0.70440E-04   748   0.173E-01    0.248E-02
DAV:   2    -0.142680786070E+04   -0.15775E-04   -0.15829E-04   688   0.789E-02    0.134E-02
DAV:   3    -0.142680786971E+04   -0.90142E-05   -0.91752E-05   688   0.819E-02    0.221E-02
DAV:   4    -0.142680787612E+04   -0.64016E-05   -0.65501E-05   688   0.558E-02
   1 F= -.14268079E+04 E0= -.14268079E+04  d E =-.119770E-27  mag=     1.0000

  free  energy   TOTEN  =     -1426.80787612 eV
  energy  without entropy=    -1426.80787612  energy(sigma->0) =    -1426.80787612
```

It has 1 electron more than the nominal charges would give. It started from PET-MAD's structure, with the bonds round one or two ions bent to hold the extra charge, slightly shaken. In 16 steps F fell by 0.66 eV, E0 ended at −1426.8079 eV, and the largest force ended at 0.028 eV/Å. The cell's moment is 1.00 μB. The relaxation and the second sampling of k took 82 min of wall time on 16 CPU cores.

Its atoms are Li 1 to 6, Al 7 to 13, Br 14 to 67, Er 68 to 73 and Pb 74 to 79. These are the relaxed atoms nearest to the defect, and any others that moved far or hold much spin, with the moments that VASP found in their spheres.

| Atom | From the defect (Å) | Offset x, y, z (Å) | Moved (Å) | Moment (μB) |
|---|---|---|---|---|
| Al13 (the defect's) | 0.00 | 0.00 0.00 0.00 |  | 0.26 |
| Br64 | 2.45 | 2.14 1.05 0.55 | 0.12 | 0.03 |
| Br14 | 2.51 | −1.26 1.90 −1.05 | 0.26 | 0.06 |
| Br39 | 2.66 | −1.40 −0.10 2.26 | 0.11 | 0.03 |
| Br59 | 2.72 | 0.79 −2.58 0.32 | 0.17 | 0.08 |
| Br62 | 3.25 | 1.31 −0.36 −2.95 | 0.08 | 0.01 |
| Br36 | 3.32 | −2.75 −1.59 −0.98 | 0.13 | 0.01 |
| Pb78 | 3.98 | −0.42 −3.20 −2.32 | 0.27 | 0.00 |
| Br58 | 4.42 | 2.01 −0.99 3.81 | 0.06 | 0.00 |
| Al11 | 4.63 | 3.15 −1.75 −2.91 | 0.11 | 0.00 |
| Br54 | 4.69 | 4.32 −1.61 −0.90 | 0.10 | 0.00 |
| Er72 | 4.79 | 3.33 1.36 3.16 | 0.16 | 0.01 |
| Li3 | 4.79 | 3.33 3.45 −0.13 | 0.12 | 0.00 |
| Br37 | 4.82 | 0.96 2.65 3.91 | 0.03 | 0.00 |
| Li2 | 5.28 | −0.22 4.66 2.49 | 2.48 | 0.00 |

VASP's levels round the last filled one were these, in eV.

```
 spin component 1
 k-point     1 :       0.2300    0.2700   -0.2920
  band No.  band energies     occupation
    266      -0.4778      1.00000
    267      -0.4332      1.00000
    268      -0.4071      1.00000
    269      -0.3373      1.00000
    270      -0.2914      1.00000
    271       1.9968      1.00000
    272       3.8440      0.00000
    273       4.0538      0.00000
    274       4.1165      0.00000
    275       4.1542      0.00000
    276       4.1963      0.00000
    277       4.2493      0.00000
 spin component 2
 k-point     1 :       0.2300    0.2700   -0.2920
  band No.  band energies     occupation
    265      -0.4948      1.00000
    266      -0.4734      1.00000
    267      -0.4316      1.00000
    268      -0.4053      1.00000
    269      -0.3351      1.00000
    270      -0.2903      1.00000
    271       3.1383      0.00000
    272       3.8839      0.00000
    273       4.1072      0.00000
    274       4.1560      0.00000
    275       4.2088      0.00000
    276       4.2345      0.00000
```

The mean potential at the atoms differs from the perfect cell's so that −0.065 eV is added to each, and the perfect cell's highest filled level, −0.318 eV, is taken away. The shares are from VASP's projections on the atoms.

| Spin | Band | Level (eV) | Filling | Atoms spanned | Largest shares |
|---|---|---|---|---|---|
| up | 271 | 2.25 | 1.00 | 5.4 | Al13 36%, Br59 16%, Br14 13% |
| up | 272 | 4.10 | 0.00 | 7.3 | Pb78 34%, Pb76 6%, Br36 5% |
| down | 270 | −0.04 | 1.00 | 12.7 | Br50 18%, Br23 13%, Pb74 12% |
| down | 271 | 3.39 | 0.00 | 6.7 | Al13 33%, Br59 10%, Br14 9% |

VASP's potentials at the atoms were these, in eV.

```
       1 -30.3538       2 -30.8820       3 -30.5590       4 -30.5198       5 -30.2406
       6 -30.2392       7 -82.8237       8 -82.6039       9 -82.9455      10 -82.6489
      11 -82.9153      12 -82.6646      13 -82.7295      14 -68.9154      15 -69.0398
      16 -68.9584      17 -68.6684      18 -69.3810      19 -68.9899      20 -68.5669
      21 -69.0279      22 -68.6095      23 -68.2949      24 -68.6283      25 -69.0479
      26 -68.9108      27 -68.7558      28 -68.3456      29 -68.9600      30 -69.3603
      31 -69.0968      32 -68.4692      33 -69.1551      34 -68.9903      35 -68.7406
      36 -69.5084      37 -69.1059      38 -68.5009      39 -69.5840      40 -68.8447
      41 -68.5096      42 -68.7482      43 -69.0747      44 -69.1172      45 -68.7582
      46 -68.4095      47 -69.0013      48 -69.4604      49 -69.2089      50 -68.2712
      51 -68.9752      52 -68.9384      53 -68.6131      54 -69.3415      55 -68.8881
      56 -68.2973      57 -68.9549      58 -68.7944      59 -68.8864      60 -68.7935
      61 -69.0641      62 -69.2731      63 -68.6456      64 -69.4249      65 -69.0107
      66 -69.4478      67 -69.0823      68 -41.3934      69 -41.4692      70 -41.5937
      71 -41.5693      72 -41.6056      73 -41.4286      74-102.1140      75-102.3427
      76-102.3973      77-102.3407      78-102.4270      79-102.2622
```

The point-charge model gives +0.878 eV for the images. Beyond 5.13 Å the 58 far atoms' potentials differ from the model's by −0.014 V, with a scatter of 0.105 V. So E_corr = 0.878 − (+2)(−0.014) = +0.906 eV.

E_defect − E_perfect = −1426.8079 − (−1417.5977) = −9.210 eV.

With the second sampling of k the same atoms gave this.

```
   1 F= -.14267759E+04 E0= -.14267759E+04  d E =-.708249E-20  mag=     1.0001
```

There the difference is −1426.7759 − (−1417.5708) = −9.205 eV. The error bar is √(0.005² + 0.210² + 0.004²), which is rounded to 0.21 eV.

Against the pure elements, with E_F = 0, E_f = −9.210 + (0.906) − (−6.666) + (+2)(−0.732) = −3.10 ± 0.21 eV. It becomes −3.10 − (−5.13) = 2.03 eV when Br-rich and −3.10 − (−0.36) = −2.75 eV when Br-poor.

Another start, from the atoms of charge +1, ended at nearly the same energy, in 21 min of wall time on 60 CPU cores.

```
1 F= -.14268078E+04 E0= -.14268078E+04  d E =-.531147E-34  mag=     1.0000
```

##### Charge +1, from the atoms of charge +2

VASP printed this energy after each step of the relaxation, in eV, and then these last iterations.

```
   1 F= -.14235830E+04 E0= -.14235830E+04  d E =-.153038E-27
   1 F= -.14241697E+04 E0= -.14241697E+04  d E =-.142417E+04
   2 F= -.14243765E+04 E0= -.14243765E+04  d E =-.142438E+04
   3 F= -.14244516E+04 E0= -.14244516E+04  d E =-.142445E+04
   4 F= -.14244904E+04 E0= -.14244904E+04  d E =-.142449E+04
   5 F= -.14245302E+04 E0= -.14245302E+04  d E =-.142453E+04
   6 F= -.14245692E+04 E0= -.14245692E+04  d E =-.142457E+04
   7 F= -.14246125E+04 E0= -.14246125E+04  d E =-.142461E+04
   8 F= -.14246546E+04 E0= -.14246546E+04  d E =-.142465E+04
   9 F= -.14246614E+04 E0= -.14246614E+04  d E =-.142466E+04
  10 F= -.14246868E+04 E0= -.14246868E+04  d E =-.142469E+04
  11 F= -.14247003E+04 E0= -.14247003E+04  d E =-.142470E+04
  12 F= -.14247090E+04 E0= -.14247090E+04  d E =-.142471E+04
  13 F= -.14247146E+04 E0= -.14247146E+04  d E =-.142471E+04
  14 F= -.14247178E+04 E0= -.14247178E+04  d E =-.142472E+04
  15 F= -.14247201E+04 E0= -.14247201E+04  d E =-.142472E+04
  16 F= -.14247214E+04 E0= -.14247214E+04  d E =-.142472E+04
  17 F= -.14247225E+04 E0= -.14247225E+04  d E =-.142472E+04
   1 F= -.14247231E+04 E0= -.14247231E+04  d E =-.426656E-28
   1 F= -.14245827E+04 E0= -.14245827E+04  d E =-.195848E-32
   1 F= -.14247232E+04 E0= -.14247232E+04  d E =-.468433E-29

       N       E                     dE             d eps       ncg     rms          rms(c)
DAV:   1    -0.142472311305E+04   -0.14247E+04   -0.51467E-04   344   0.197E-01    0.265E-02
DAV:   2    -0.142472313617E+04   -0.23115E-04   -0.23462E-04   344   0.110E-01    0.197E-02
DAV:   3    -0.142472315118E+04   -0.15011E-04   -0.15174E-04   344   0.111E-01
   1 F= -.14247232E+04 E0= -.14247232E+04  d E =-.468433E-29

  free  energy   TOTEN  =     -1424.72315118 eV
  energy  without entropy=    -1424.72315118  energy(sigma->0) =    -1424.72315118
```

It has 2 electrons more than the nominal charges would give. It started from an earlier relaxed structure of charge +2, whose atoms had ended in other places. In 21 steps F fell by 1.14 eV, E0 ended at −1424.7232 eV, and the largest force ended at 0.039 eV/Å. Its electrons are even in number, and this run had no unpaired spins. The relaxation and the second sampling of k took 56 min of wall time on 16 CPU cores.

Its atoms are Li 1 to 6, Al 7 to 13, Br 14 to 67, Er 68 to 73 and Pb 74 to 79. These are the relaxed atoms nearest to the defect, and any others that moved far.

| Atom | From the defect (Å) | Offset x, y, z (Å) | Moved (Å) |
|---|---|---|---|
| Al13 (the defect's) | 0.00 | 0.00 0.00 0.00 |  |
| Br14 | 2.47 | −1.32 1.91 −0.85 | 0.13 |
| Br64 | 2.53 | 2.18 1.05 0.75 | 0.10 |
| Br39 | 2.81 | −1.31 −0.12 2.48 | 0.10 |
| Pb78 | 2.94 | −0.12 −2.52 −1.52 | 0.69 |
| Br59 | 3.39 | 1.34 −2.98 0.89 | 0.49 |
| Br36 | 3.40 | −2.96 −1.56 −0.61 | 0.37 |
| Br62 | 3.45 | 1.72 −0.16 −2.98 | 0.44 |
| Br58 | 4.70 | 2.12 −1.03 4.07 | 0.04 |
| Al11 | 4.73 | 3.43 −1.67 −2.80 | 0.22 |
| Br41 | 4.81 | 1.02 4.66 0.56 | 0.07 |
| Br54 | 4.83 | 4.54 −1.47 −0.76 | 0.19 |
| Pb76 | 4.84 | −0.16 4.41 −1.98 | 0.13 |
| Li3 | 4.87 | 3.52 3.37 0.13 | 0.13 |
| Li2 | 5.32 | −0.19 4.55 2.75 | 2.45 |

These pairs are much closer than any of their kind in the perfect crystal: Pb–Al at 2.94 Å.

VASP's levels round the last filled one were these, in eV.

```
 k-point     1 :       0.2300    0.2700   -0.2920
  band No.  band energies     occupation
    266      -0.3965      2.00000
    267      -0.3142      2.00000
    268      -0.3054      2.00000
    269      -0.2043      2.00000
    270      -0.1342      2.00000
    271       1.3862      2.00000
    272       3.8084      0.00000
    273       3.9831      0.00000
    274       4.0772      0.00000
    275       4.1516      0.00000
    276       4.1813      0.00000
    277       4.2502      0.00000
```

The mean potential at the atoms differs from the perfect cell's so that −0.086 eV is added to each, and the perfect cell's highest filled level, −0.318 eV, is taken away. The shares are from VASP's projections on the atoms.

| Band | Level (eV) | Filling | Atoms spanned | Largest shares |
|---|---|---|---|---|
| 271 | 1.62 | 1.00 | 7.2 | Al13 29%, Pb78 15%, Br59 10% |
| 272 | 4.04 | 0.00 | 14.2 | Er70 13%, Pb78 12%, Al13 10% |

VASP's potentials at the atoms were these, in eV.

```
       1 -30.4515       2 -30.8752       3 -30.2773       4 -30.1804       5 -30.1083
       6 -30.2425       7 -82.9023       8 -82.7150       9 -82.8741      10 -82.7711
      11 -82.7303      12 -82.6139      13 -82.0174      14 -69.0450      15 -69.1723
      16 -69.0979      17 -68.8060      18 -69.4621      19 -69.0399      20 -68.6636
      21 -69.1175      22 -68.6459      23 -68.3722      24 -68.7164      25 -69.1874
      26 -68.9490      27 -68.8701      28 -68.2788      29 -69.0256      30 -69.4194
      31 -69.2212      32 -67.8275      33 -68.8345      34 -69.0980      35 -68.7639
      36 -69.3069      37 -69.1351      38 -68.3828      39 -69.4467      40 -68.9305
      41 -68.4953      42 -68.8278      43 -69.1626      44 -69.1718      45 -68.7455
      46 -68.5102      47 -69.1135      48 -69.4089      49 -69.1198      50 -68.3093
      51 -69.0554      52 -68.9695      53 -68.6572      54 -69.2202      55 -68.8897
      56 -68.3171      57 -68.9639      58 -68.7783      59 -68.2388      60 -68.7820
      61 -69.0760      62 -69.0528      63 -68.6763      64 -69.2027      65 -69.0343
      66 -69.0627      67 -69.0515      68 -41.3905      69 -41.5598      70 -41.6542
      71 -41.6058      72 -41.5938      73 -41.4465      74-102.1520      75-102.4799
      76-102.4634      77-102.3914      78-101.6760      79-102.3119
```

The point-charge model gives +0.220 eV for the images. Beyond 5.13 Å the 58 far atoms' potentials differ from the model's by −0.059 V, with a scatter of 0.156 V. So E_corr = 0.220 − (+1)(−0.059) = +0.278 eV.

E_defect − E_perfect = −1424.7232 − (−1417.5977) = −7.125 eV.

With the second sampling of k the same atoms gave this.

```
   1 F= -.14246695E+04 E0= -.14246695E+04  d E =-.536548E-31
```

There the difference is −1424.6695 − (−1417.5708) = −7.099 eV. The error bar is √(0.027² + 0.156² + 0.001²), which is rounded to 0.16 eV.

Against the pure elements, with E_F = 0, E_f = −7.125 + (0.278) − (−6.666) + (+1)(−0.732) = −0.91 ± 0.16 eV. It becomes −0.91 − (−5.13) = 4.22 eV when Br-rich and −0.91 − (−0.36) = −0.56 eV when Br-poor.

Another start ended at nearly the same energy, in 51 min of wall time on 16 CPU cores.

```
1 F= -.14247215E+04 E0= -.14247215E+04  d E =-.136350E-27
```

##### Its transition levels

Its lowest states cross where E_F = (−0.91 − (−5.82))/2 = 2.45 eV, from +3 to +1.

#### The Al-on-Li antisite, on site Li2

##### Charge +2

VASP printed this energy after each step of the relaxation, in eV, and then these last iterations.

```
   1 F= -.14221230E+04 E0= -.14221230E+04  d E =-.118345E-19
   1 F= -.14237792E+04 E0= -.14237792E+04  d E =-.142378E+04
   2 F= -.14238536E+04 E0= -.14238536E+04  d E =-.142385E+04
   3 F= -.14239039E+04 E0= -.14239039E+04  d E =-.142390E+04
   4 F= -.14239164E+04 E0= -.14239164E+04  d E =-.142392E+04
   5 F= -.14239307E+04 E0= -.14239307E+04  d E =-.142393E+04
   6 F= -.14239423E+04 E0= -.14239423E+04  d E =-.142394E+04
   7 F= -.14239469E+04 E0= -.14239469E+04  d E =-.142395E+04
   8 F= -.14239496E+04 E0= -.14239496E+04  d E =-.142395E+04
   1 F= -.14239508E+04 E0= -.14239508E+04  d E =-.573174E-32
   1 F= -.14238257E+04 E0= -.14238257E+04  d E =-.107306E-29
   1 F= -.14239509E+04 E0= -.14239509E+04  d E =-.158355E-32

       N       E                     dE             d eps       ncg     rms          rms(c)
...
DAV:  13    -0.142395277828E+04   -0.66785E-02   -0.93799E-02   968   0.685E-01    0.650E-01
DAV:  14    -0.142395257748E+04    0.20080E-03   -0.83872E-03   968   0.233E-01    0.514E-01
DAV:  15    -0.142395128374E+04    0.12937E-02   -0.27429E-03   856   0.164E-01    0.369E-01
DAV:  16    -0.142395082766E+04    0.45608E-03   -0.91224E-03   832   0.193E-01    0.127E-01
DAV:  17    -0.142395086399E+04   -0.36335E-04   -0.21708E-03   744   0.170E-01    0.108E-01
DAV:  18    -0.142395088378E+04   -0.19791E-04   -0.34661E-04   384   0.923E-02
   1 F= -.14239509E+04 E0= -.14239509E+04  d E =-.158355E-32

  free  energy   TOTEN  =     -1423.95088378 eV
  energy  without entropy=    -1423.95088378  energy(sigma->0) =    -1423.95088378
```

At this charge every ion could keep its nominal one. It started from the perfect crystal's positions, slightly shaken. In 12 steps F fell by 1.83 eV, E0 ended at −1423.9509 eV, and the largest force ended at 0.030 eV/Å. Its electrons are even in number, and this run had no unpaired spins. The relaxation and the second sampling of k took 29 min of wall time on 16 CPU cores.

Its atoms are Li 1 to 5, Al 6 to 12, Br 13 to 66, Er 67 to 72 and Pb 73 to 78. These are the relaxed atoms nearest to the defect, and any others that moved far.

| Atom | From the defect (Å) | Offset x, y, z (Å) | Moved (Å) |
|---|---|---|---|
| Al10 (the defect's) | 0.00 | 0.00 0.00 0.00 | 0.05 |
| Br22 | 2.44 | 1.00 2.10 −0.76 | 0.25 |
| Br49 | 2.45 | −1.09 −0.49 −2.13 | 0.25 |
| Br45 | 2.51 | 2.05 −1.30 −0.63 | 0.23 |
| Br55 | 2.52 | −2.06 1.15 0.90 | 0.31 |
| Br18 | 2.64 | 1.04 0.24 2.41 | 0.26 |
| Br20 | 2.73 | −1.11 −2.31 0.94 | 0.27 |
| Li1 | 4.03 | 3.68 0.85 −1.40 | 0.20 |
| Li5 | 4.09 | −3.70 1.02 −1.39 | 0.27 |
| Pb73 | 4.10 | −0.14 1.96 −3.60 | 0.25 |
| Er69 | 4.15 | 3.56 −1.12 1.82 | 0.11 |
| Er67 | 4.17 | −3.61 −1.11 1.78 | 0.06 |
| Er68 | 4.27 | −0.04 −2.23 3.65 | 0.05 |
| Br53 | 4.67 | −2.38 3.42 −2.12 | 0.06 |

VASP's levels round the last filled one were these, in eV.

```
 k-point     1 :       0.2300    0.2700   -0.2920
  band No.  band energies     occupation
    265      -0.4668      2.00000
    266      -0.4322      2.00000
    267      -0.4054      2.00000
    268      -0.3332      2.00000
    269      -0.2754      2.00000
    270      -0.2491      2.00000
    271       3.3344      0.00000
    272       3.7338      0.00000
    273       3.9214      0.00000
    274       4.0539      0.00000
    275       4.1035      0.00000
    276       4.1305      0.00000
```

The mean potential at the atoms differs from the perfect cell's so that −0.024 eV is added to each, and the perfect cell's highest filled level, −0.318 eV, is taken away. The shares are from VASP's projections on the atoms.

| Band | Level (eV) | Filling | Atoms spanned | Largest shares |
|---|---|---|---|---|
| 270 | 0.04 | 1.00 | 7.5 | Br63 25%, Br40 18%, Br58 14% |
| 271 | 3.63 | 0.00 | 8.1 | Al10 26%, Er69 14%, Er67 14% |

VASP's potentials at the atoms were these, in eV.

```
       1 -30.6221       2 -30.2684       3 -30.1613       4 -30.2702       5 -30.6316
       6 -83.0292       7 -82.8033       8 -82.7648       9 -82.6456      10 -83.7437
      11 -82.9348      12 -82.6190      13 -68.3262      14 -69.0468      15 -69.1071
      16 -68.8534      17 -69.4350      18 -69.6935      19 -68.4770      20 -69.6176
      21 -68.8620      22 -69.2385      23 -68.8478      24 -69.1927      25 -69.3609
      26 -68.8979      27 -68.4947      28 -69.1220      29 -69.5990      30 -69.2239
      31 -68.2375      32 -68.9819      33 -68.9452      34 -68.6373      35 -69.2866
      36 -68.8379      37 -68.2558      38 -69.0236      39 -68.8150      40 -68.2784
      41 -68.8216      42 -69.0556      43 -68.9429      44 -68.6436      45 -69.3492
      46 -69.0448      47 -69.3059      48 -69.0172      49 -69.2628      50 -69.2911
      51 -68.9886      52 -68.6858      53 -69.4691      54 -69.0502      55 -69.3595
      56 -68.8596      57 -68.6181      58 -68.3227      59 -68.6027      60 -69.0980
      61 -68.9582      62 -68.7921      63 -68.2418      64 -68.9665      65 -69.4584
      66 -69.3202      67 -41.7407      68 -41.7016      69 -41.7110      70 -41.4695
      71 -41.2877      72 -41.5150      73-102.7882      74-102.4772      75-102.1473
      76-102.2655      77-102.1321      78-102.3496
```

The point-charge model gives +0.878 eV for the images. Beyond 5.13 Å the 60 far atoms' potentials differ from the model's by −0.006 V, with a scatter of 0.074 V. So E_corr = 0.878 − (+2)(−0.006) = +0.891 eV.

E_defect − E_perfect = −1423.9509 − (−1417.5977) = −6.353 eV.

With the second sampling of k the same atoms gave this.

```
   1 F= -.14239239E+04 E0= -.14239239E+04  d E =-.393112E-16
```

There the difference is −1423.9239 − (−1417.5708) = −6.353 eV. The error bar is √(0.000² + 0.149² + 0.001²), which is rounded to 0.15 eV.

Against the pure elements, with E_F = 0, E_f = −6.353 + (0.891) + (−2.320) − (−6.666) + (+2)(−0.732) = −2.58 ± 0.15 eV. It becomes −2.58 + (−3.51) − (−5.13) = −0.96 eV when Br-rich and −2.58 + (−1.92) − (−0.36) = −4.15 eV when Br-poor.

##### Charge +1

VASP printed this energy after each step of the relaxation, in eV, and then these last iterations.

```
   1 F= -.14204637E+04 E0= -.14204637E+04  d E =-.709293E-36  mag=     1.0000
   1 F= -.14209807E+04 E0= -.14209807E+04  d E =-.142098E+04  mag=     1.0000
   2 F= -.14210493E+04 E0= -.14210493E+04  d E =-.142105E+04  mag=     1.0000
   3 F= -.14210749E+04 E0= -.14210749E+04  d E =-.142107E+04  mag=     1.0000
   4 F= -.14210967E+04 E0= -.14210967E+04  d E =-.142110E+04  mag=     1.0000
   5 F= -.14211050E+04 E0= -.14211050E+04  d E =-.142110E+04  mag=     1.0000
   6 F= -.14211106E+04 E0= -.14211106E+04  d E =-.142111E+04  mag=     1.0000
   7 F= -.14211141E+04 E0= -.14211141E+04  d E =-.142111E+04  mag=     1.0000
   8 F= -.14211177E+04 E0= -.14211177E+04  d E =-.142112E+04  mag=     1.0000
   9 F= -.14211197E+04 E0= -.14211197E+04  d E =-.142112E+04  mag=     1.0000
   1 F= -.14211207E+04 E0= -.14211207E+04  d E =-.253376E-37  mag=     1.0000

       N       E                     dE             d eps       ncg     rms          rms(c)
...
DAV:   3    -0.142112111199E+04    0.40900E-01   -0.12443E-01  1784   0.945E-01    0.511E-01
DAV:   4    -0.142112078043E+04    0.33156E-03   -0.51808E-02  1944   0.553E-01    0.316E-01
DAV:   5    -0.142112114778E+04   -0.36735E-03   -0.58923E-03  1912   0.230E-01    0.253E-01
DAV:   6    -0.142112094791E+04    0.19988E-03   -0.25461E-04   696   0.949E-02    0.963E-02
DAV:   7    -0.142112070896E+04    0.23895E-03   -0.33033E-04   712   0.119E-01    0.465E-02
DAV:   8    -0.142112069564E+04    0.13319E-04   -0.26701E-04   688   0.126E-01
   1 F= -.14211207E+04 E0= -.14211207E+04  d E =-.253376E-37  mag=     1.0000

  free  energy   TOTEN  =     -1421.12069564 eV
  energy  without entropy=    -1421.12069564  energy(sigma->0) =    -1421.12069564
```

It has 1 electron more than the nominal charges would give. It started from the perfect crystal's positions, with the bonds round one or two ions bent to hold the extra charge, slightly shaken. In 11 steps F fell by 0.66 eV, E0 ended at −1421.1207 eV, and the largest force ended at 0.034 eV/Å. The cell's moment is 1.00 μB. The relaxation and the second sampling of k took 19 min of wall time on 16 CPU cores.

Its atoms are Li 1 to 5, Al 6 to 12, Br 13 to 66, Er 67 to 72 and Pb 73 to 78. These are the relaxed atoms nearest to the defect, and any others that moved far or hold much spin, with the moments that VASP found in their spheres.

| Atom | From the defect (Å) | Offset x, y, z (Å) | Moved (Å) | Moment (μB) |
|---|---|---|---|---|
| Al10 (the defect's) | 0.00 | 0.00 0.00 0.00 | 0.21 | 0.28 |
| Br22 | 2.48 | 1.03 2.13 −0.73 | 0.13 | 0.04 |
| Br49 | 2.48 | −1.15 −0.55 −2.13 | 0.15 | 0.04 |
| Br45 | 2.66 | 2.23 −1.38 −0.47 | 0.09 | 0.04 |
| Br55 | 2.79 | −2.33 1.07 1.10 | 0.12 | 0.05 |
| Br18 | 3.14 | 1.17 0.07 2.91 | 0.08 | 0.02 |
| Br20 | 3.22 | −1.28 −2.65 1.29 | 0.04 | 0.01 |
| Li1 | 3.94 | 3.70 0.72 −1.13 | 0.22 | 0.00 |
| Pb73 | 3.97 | −0.14 1.90 −3.49 | 0.35 | 0.00 |
| Li5 | 3.98 | −3.73 0.84 −1.11 | 0.24 | 0.00 |
| Er69 | 4.23 | 3.48 −1.22 2.06 | 0.09 | 0.02 |
| Er67 | 4.28 | −3.58 −1.25 1.97 | 0.04 | 0.02 |
| Er68 | 4.47 | −0.06 −2.32 3.82 | 0.01 | 0.01 |
| Br53 | 4.54 | −2.40 3.31 −1.97 | 0.06 | 0.00 |

VASP's levels round the last filled one were these, in eV.

```
 spin component 1
 k-point     1 :       0.2300    0.2700   -0.2920
  band No.  band energies     occupation
    266      -0.4706      1.00000
    267      -0.4426      1.00000
    268      -0.3871      1.00000
    269      -0.3321      1.00000
    270      -0.2937      1.00000
    271       2.2473      1.00000
    272       3.7687      0.00000
    273       3.9201      0.00000
    274       4.0377      0.00000
    275       4.1014      0.00000
    276       4.1458      0.00000
    277       4.1706      0.00000
 spin component 2
 k-point     1 :       0.2300    0.2700   -0.2920
  band No.  band energies     occupation
    265      -0.4888      1.00000
    266      -0.4695      1.00000
    267      -0.4417      1.00000
    268      -0.3861      1.00000
    269      -0.3313      1.00000
    270      -0.2923      1.00000
    271       3.5682      0.00000
    272       3.7893      0.00000
    273       3.9362      0.00000
    274       4.0436      0.00000
    275       4.1044      0.00000
    276       4.1502      0.00000
```

The mean potential at the atoms differs from the perfect cell's so that −0.037 eV is added to each, and the perfect cell's highest filled level, −0.318 eV, is taken away. The shares are from VASP's projections on the atoms.

| Spin | Band | Level (eV) | Filling | Atoms spanned | Largest shares |
|---|---|---|---|---|---|
| up | 271 | 2.53 | 1.00 | 5.1 | Al10 39%, Br55 11%, Br45 10% |
| up | 272 | 4.05 | 0.00 | 5.7 | Pb73 39%, Pb77 9%, Pb75 5% |
| down | 270 | −0.01 | 1.00 | 8.6 | Br63 23%, Br40 18%, Br58 13% |
| down | 271 | 3.85 | 0.00 | 6.7 | Al10 33%, Er69 10%, Br22 9% |

VASP's potentials at the atoms were these, in eV.

```
       1 -30.5017       2 -30.3306       3 -30.2455       4 -30.3212       5 -30.4904
       6 -83.0705       7 -82.8521       8 -82.8812       9 -82.7472      10 -82.3347
      11 -82.9940      12 -82.7487      13 -68.3999      14 -69.1114      15 -69.1175
      16 -68.7577      17 -69.4932      18 -69.0255      19 -68.3919      20 -69.0034
      21 -68.7022      22 -69.1800      23 -68.7011      24 -69.2644      25 -69.3763
      26 -68.7898      27 -68.4137      28 -69.1680      29 -69.6155      30 -69.2555
      31 -68.3268      32 -69.1051      33 -69.0507      34 -68.7073      35 -69.3625
      36 -68.8870      37 -68.3068      38 -68.9101      39 -68.6793      40 -68.3556
      41 -68.7256      42 -69.1686      43 -69.0401      44 -68.7269      45 -68.9748
      46 -69.1220      47 -69.4062      48 -69.1386      49 -69.2054      50 -69.3469
      51 -69.0860      52 -68.7535      53 -69.4768      54 -68.9368      55 -68.8193
      56 -68.8907      57 -68.6261      58 -68.4044      59 -68.6334      60 -69.2002
      61 -69.0445      62 -68.8126      63 -68.3020      64 -69.0835      65 -69.5010
      66 -69.3876      67 -41.4635      68 -41.5097      69 -41.4709      70 -41.4658
      71 -41.3263      72 -41.4885      73-102.7638      74-102.4257      75-102.2222
      76-102.3744      77-102.2002      78-102.4228
```

The point-charge model gives +0.220 eV for the images. Beyond 5.13 Å the 58 far atoms' potentials differ from the model's by −0.026 V, with a scatter of 0.066 V. So E_corr = 0.220 − (+1)(−0.026) = +0.246 eV.

E_defect − E_perfect = −1421.1207 − (−1417.5977) = −3.523 eV.

With the second sampling of k the same atoms gave this.

```
   1 F= -.14210925E+04 E0= -.14210925E+04  d E =-.722436E-16  mag=     1.0001
```

There the difference is −1421.0925 − (−1417.5708) = −3.522 eV. The error bar is √(0.001² + 0.066² + 0.001²), which is rounded to 0.07 eV.

Against the pure elements, with E_F = 0, E_f = −3.523 + (0.246) + (−2.320) − (−6.666) + (+1)(−0.732) = 0.34 ± 0.07 eV. It becomes 0.34 + (−3.51) − (−5.13) = 1.96 eV when Br-rich and 0.34 + (−1.92) − (−0.36) = −1.23 eV when Br-poor.

##### Charge 0

VASP printed this energy after each step of the relaxation, in eV, and then these last iterations.

```
   1 F= -.14166705E+04 E0= -.14166704E+04  d E =-.273066E-03
   1 F= -.14172310E+04 E0= -.14172310E+04  d E =-.141723E+04
   2 F= -.14176957E+04 E0= -.14176957E+04  d E =-.141770E+04
   3 F= -.14180754E+04 E0= -.14180754E+04  d E =-.141808E+04
   4 F= -.14182251E+04 E0= -.14182251E+04  d E =-.141823E+04
   5 F= -.14182712E+04 E0= -.14182712E+04  d E =-.141827E+04
   6 F= -.14182918E+04 E0= -.14182918E+04  d E =-.141829E+04
   7 F= -.14183007E+04 E0= -.14183007E+04  d E =-.141830E+04
   8 F= -.14183070E+04 E0= -.14183070E+04  d E =-.141831E+04
   9 F= -.14183109E+04 E0= -.14183109E+04  d E =-.141831E+04
   1 F= -.14183130E+04 E0= -.14183130E+04  d E =-.192411E-30
   1 F= -.14182087E+04 E0= -.14182087E+04  d E =-.494874E-18
   1 F= -.14183145E+04 E0= -.14183145E+04  d E =-.252608E-33

       N       E                     dE             d eps       ncg     rms          rms(c)
...
DAV:  11    -0.141832120976E+04    0.72409E-02   -0.70480E-03   920   0.265E-01    0.850E-01
DAV:  12    -0.141831265787E+04    0.85519E-02   -0.26384E-02  1056   0.468E-01    0.644E-01
DAV:  13    -0.141831376952E+04   -0.11117E-02   -0.39816E-02   944   0.395E-01    0.226E-01
DAV:  14    -0.141831404165E+04   -0.27214E-03   -0.31734E-03   840   0.166E-01    0.186E-01
DAV:  15    -0.141831446613E+04   -0.42447E-03   -0.37049E-03   840   0.144E-01    0.168E-01
DAV:  16    -0.141831447501E+04   -0.88801E-05   -0.75519E-04   472   0.121E-01
   1 F= -.14183145E+04 E0= -.14183145E+04  d E =-.252608E-33

  free  energy   TOTEN  =     -1418.31447501 eV
  energy  without entropy=    -1418.31447501  energy(sigma->0) =    -1418.31447501
```

It has 2 electrons more than the nominal charges would give. It started from PET-MAD's structure, slightly shaken. In 13 steps F fell by 1.64 eV, E0 ended at −1418.3145 eV, and the largest force ended at 0.049 eV/Å. Its electrons are even in number, and this run had no unpaired spins. The relaxation and the second sampling of k took 21 min of wall time on 16 CPU cores.

Its atoms are Li 1 to 5, Al 6 to 12, Br 13 to 66, Er 67 to 72 and Pb 73 to 78. These are the relaxed atoms nearest to the defect, and any others that moved far.

| Atom | From the defect (Å) | Offset x, y, z (Å) | Moved (Å) |
|---|---|---|---|
| Al10 (the defect's) | 0.00 | 0.00 0.00 0.00 | 0.10 |
| Br49 | 2.86 | −1.32 −0.43 −2.50 | 0.30 |
| Br22 | 2.87 | 1.35 2.27 −1.11 | 0.33 |
| Br45 | 2.97 | 2.52 −1.46 −0.60 | 0.17 |
| Br55 | 3.09 | −2.63 1.17 1.12 | 0.37 |
| Br18 | 3.19 | 1.32 0.03 2.91 | 0.24 |
| Br20 | 3.25 | −1.29 −2.71 1.24 | 0.19 |
| Li5 | 3.83 | −3.55 0.74 −1.25 | 0.11 |
| Li1 | 3.95 | 3.68 0.76 −1.23 | 0.10 |
| Pb73 | 4.03 | −0.02 1.89 −3.55 | 0.26 |
| Er67 | 4.22 | −3.57 −1.25 1.86 | 0.10 |
| Er69 | 4.23 | 3.57 −1.25 1.89 | 0.09 |
| Er68 | 4.36 | 0.01 −2.33 3.69 | 0.04 |
| Br53 | 4.59 | −2.36 3.30 −2.15 | 0.06 |

VASP's levels round the last filled one were these, in eV.

```
 k-point     1 :       0.2300    0.2700   -0.2920
  band No.  band energies     occupation
    266      -0.4845      2.00000
    267      -0.4476      2.00000
    268      -0.3908      2.00000
    269      -0.3441      2.00000
    270      -0.2932      2.00000
    271       2.0528      2.00000
    272       3.8272      0.00000
    273       4.0443      0.00000
    274       4.0839      0.00000
    275       4.1140      0.00000
    276       4.1774      0.00000
    277       4.2101      0.00000
```

The mean potential at the atoms differs from the perfect cell's so that −0.050 eV is added to each, and the perfect cell's highest filled level, −0.318 eV, is taken away. The shares are from VASP's projections on the atoms.

| Band | Level (eV) | Filling | Atoms spanned | Largest shares |
|---|---|---|---|---|
| 271 | 2.32 | 1.00 | 4.8 | Al10 40%, Br22 11%, Br49 11% |
| 272 | 4.09 | 0.00 | 13.6 | Pb78 14%, Pb76 14%, Pb74 12% |

E_defect − E_perfect = −1418.3145 − (−1417.5977) = −0.717 eV.

With the second sampling of k the same atoms gave this.

```
   1 F= -.14182920E+04 E0= -.14182920E+04  d E =-.106663E-17
```

There the difference is −1418.2920 − (−1417.5708) = −0.721 eV. The error bar is √(0.004² + 0.002²), which is rounded to 0.01 eV.

Against the pure elements, with E_F = 0, E_f = −0.717 + (−2.320) − (−6.666) = 3.63 ± 0.01 eV. It becomes 3.63 + (−3.51) − (−5.13) = 5.25 eV when Br-rich and 3.63 + (−1.92) − (−0.36) = 2.06 eV when Br-poor.

##### Its transition levels

Its lowest states cross where E_F = (0.34 − (−2.58))/1 = 2.92 eV, from +2 to +1 and E_F = (3.63 − (0.34))/1 = 3.29 eV, from +1 to 0.

#### The Al-on-Er antisite, on site Er1

##### Charge +2, started with one Pb oxidised by two

VASP printed this energy after each step of the relaxation, in eV, and then these last iterations.

```
   1 F= -.13838177E+04 E0= -.13838146E+04  d E =-.625427E-02
   1 F= -.13852982E+04 E0= -.13852946E+04  d E =-.138530E+04
   2 F= -.13858450E+04 E0= -.13858385E+04  d E =-.138585E+04
   3 F= -.13859839E+04 E0= -.13859769E+04  d E =-.138598E+04
   4 F= -.13860387E+04 E0= -.13860311E+04  d E =-.138604E+04
   5 F= -.13860746E+04 E0= -.13860662E+04  d E =-.138607E+04
   6 F= -.13860898E+04 E0= -.13860812E+04  d E =-.138609E+04
   7 F= -.13860987E+04 E0= -.13860898E+04  d E =-.138610E+04
   8 F= -.13861028E+04 E0= -.13860937E+04  d E =-.138610E+04
   9 F= -.13861057E+04 E0= -.13860964E+04  d E =-.138611E+04
  10 F= -.13861068E+04 E0= -.13860972E+04  d E =-.138611E+04
  11 F= -.13861080E+04 E0= -.13860983E+04  d E =-.138611E+04
  12 F= -.13861089E+04 E0= -.13860991E+04  d E =-.138611E+04
   1 F= -.13861091E+04 E0= -.13860991E+04  d E =-.198962E-01

       N       E                     dE             d eps       ncg     rms          rms(c)
...
DAV:   6    -0.138611167326E+04    0.21568E-02   -0.58363E-02  1008   0.530E-01    0.525E-01
DAV:   7    -0.138610965925E+04    0.20140E-02   -0.38772E-02   920   0.319E-01    0.325E-01
DAV:   8    -0.138610929777E+04    0.36148E-03   -0.12652E-02   824   0.203E-01    0.198E-01
DAV:   9    -0.138610924485E+04    0.52921E-04   -0.44190E-03   448   0.147E-01    0.134E-01
DAV:  10    -0.138610905837E+04    0.18648E-03   -0.10095E-03   400   0.140E-01    0.500E-02
DAV:  11    -0.138610907211E+04   -0.13737E-04   -0.34022E-04   328   0.114E-01
   1 F= -.13861091E+04 E0= -.13860991E+04  d E =-.198962E-01

  free  energy   TOTEN  =     -1386.10907211 eV
  energy  without entropy=    -1386.08917595  energy(sigma->0) =    -1386.09912403
```

It started from the atoms of charge 0, with that cation's neighbours drawn in. In 14 steps F fell by 2.29 eV, E0 ended at −1386.0991 eV, and the largest force ended at 0.055 eV/Å. Its electrons are even in number, and this run had no unpaired spins. The relaxation and the second sampling of k took 40 min of wall time on 16 CPU cores.

Its atoms are Li 1 to 6, Al 7 to 13, Br 14 to 67, Er 68 to 72 and Pb 73 to 78. These are the relaxed atoms nearest to the defect, and any others that moved far.

| Atom | From the defect (Å) | Offset x, y, z (Å) | Moved (Å) |
|---|---|---|---|
| Al13 (the defect's) | 0.00 | 0.00 0.00 0.00 | 0.04 |
| Br38 | 2.47 | 1.05 2.12 −0.70 | 0.28 |
| Br64 | 2.48 | −1.07 −0.27 −2.22 | 0.28 |
| Br60 | 2.51 | 1.03 0.26 2.28 | 0.26 |
| Br58 | 2.53 | −1.07 −2.17 0.73 | 0.26 |
| Br57 | 2.57 | 2.09 −1.29 −0.74 | 0.23 |
| Br37 | 2.58 | −2.12 1.26 0.78 | 0.23 |
| Li3 | 3.68 | 0.01 2.00 −3.09 | 0.04 |
| Li4 | 3.98 | 3.42 1.09 −1.72 | 0.16 |
| Er72 | 3.99 | 3.41 −1.11 1.75 | 0.10 |
| Er71 | 3.99 | −3.41 −1.05 1.78 | 0.10 |
| Li2 | 4.07 | −3.50 1.16 −1.73 | 0.10 |
| Br32 | 4.67 | 2.20 0.74 −4.05 | 0.09 |
| Br41 | 4.85 | −2.29 3.33 −2.68 | 0.03 |

These pairs are much closer than any of their kind in the perfect crystal: Al–Er at 3.99 Å and Er–Al at 3.99 Å.

VASP's levels round the last filled one were these, in eV.

```
 k-point     1 :       0.2300    0.2700   -0.2920
  band No.  band energies     occupation
    261      -0.6055      2.00000
    262      -0.5900      2.00000
    263      -0.5600      2.00000
    264      -0.5260      2.00000
    265      -0.4848      1.96183
    266      -0.4647      1.48575
    267      -0.4471      0.55243
    268       3.8303      0.00000
    269       3.9504      0.00000
    270       4.0497      0.00000
    271       4.0571      0.00000
    272       4.0764      0.00000
```

The mean potential at the atoms differs from the perfect cell's so that +0.067 eV is added to each, and the perfect cell's highest filled level, −0.318 eV, is taken away. The shares are from VASP's projections on the atoms.

| Band | Level (eV) | Filling | Atoms spanned | Largest shares |
|---|---|---|---|---|
| 266 | −0.08 | 0.74 | 22.5 | Br64 10%, Br58 9%, Br32 7% |
| 267 | −0.06 | 0.28 | 32.4 | Br28 6%, Br46 6%, Br64 6% |

The orbital that holds the hole, or part of it, spans 22.5 atoms and lies near the valence band's edge, so the hole has gone to the band. From this start the defect doesn't localise that carrier, so this isn't counted as a charge state of its own. The carrier is taken as free, which leaves out any weaker binding.

##### Charge 0

VASP printed this energy after each step of the relaxation, in eV, and then these last iterations.

```
   1 F= -.13868218E+04 E0= -.13868218E+04  d E =-.999639E-12
   1 F= -.13868655E+04 E0= -.13868655E+04  d E =-.138687E+04
   2 F= -.13869059E+04 E0= -.13869059E+04  d E =-.138691E+04
   3 F= -.13868100E+04 E0= -.13868100E+04  d E =-.138681E+04
   4 F= -.13868834E+04 E0= -.13868834E+04  d E =-.138688E+04
   5 F= -.13868925E+04 E0= -.13868925E+04  d E =-.138689E+04
   6 F= -.13868988E+04 E0= -.13868988E+04  d E =-.138690E+04
   1 F= -.13868996E+04 E0= -.13868996E+04  d E =-.294974E-37
   1 F= -.13868936E+04 E0= -.13868936E+04  d E =-.225242E-33
   1 F= -.13869009E+04 E0= -.13869009E+04  d E =-.167306E-32
   1 F= -.13868728E+04 E0= -.13868728E+04  d E =-.235015E-14
   1 F= -.13869009E+04 E0= -.13869009E+04  d E =-.572422E-38

       N       E                     dE             d eps       ncg     rms          rms(c)
...
DAV:  13    -0.138690101874E+04    0.33259E-02   -0.93678E-02   952   0.575E-01    0.467E-01
DAV:  14    -0.138690241063E+04   -0.13919E-02   -0.12011E-02   952   0.323E-01    0.421E-01
DAV:  15    -0.138690188769E+04    0.52294E-03   -0.37239E-04   352   0.105E-01    0.379E-01
DAV:  16    -0.138690103641E+04    0.85128E-03   -0.27757E-03   720   0.149E-01    0.264E-01
DAV:  17    -0.138690088942E+04    0.14699E-03   -0.49198E-03   904   0.159E-01    0.162E-01
DAV:  18    -0.138690093848E+04   -0.49066E-04   -0.55101E-04   432   0.105E-01
   1 F= -.13869009E+04 E0= -.13869009E+04  d E =-.572422E-38

  free  energy   TOTEN  =     -1386.90093848 eV
  energy  without entropy=    -1386.90093848  energy(sigma->0) =    -1386.90093848
```

At this charge every ion could keep its nominal one. It started from PET-MAD's structure, slightly shaken. In 12 steps F fell by 0.08 eV, E0 ended at −1386.9009 eV, and the largest force ended at 0.022 eV/Å. Its electrons are even in number, and this run had no unpaired spins. The relaxation and the second sampling of k took 40 min of wall time on 16 CPU cores.

Its atoms are Li 1 to 6, Al 7 to 13, Br 14 to 67, Er 68 to 72 and Pb 73 to 78. These are the relaxed atoms nearest to the defect, and any others that moved far.

| Atom | From the defect (Å) | Offset x, y, z (Å) | Moved (Å) |
|---|---|---|---|
| Al13 (the defect's) | 0.00 | 0.00 0.00 0.00 | 0.02 |
| Br64 | 2.45 | −1.06 −0.32 −2.19 | 0.29 |
| Br38 | 2.46 | 1.07 2.11 −0.66 | 0.26 |
| Br60 | 2.55 | 1.04 0.25 2.32 | 0.25 |
| Br58 | 2.55 | −1.06 −2.18 0.81 | 0.26 |
| Br57 | 2.58 | 2.11 −1.33 −0.70 | 0.23 |
| Br37 | 2.59 | −2.12 1.24 0.82 | 0.21 |
| Li3 | 3.54 | 0.04 1.87 −3.00 | 0.11 |
| Er71 | 3.99 | −3.40 −1.07 1.80 | 0.12 |
| Er72 | 3.99 | 3.41 −1.09 1.77 | 0.12 |
| Li2 | 4.00 | −3.43 1.09 −1.75 | 0.07 |
| Li4 | 4.05 | 3.49 1.07 −1.77 | 0.08 |
| Br32 | 4.68 | 2.25 0.65 −4.05 | 0.03 |
| Br41 | 4.79 | −2.26 3.27 −2.67 | 0.05 |

These pairs are much closer than any of their kind in the perfect crystal: Er–Al at 3.99 Å and Al–Er at 3.99 Å.

VASP's levels round the last filled one were these, in eV.

```
 k-point     1 :       0.2300    0.2700   -0.2920
  band No.  band energies     occupation
    262      -0.5067      2.00000
    263      -0.4629      2.00000
    264      -0.4229      2.00000
    265      -0.3973      2.00000
    266      -0.3640      2.00000
    267      -0.2980      2.00000
    268       3.7681      0.00000
    269       3.9477      0.00000
    270       4.0006      0.00000
    271       4.0400      0.00000
    272       4.0591      0.00000
    273       4.1002      0.00000
```

The mean potential at the atoms differs from the perfect cell's so that +0.014 eV is added to each, and the perfect cell's highest filled level, −0.318 eV, is taken away. The shares are from VASP's projections on the atoms.

| Band | Level (eV) | Filling | Atoms spanned | Largest shares |
|---|---|---|---|---|
| 267 | 0.03 | 1.00 | 11.3 | Br64 20%, Br59 11%, Br41 9% |
| 268 | 4.10 | 0.00 | 12.1 | Pb78 16%, Pb76 16%, Pb74 15% |

E_defect − E_perfect = −1386.9009 − (−1417.5977) = 30.697 eV.

With the second sampling of k the same atoms gave this.

```
   1 F= -.13868762E+04 E0= -.13868762E+04  d E =-.591569E-33
```

There the difference is −1386.8762 − (−1417.5708) = 30.695 eV. The error bar is √(0.002² + 0.005²), which is rounded to 0.01 eV.

Against the pure elements, with E_F = 0, E_f = 30.697 + (−33.663) − (−6.666) = 3.70 ± 0.01 eV. It becomes 3.70 + (−8.48) − (−5.13) = 0.35 eV when Br-rich and 3.70 + (−3.71) − (−0.36) = 0.35 eV when Br-poor.

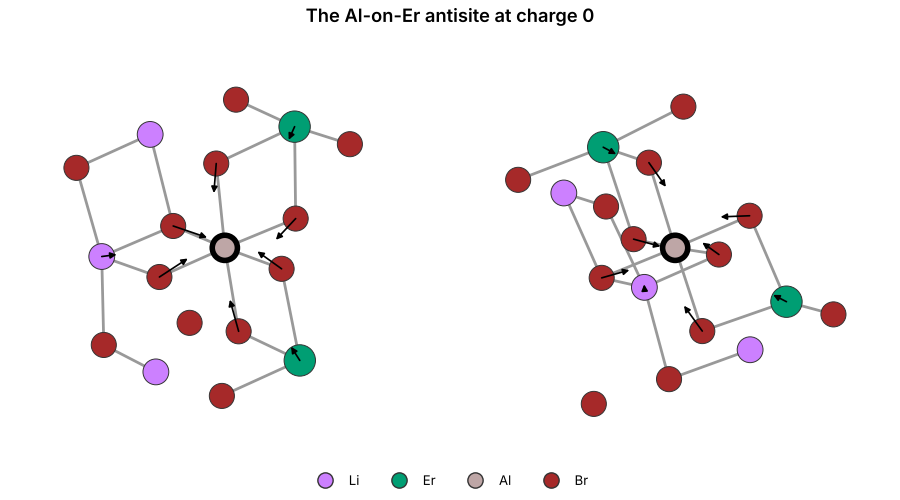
The relaxed atoms within 5.1 Å of the Al-on-Er antisite at charge 0, in two views. The defect's own atom has a thick black ring. An arrow starts at an atom's new place and shows the move that brought it there, 4 times enlarged, where that is over 0.1 Å.

##### Charge −1

VASP printed this energy after each step of the relaxation, in eV, and then these last iterations.

```
   1 F= -.13827451E+04 E0= -.13827451E+04  d E =-.354929E-24  mag=     1.0000
   1 F= -.13832127E+04 E0= -.13832127E+04  d E =-.138321E+04  mag=     0.9982
   2 F= -.13832628E+04 E0= -.13832628E+04  d E =-.138326E+04  mag=     1.0003
   3 F= -.13832859E+04 E0= -.13832859E+04  d E =-.138329E+04  mag=     1.0033
   4 F= -.13832944E+04 E0= -.13832944E+04  d E =-.138329E+04  mag=     1.0018
   5 F= -.13832980E+04 E0= -.13832980E+04  d E =-.138330E+04  mag=     0.9998
   6 F= -.13833006E+04 E0= -.13833006E+04  d E =-.138330E+04  mag=     1.0002
   1 F= -.13833020E+04 E0= -.13833020E+04  d E =-.103671E-26  mag=     1.0000

       N       E                     dE             d eps       ncg     rms          rms(c)
...
DAV:   3    -0.138330506746E+04    0.45374E-01   -0.13772E-01  1784   0.945E-01    0.580E-01
DAV:   4    -0.138330244168E+04    0.26258E-02   -0.67754E-02  1976   0.600E-01    0.312E-01
DAV:   5    -0.138330287511E+04   -0.43343E-03   -0.12256E-02  1920   0.294E-01    0.309E-01
DAV:   6    -0.138330251678E+04    0.35833E-03   -0.10644E-03  1072   0.126E-01    0.144E-01
DAV:   7    -0.138330200380E+04    0.51298E-03   -0.19945E-03  1360   0.154E-01    0.699E-02
DAV:   8    -0.138330195521E+04    0.48593E-04   -0.37346E-04   752   0.111E-01
   1 F= -.13833020E+04 E0= -.13833020E+04  d E =-.103671E-26  mag=     1.0000

  free  energy   TOTEN  =     -1383.30195521 eV
  energy  without entropy=    -1383.30195521  energy(sigma->0) =    -1383.30195521
```

It has 1 electron more than the nominal charges would give. It started from the perfect crystal's positions, with the bonds round one or two ions bent to hold the extra charge, slightly shaken. In 8 steps F fell by 0.56 eV, E0 ended at −1383.3020 eV, and the largest force ended at 0.025 eV/Å. The cell's moment is 1.00 μB. The relaxation and the second sampling of k took 40 min of wall time on 16 CPU cores.

Its atoms are Li 1 to 6, Al 7 to 13, Br 14 to 67, Er 68 to 72 and Pb 73 to 78. These are the relaxed atoms nearest to the defect, and any others that moved far or hold much spin, with the moments that VASP found in their spheres.

| Atom | From the defect (Å) | Offset x, y, z (Å) | Moved (Å) | Moment (μB) |
|---|---|---|---|---|
| Al13 (the defect's) | 0.00 | 0.00 0.00 0.00 | 0.16 | 0.28 |
| Br38 | 2.53 | 1.15 2.16 −0.63 | 0.08 | 0.05 |
| Br64 | 2.53 | −1.14 −0.32 −2.24 | 0.07 | 0.05 |
| Br57 | 2.76 | 2.31 −1.40 −0.58 | 0.10 | 0.03 |
| Br37 | 2.79 | −2.34 1.19 0.94 | 0.08 | 0.03 |
| Br58 | 2.91 | −1.26 −2.44 0.95 | 0.03 | 0.03 |
| Br60 | 2.91 | 1.20 0.17 2.65 | 0.04 | 0.03 |
| Li3 | 3.42 | 0.04 1.83 −2.88 | 0.06 | 0.00 |
| Li2 | 3.88 | −3.40 1.01 −1.58 | 0.11 | 0.00 |
| Li4 | 3.90 | 3.43 0.98 −1.59 | 0.13 | 0.00 |
| Er71 | 4.07 | −3.40 −1.18 1.89 | 0.13 | 0.04 |
| Er72 | 4.07 | 3.40 −1.12 1.93 | 0.13 | 0.04 |
| Br32 | 4.59 | 2.26 0.57 −3.95 | 0.04 | 0.00 |
| Br41 | 4.73 | −2.30 3.26 −2.53 | 0.02 | 0.00 |

VASP's levels round the last filled one were these, in eV.

```
 spin component 1
 k-point     1 :       0.2300    0.2700   -0.2920
  band No.  band energies     occupation
    263      -0.4528      1.00000
    264      -0.4134      1.00000
    265      -0.3351      1.00000
    266      -0.2578      1.00000
    267      -0.1993      1.00000
    268       2.9932      1.00000
    269       3.7242      0.00000
    270       3.9362      0.00000
    271       3.9818      0.00000
    272       3.9865      0.00000
    273       4.0545      0.00000
    274       4.0949      0.00000
 spin component 2
 k-point     1 :       0.2300    0.2700   -0.2920
  band No.  band energies     occupation
    262      -0.4496      1.00000
    263      -0.4406      1.00000
    264      -0.4030      1.00000
    265      -0.3120      1.00000
    266      -0.2360      1.00000
    267      -0.1765      1.00000
    268       3.7247      0.00000
    269       3.9314      0.00000
    270       3.9760      0.00000
    271       3.9868      0.00000
    272       4.0532      0.00000
    273       4.0769      0.00000
```

The mean potential at the atoms differs from the perfect cell's so that +0.004 eV is added to each, and the perfect cell's highest filled level, −0.318 eV, is taken away. The shares are from VASP's projections on the atoms.

| Spin | Band | Level (eV) | Filling | Atoms spanned | Largest shares |
|---|---|---|---|---|---|
| up | 267 | 0.12 | 1.00 | 3.9 | Br58 39%, Br60 32%, Br64 3% |
| up | 268 | 3.32 | 1.00 | 5.4 | Al13 37%, Br38 8%, Br58 8% |
| up | 269 | 4.05 | 0.00 | 12.4 | Pb74 19%, Pb78 13%, Pb76 10% |
| down | 267 | 0.15 | 1.00 | 3.8 | Br58 39%, Br60 32%, Br64 3% |
| down | 268 | 4.05 | 0.00 | 12.3 | Pb74 19%, Pb78 13%, Pb76 10% |

VASP's potentials at the atoms were these, in eV.

```
       1 -30.4859       2 -30.3693       3 -30.2879       4 -30.3792       5 -30.4597
       6 -30.5282       7 -83.1413       8 -83.0351       9 -83.0848      10 -83.0001
      11 -83.0941      12 -82.9671      13 -81.7802      14 -68.5210      15 -69.3637
      16 -69.3621      17 -69.0002      18 -69.6010      19 -69.0953      20 -68.4601
      21 -69.0790      22 -68.6205      23 -68.5774      24 -68.8361      25 -69.4632
      26 -69.2478      27 -69.0002      28 -68.4509      29 -69.3560      30 -69.6309
      31 -69.4129      32 -68.4753      33 -69.2939      34 -69.2472      35 -68.8452
      36 -69.5378      37 -68.6064      38 -68.3285      39 -68.9403      40 -68.8020
      41 -68.5223      42 -68.6419      43 -69.4129      44 -69.2265      45 -68.7843
      46 -68.4786      47 -69.3535      48 -69.5742      49 -69.3374      50 -68.5669
      51 -69.3625      52 -69.2720      53 -68.8107      54 -69.5625      55 -68.9442
      56 -68.4491      57 -68.6151      58 -68.0992      59 -68.4880      60 -68.1252
      61 -69.3964      62 -69.1980      63 -68.8760      64 -68.3219      65 -69.3079
      66 -69.5871      67 -69.3572      68 -41.4666      69 -41.6770      70 -41.4713
      71 -41.2467      72 -41.2540      73-102.4242      74-102.6858      75-102.3838
      76-102.5332      77-102.3371      78-102.5703
```

The point-charge model gives +0.220 eV for the images. Beyond 5.13 Å the 60 far atoms' potentials differ from the model's by −0.005 V, with a scatter of 0.050 V. So E_corr = 0.220 − (−1)(−0.005) = +0.215 eV.

E_defect − E_perfect = −1383.3020 − (−1417.5977) = 34.296 eV.

With the second sampling of k the same atoms gave this.

```
   1 F= -.13832745E+04 E0= -.13832745E+04  d E =-.239542E-19  mag=     1.0000
```

There the difference is −1383.2745 − (−1417.5708) = 34.296 eV. The error bar is √(0.001² + 0.050² + 0.002²), which is rounded to 0.05 eV.

Against the pure elements, with E_F = 0, E_f = 34.296 + (0.215) + (−33.663) − (−6.666) + (−1)(−0.732) = 8.25 ± 0.05 eV. It becomes 8.25 + (−8.48) − (−5.13) = 4.89 eV when Br-rich and 8.25 + (−3.71) − (−0.36) = 4.89 eV when Br-poor.

##### Charge −2

VASP printed this energy after each step of the relaxation, in eV, and then these last iterations.

```
   1 F= -.13791350E+04 E0= -.13791285E+04  d E =-.129612E-01
   1 F= -.13793937E+04 E0= -.13793885E+04  d E =-.137939E+04
   2 F= -.13795051E+04 E0= -.13795051E+04  d E =-.137951E+04
   3 F= -.13795437E+04 E0= -.13795437E+04  d E =-.137954E+04
   4 F= -.13797204E+04 E0= -.13797204E+04  d E =-.137972E+04
   5 F= -.13798462E+04 E0= -.13798462E+04  d E =-.137985E+04
   6 F= -.13798132E+04 E0= -.13798132E+04  d E =-.137981E+04
   7 F= -.13798818E+04 E0= -.13798818E+04  d E =-.137988E+04
   8 F= -.13798850E+04 E0= -.13798850E+04  d E =-.137988E+04
   9 F= -.13798888E+04 E0= -.13798888E+04  d E =-.137989E+04
  10 F= -.13798927E+04 E0= -.13798927E+04  d E =-.137989E+04
  11 F= -.13798938E+04 E0= -.13798938E+04  d E =-.137989E+04
  12 F= -.13798926E+04 E0= -.13798926E+04  d E =-.137989E+04
   1 F= -.13798884E+04 E0= -.13798884E+04  d E =-.360259E-30

       N       E                     dE             d eps       ncg     rms          rms(c)
...
DAV:   5    -0.137989515359E+04   -0.18701E-01   -0.26670E-01   960   0.120E+00    0.852E-01
DAV:   6    -0.137989280604E+04    0.23476E-02   -0.18406E-02   968   0.446E-01    0.522E-01
DAV:   7    -0.137989051653E+04    0.22895E-02   -0.35060E-03   856   0.220E-01    0.431E-01
DAV:   8    -0.137988896974E+04    0.15468E-02   -0.18852E-02   848   0.274E-01    0.211E-01
DAV:   9    -0.137988843707E+04    0.53267E-03   -0.41948E-03   864   0.213E-01    0.151E-01
DAV:  10    -0.137988840815E+04    0.28914E-04   -0.11951E-03   576   0.918E-02
   1 F= -.13798884E+04 E0= -.13798884E+04  d E =-.360259E-30

  free  energy   TOTEN  =     -1379.88840815 eV
  energy  without entropy=    -1379.88840815  energy(sigma->0) =    -1379.88840815
```

It has 2 electrons more than the nominal charges would give. It started from the perfect crystal's positions, slightly shaken. In 14 steps F fell by 0.75 eV, E0 ended at −1379.8884 eV, and the largest force ended at 0.051 eV/Å. Its electrons are even in number, and this run had no unpaired spins. The relaxation and the second sampling of k took 51 min of wall time on 16 CPU cores.

Its atoms are Li 1 to 6, Al 7 to 13, Br 14 to 67, Er 68 to 72 and Pb 73 to 78. These are the relaxed atoms nearest to the defect, and any others that moved far.

| Atom | From the defect (Å) | Offset x, y, z (Å) | Moved (Å) |
|---|---|---|---|
| Al13 (the defect's) | 0.00 | 0.00 0.00 0.00 | 0.13 |
| Br38 | 2.87 | 1.36 2.42 −0.74 | 0.22 |
| Br64 | 2.95 | −1.37 −0.10 −2.61 | 0.37 |
| Br57 | 3.08 | 2.67 −1.42 −0.58 | 0.37 |
| Br37 | 3.09 | −2.62 1.32 0.96 | 0.28 |
| Br58 | 3.12 | −1.52 −2.55 0.95 | 0.33 |
| Br60 | 3.16 | 1.37 0.19 2.84 | 0.28 |
| Li3 | 3.38 | 0.03 1.92 −2.77 | 0.17 |
| Li4 | 3.85 | 3.36 1.06 −1.55 | 0.21 |
| Li2 | 3.88 | −3.36 1.10 −1.60 | 0.15 |
| Er71 | 4.11 | −3.51 −1.09 1.84 | 0.11 |
| Er72 | 4.15 | 3.50 −1.07 1.95 | 0.03 |
| Br32 | 4.64 | 2.30 0.62 −3.99 | 0.10 |
| Br54 | 4.85 | 0.99 −2.87 −3.77 | 0.04 |

VASP's levels round the last filled one were these, in eV.

```
 k-point     1 :       0.2300    0.2700   -0.2920
  band No.  band energies     occupation
    263      -0.1464      2.00000
    264      -0.1151      2.00000
    265      -0.0577      2.00000
    266      -0.0360      2.00000
    267       0.0772      2.00000
    268       2.6353      2.00000
    269       3.6530      0.00000
    270       3.8684      0.00000
    271       3.9024      0.00000
    272       3.9393      0.00000
    273       3.9946      0.00000
    274       4.0515      0.00000
```

The mean potential at the atoms differs from the perfect cell's so that −0.009 eV is added to each, and the perfect cell's highest filled level, −0.318 eV, is taken away. The shares are from VASP's projections on the atoms.

| Band | Level (eV) | Filling | Atoms spanned | Largest shares |
|---|---|---|---|---|
| 263 | 0.16 | 1.00 | 7.3 | Br64 25%, Br38 22%, Br58 10% |
| 264 | 0.19 | 1.00 | 6.5 | Br60 23%, Br58 23%, Br64 17% |
| 265 | 0.25 | 1.00 | 4.1 | Br38 42%, Br60 24%, Br32 8% |
| 266 | 0.27 | 1.00 | 6.6 | Br38 24%, Br58 21%, Br64 19% |
| 267 | 0.39 | 1.00 | 2.9 | Br64 55%, Br41 17%, Br58 5% |
| 268 | 2.94 | 1.00 | 4.8 | Al13 40%, Br38 13%, Br64 12% |
| 269 | 3.96 | 0.00 | 11.9 | Pb74 20%, Pb78 13%, Pb76 10% |

VASP's potentials at the atoms were these, in eV.

```
       1 -30.4053       2 -30.1124       3 -29.9318       4 -30.1331       5 -30.4631
       6 -30.5913       7 -83.2469       8 -83.1728       9 -83.0957      10 -83.1108
      11 -83.1716      12 -83.0526      13 -80.2844      14 -68.5117      15 -69.4721
      16 -69.5047      17 -69.1220      18 -69.6550      19 -69.1422      20 -68.4192
      21 -69.1269      22 -68.5695      23 -68.6773      24 -68.8789      25 -69.6147
      26 -69.3733      27 -69.0904      28 -68.4596      29 -69.4702      30 -69.7294
      31 -69.5462      32 -68.4334      33 -69.3795      34 -69.3322      35 -68.8649
      36 -69.5212      37 -68.2056      38 -67.5268      39 -68.8852      40 -68.8275
      41 -68.4790      42 -68.6352      43 -69.5058      44 -69.2768      45 -68.7389
      46 -68.5323      47 -69.4511      48 -69.5479      49 -69.3839      50 -68.6639
      51 -69.5142      52 -69.3690      53 -68.8092      54 -69.6303      55 -68.8890
      56 -68.4970      57 -68.1830      58 -67.8005      59 -68.4659      60 -67.8407
      61 -69.4833      62 -69.2117      63 -68.9062      64 -67.4716      65 -69.3709
      66 -69.6310      67 -69.4738      68 -41.4441      69 -41.7173      70 -41.4363
      71 -41.1067      72 -41.1034      73-102.5291      74-102.7872      75-102.3969
      76-102.5657      77-102.3420      78-102.6293
```

The point-charge model gives +0.878 eV for the images. Beyond 5.13 Å the 60 far atoms' potentials differ from the model's by −0.020 V, with a scatter of 0.068 V. So E_corr = 0.878 − (−2)(−0.020) = +0.839 eV.

E_defect − E_perfect = −1379.8884 − (−1417.5977) = 37.709 eV.

With the second sampling of k the same atoms gave this.

```
   1 F= -.13798628E+04 E0= -.13798628E+04  d E =-.148151E-32
```

There the difference is −1379.8628 − (−1417.5708) = 37.708 eV. The error bar is √(0.001² + 0.137² + 0.007²), which is rounded to 0.14 eV.

Against the pure elements, with E_F = 0, E_f = 37.709 + (0.839) + (−33.663) − (−6.666) + (−2)(−0.732) = 13.01 ± 0.14 eV. It becomes 13.01 + (−8.48) − (−5.13) = 9.66 eV when Br-rich and 13.01 + (−3.71) − (−0.36) = 9.66 eV when Br-poor.

##### Its transition levels

Its lowest states cross where E_F = (8.25 − (3.70))/1 = 4.55 eV, from 0 to −1.

#### The Al-on-Pb antisite, on site Pb1

##### Charge +1

VASP printed this energy after each step of the relaxation, in eV, and then these last iterations.

```
   1 F= -.13664667E+04 E0= -.13664667E+04  d E =-.219519E-18
   1 F= -.13681175E+04 E0= -.13681175E+04  d E =-.136812E+04
   2 F= -.13688231E+04 E0= -.13688231E+04  d E =-.136882E+04
   3 F= -.13691841E+04 E0= -.13691841E+04  d E =-.136918E+04
   4 F= -.13694613E+04 E0= -.13694613E+04  d E =-.136946E+04
   5 F= -.13695460E+04 E0= -.13695460E+04  d E =-.136955E+04
   6 F= -.13696035E+04 E0= -.13696035E+04  d E =-.136960E+04
   7 F= -.13696217E+04 E0= -.13696217E+04  d E =-.136962E+04
   8 F= -.13696449E+04 E0= -.13696449E+04  d E =-.136964E+04
   9 F= -.13696622E+04 E0= -.13696622E+04  d E =-.136966E+04
  10 F= -.13696737E+04 E0= -.13696737E+04  d E =-.136967E+04
  11 F= -.13696819E+04 E0= -.13696819E+04  d E =-.136968E+04
  12 F= -.13696901E+04 E0= -.13696901E+04  d E =-.136969E+04
  13 F= -.13697004E+04 E0= -.13697004E+04  d E =-.136970E+04
  14 F= -.13697195E+04 E0= -.13697195E+04  d E =-.136972E+04
  15 F= -.13697482E+04 E0= -.13697482E+04  d E =-.136975E+04
  16 F= -.13697972E+04 E0= -.13697972E+04  d E =-.136980E+04
  17 F= -.13698236E+04 E0= -.13698236E+04  d E =-.136982E+04
  18 F= -.13697881E+04 E0= -.13697881E+04  d E =-.136979E+04
  19 F= -.13698461E+04 E0= -.13698461E+04  d E =-.136985E+04
  20 F= -.13698491E+04 E0= -.13698491E+04  d E =-.136985E+04
  21 F= -.13698555E+04 E0= -.13698555E+04  d E =-.136986E+04
  22 F= -.13698579E+04 E0= -.13698579E+04  d E =-.136986E+04
   1 F= -.13698596E+04 E0= -.13698596E+04  d E =-.103393E-12
   1 F= -.13697355E+04 E0= -.13697355E+04  d E =-.391963E-12
   1 F= -.13698605E+04 E0= -.13698605E+04  d E =-.266727E-13

       N       E                     dE             d eps       ncg     rms          rms(c)
...
DAV:  13    -0.136986499051E+04   -0.11526E-01   -0.17071E-01  1000   0.892E-01    0.104E+00
DAV:  14    -0.136986483336E+04    0.15715E-03   -0.14953E-02   960   0.344E-01    0.822E-01
DAV:  15    -0.136986234196E+04    0.24914E-02   -0.45285E-03   888   0.215E-01    0.660E-01
DAV:  16    -0.136986008493E+04    0.22570E-02   -0.13114E-02   864   0.233E-01    0.291E-01
DAV:  17    -0.136986051263E+04   -0.42769E-03   -0.27460E-03   752   0.194E-01    0.226E-01
DAV:  18    -0.136986051363E+04   -0.10006E-05   -0.28315E-04   320   0.818E-02
   1 F= -.13698605E+04 E0= -.13698605E+04  d E =-.266727E-13

  free  energy   TOTEN  =     -1369.86051363 eV
  energy  without entropy=    -1369.86051363  energy(sigma->0) =    -1369.86051363
```

At this charge every ion could keep its nominal one. It started from the perfect crystal's positions, slightly shaken. In 26 steps F fell by 3.39 eV, E0 ended at −1369.8605 eV, and the largest force ended at 0.041 eV/Å. Its electrons are even in number, and this run had no unpaired spins. The relaxation and the second sampling of k took 53 min of wall time on 16 CPU cores.

Its atoms are Li 1 to 6, Al 7 to 13, Br 14 to 67, Er 68 to 73 and Pb 74 to 78. These are the relaxed atoms nearest to the defect, and any others that moved far.

| Atom | From the defect (Å) | Offset x, y, z (Å) | Moved (Å) |
|---|---|---|---|
| Al13 (the defect's) | 0.00 | 0.00 0.00 0.00 | 1.14 |
| Br59 | 2.26 | 1.24 0.06 1.89 | 0.49 |
| Br32 | 2.26 | −0.60 −2.13 −0.44 | 1.01 |
| Br36 | 2.41 | −2.06 1.24 0.17 | 0.32 |
| Br62 | 2.43 | 1.17 1.44 −1.57 | 1.03 |
| Li4 | 3.57 | 0.18 −2.45 2.58 | 0.29 |
| Al11 | 3.81 | 3.39 0.45 −1.69 | 0.50 |
| Br66 | 3.91 | 2.99 −1.79 −1.78 | 0.46 |
| Al9 | 3.92 | −3.33 0.83 −1.91 | 0.18 |
| Br38 | 4.02 | −2.18 −1.18 3.16 | 0.20 |
| Li3 | 4.13 | −3.72 −1.39 1.12 | 0.38 |
| Br49 | 4.21 | −1.86 1.17 −3.60 | 0.23 |
| Br39 | 4.44 | −1.01 2.63 3.43 | 0.10 |
| Li5 | 4.49 | 3.97 −1.87 0.94 | 0.50 |
| Br33 | 4.91 | −0.77 −2.71 −4.03 | 0.36 |
| Br67 | 5.86 | 4.58 1.35 −3.40 | 0.50 |

VASP's levels round the last filled one were these, in eV.

```
 k-point     1 :       0.2300    0.2700   -0.2920
  band No.  band energies     occupation
    259      -0.6028      2.00000
    260      -0.5862      2.00000
    261      -0.5467      2.00000
    262      -0.5219      2.00000
    263      -0.4899      2.00000
    264      -0.4352      2.00000
    265       3.8349      0.00000
    266       3.9358      0.00000
    267       4.0039      0.00000
    268       4.0660      0.00000
    269       4.1211      0.00000
    270       4.1441      0.00000
```

The mean potential at the atoms differs from the perfect cell's so that +0.079 eV is added to each, and the perfect cell's highest filled level, −0.318 eV, is taken away. The shares are from VASP's projections on the atoms.

| Band | Level (eV) | Filling | Atoms spanned | Largest shares |
|---|---|---|---|---|
| 264 | −0.04 | 1.00 | 11.4 | Br46 18%, Br23 18%, Br20 8% |
| 265 | 4.23 | 0.00 | 9.5 | Pb74 26%, Pb76 11%, Pb78 10% |

VASP's potentials at the atoms were these, in eV.

```
       1 -30.3860       2 -30.5226       3 -30.5727       4 -30.9044       5 -30.4738
       6 -30.4143       7 -83.0310       8 -82.8199       9 -83.3618      10 -82.8052
      11 -83.3241      12 -82.7176      13 -83.6590      14 -68.5423      15 -69.2147
      16 -69.1541      17 -68.8065      18 -69.5313      19 -69.0348      20 -68.4432
      21 -68.9941      22 -68.7788      23 -68.5019      24 -68.7716      25 -69.2438
      26 -69.1284      27 -68.8453      28 -68.5821      29 -69.1791      30 -69.5698
      31 -69.2949      32 -69.3716      33 -68.8928      34 -69.1438      35 -68.8069
      36 -70.5151      37 -69.0741      38 -68.7096      39 -69.0481      40 -68.7308
      41 -68.5981      42 -68.7676      43 -69.2635      44 -69.2857      45 -68.8293
      46 -68.4445      47 -69.1970      48 -69.7961      49 -69.3566      50 -68.5477
      51 -69.2066      52 -69.1128      53 -68.8317      54 -69.6418      55 -69.1234
      56 -68.4790      57 -69.1371      58 -68.8349      59 -69.4175      60 -68.8193
      61 -69.2150      62 -70.5536      63 -68.8990      64 -68.6440      65 -69.1195
      66 -69.3128      67 -69.3698      68 -41.5297      69 -41.5543      70 -41.4430
      71 -41.5816      72 -41.6332      73 -41.6314      74-102.3892      75-102.4623
      76-102.4094      77-102.4711      78-102.4942
```

The point-charge model gives +0.220 eV for the images. Beyond 5.13 Å the 58 far atoms' potentials differ from the model's by +0.060 V, with a scatter of 0.071 V. So E_corr = 0.220 − (+1)(0.060) = +0.159 eV.

E_defect − E_perfect = −1369.8605 − (−1417.5977) = 47.737 eV.

With the second sampling of k the same atoms gave this.

```
   1 F= -.13698419E+04 E0= -.13698419E+04  d E =-.578385E-37
```

There the difference is −1369.8419 − (−1417.5708) = 47.729 eV. The error bar is √(0.008² + 0.071² + 0.001²), which is rounded to 0.07 eV.

Against the pure elements, with E_F = 0, E_f = 47.737 + (0.159) − (−6.666) + (−55.900) + (+1)(−0.732) = −2.07 ± 0.07 eV. It becomes −2.07 − (−5.13) + (−3.17) = −0.11 eV when Br-rich and −2.07 − (−0.36) + (0.02) = −1.70 eV when Br-poor.

Another start, from the atoms of charge 0, ended at nearly the same energy, in 46 min of wall time on 16 CPU cores.

```
1 F= -.13698576E+04 E0= -.13698576E+04  d E =-.110117E-13
```

##### Charge 0

VASP printed this energy after each step of the relaxation, in eV, and then these last iterations.

```
   1 F= -.13656776E+04 E0= -.13656758E+04  d E =-.360207E-02  mag=     1.0000
   1 F= -.13662434E+04 E0= -.13662423E+04  d E =-.136624E+04  mag=     0.9981
   2 F= -.13666092E+04 E0= -.13666092E+04  d E =-.136661E+04  mag=     1.0000
   3 F= -.13670088E+04 E0= -.13670088E+04  d E =-.136701E+04  mag=     1.0000
   4 F= -.13672649E+04 E0= -.13672649E+04  d E =-.136726E+04  mag=     1.0000
   5 F= -.13673433E+04 E0= -.13673433E+04  d E =-.136734E+04  mag=     1.0000
   6 F= -.13673753E+04 E0= -.13673753E+04  d E =-.136738E+04  mag=     1.0000
   7 F= -.13673935E+04 E0= -.13673935E+04  d E =-.136739E+04  mag=     1.0000
   8 F= -.13674020E+04 E0= -.13674020E+04  d E =-.136740E+04  mag=     1.0000
   9 F= -.13674059E+04 E0= -.13674059E+04  d E =-.136741E+04  mag=     1.0000
  10 F= -.13674082E+04 E0= -.13674082E+04  d E =-.136741E+04  mag=     1.0000
  11 F= -.13674098E+04 E0= -.13674098E+04  d E =-.136741E+04  mag=     1.0000
  12 F= -.13674110E+04 E0= -.13674110E+04  d E =-.136741E+04  mag=     1.0000
  13 F= -.13674105E+04 E0= -.13674105E+04  d E =-.136741E+04  mag=     1.0000
  14 F= -.13674119E+04 E0= -.13674119E+04  d E =-.136741E+04  mag=     1.0000
  15 F= -.13674119E+04 E0= -.13674119E+04  d E =-.136741E+04  mag=     1.0000
  16 F= -.13674132E+04 E0= -.13674132E+04  d E =-.136741E+04  mag=     1.0000
  17 F= -.13674126E+04 E0= -.13674126E+04  d E =-.136741E+04  mag=     1.0000
   1 F= -.13674140E+04 E0= -.13674140E+04  d E =-.390001E-11  mag=     1.0000

       N       E                     dE             d eps       ncg     rms          rms(c)
DAV:   1    -0.136741395631E+04   -0.13674E+04   -0.49038E-04   864   0.136E-01    0.375E-02
DAV:   2    -0.136741396625E+04   -0.99339E-05   -0.11414E-04   656   0.971E-02    0.142E-02
DAV:   3    -0.136741397386E+04   -0.76137E-05   -0.84415E-05   656   0.653E-02    0.316E-02
DAV:   4    -0.136741398114E+04   -0.72727E-05   -0.65702E-05   656   0.712E-02
   1 F= -.13674140E+04 E0= -.13674140E+04  d E =-.390001E-11  mag=     1.0000

  free  energy   TOTEN  =     -1367.41398114 eV
  energy  without entropy=    -1367.41398114  energy(sigma->0) =    -1367.41398114
```

It has 1 electron more than the nominal charges would give. It started from PET-MAD's structure, with the bonds round one or two ions bent to hold the extra charge, slightly shaken. In 19 steps F fell by 1.74 eV, E0 ended at −1367.4140 eV, and the largest force ended at 0.027 eV/Å. The cell's moment is 1.00 μB. The relaxation and the second sampling of k took 120 min of wall time on 16 CPU cores.

Its atoms are Li 1 to 6, Al 7 to 13, Br 14 to 67, Er 68 to 73 and Pb 74 to 78. These are the relaxed atoms nearest to the defect, and any others that moved far or hold much spin, with the moments that VASP found in their spheres.

| Atom | From the defect (Å) | Offset x, y, z (Å) | Moved (Å) | Moment (μB) |
|---|---|---|---|---|
| Al13 (the defect's) | 0.00 | 0.00 0.00 0.00 | 0.55 | 0.26 |
| Br59 | 2.37 | 1.17 0.49 2.01 | 0.15 | 0.04 |
| Br32 | 2.39 | −1.00 −2.11 0.52 | 0.20 | 0.06 |
| Br36 | 2.70 | −2.12 1.55 0.64 | 0.20 | 0.05 |
| Br66 | 3.07 | 2.67 −0.83 −1.27 | 0.34 | 0.04 |
| Li4 | 3.49 | 0.10 −1.84 2.96 | 0.17 | 0.00 |
| Br62 | 3.49 | 1.58 2.82 −1.30 | 0.15 | 0.02 |
| Al11 | 3.85 | 3.35 1.41 −1.28 | 0.21 | 0.00 |
| Al9 | 3.87 | −3.33 1.39 −1.39 | 0.17 | 0.00 |
| Li3 | 3.90 | −3.46 −0.85 1.58 | 0.14 | 0.00 |
| Br33 | 3.93 | −0.71 −1.94 −3.33 | 0.08 | 0.01 |
| Br49 | 4.08 | −1.90 1.86 −3.10 | 0.12 | 0.01 |
| Li5 | 4.11 | 3.71 −1.03 1.44 | 0.14 | 0.00 |
| Br48 | 4.37 | −4.04 −0.84 −1.42 | 0.09 | 0.00 |

VASP's levels round the last filled one were these, in eV.

```
 spin component 1
 k-point     1 :       0.2300    0.2700   -0.2920
  band No.  band energies     occupation
    260      -0.6235      1.00000
    261      -0.6094      1.00000
    262      -0.5449      1.00000
    263      -0.4991      1.00000
    264      -0.4500      1.00000
    265       1.5135      1.00000
    266       3.7705      0.00000
    267       3.9829      0.00000
    268       4.0068      0.00000
    269       4.0389      0.00000
    270       4.0732      0.00000
    271       4.0801      0.00000
 spin component 2
 k-point     1 :       0.2300    0.2700   -0.2920
  band No.  band energies     occupation
    259      -0.6506      1.00000
    260      -0.6225      1.00000
    261      -0.6079      1.00000
    262      -0.5433      1.00000
    263      -0.4980      1.00000
    264      -0.4483      1.00000
    265       3.3792      0.00000
    266       3.7717      0.00000
    267       3.9847      0.00000
    268       4.0090      0.00000
    269       4.0402      0.00000
    270       4.0742      0.00000
```

The mean potential at the atoms differs from the perfect cell's so that +0.073 eV is added to each, and the perfect cell's highest filled level, −0.318 eV, is taken away. The shares are from VASP's projections on the atoms.

| Spin | Band | Level (eV) | Filling | Atoms spanned | Largest shares |
|---|---|---|---|---|---|
| up | 265 | 1.91 | 1.00 | 4.1 | Al13 43%, Br32 14%, Br36 12% |
| up | 266 | 4.16 | 0.00 | 11.1 | Pb75 20%, Pb78 15%, Pb77 12% |
| down | 264 | −0.06 | 1.00 | 11.8 | Br23 15%, Br46 15%, Br41 14% |
| down | 265 | 3.77 | 0.00 | 3.8 | Al13 46%, Br32 14%, Br59 12% |

E_defect − E_perfect = −1367.4140 − (−1417.5977) = 50.184 eV.

With the second sampling of k the same atoms gave this.

```
   1 F= -.13673909E+04 E0= -.13673909E+04  d E =-.353487E-13  mag=     1.0000
```

There the difference is −1367.3909 − (−1417.5708) = 50.180 eV. The error bar is √(0.004² + 0.001²), which is rounded to 0.01 eV.

Against the pure elements, with E_F = 0, E_f = 50.184 − (−6.666) + (−55.900) = 0.95 ± 0.01 eV. It becomes 0.95 − (−5.13) + (−3.17) = 2.91 eV when Br-rich and 0.95 − (−0.36) + (0.02) = 1.32 eV when Br-poor.

##### Charge 0, another start, from the atoms of charge +1

VASP printed this energy after each step of the relaxation, in eV, and then these last iterations.

```
   1 F= -.13660111E+04 E0= -.13660110E+04  d E =-.142694E-03  mag=     0.9998
   1 F= -.13661435E+04 E0= -.13661435E+04  d E =-.136614E+04  mag=     1.0010
   2 F= -.13662268E+04 E0= -.13662268E+04  d E =-.136623E+04  mag=     1.0003
   3 F= -.13663380E+04 E0= -.13663380E+04  d E =-.136634E+04  mag=     1.0004
   4 F= -.13664265E+04 E0= -.13664265E+04  d E =-.136643E+04  mag=     0.9997
   5 F= -.13665508E+04 E0= -.13665508E+04  d E =-.136655E+04  mag=     1.0008
   6 F= -.13666015E+04 E0= -.13666015E+04  d E =-.136660E+04  mag=     0.9999
   7 F= -.13666530E+04 E0= -.13666530E+04  d E =-.136665E+04  mag=     1.0001
   8 F= -.13666818E+04 E0= -.13666818E+04  d E =-.136668E+04  mag=     1.0002
   9 F= -.13666936E+04 E0= -.13666936E+04  d E =-.136669E+04  mag=     1.0000
  10 F= -.13667183E+04 E0= -.13667183E+04  d E =-.136672E+04  mag=     1.0000
  11 F= -.13667298E+04 E0= -.13667298E+04  d E =-.136673E+04  mag=     1.0000
  12 F= -.13667448E+04 E0= -.13667448E+04  d E =-.136674E+04  mag=     0.9999
  13 F= -.13667695E+04 E0= -.13667695E+04  d E =-.136677E+04  mag=     0.9999
  14 F= -.13667866E+04 E0= -.13667866E+04  d E =-.136679E+04  mag=     1.0001
  15 F= -.13668112E+04 E0= -.13668112E+04  d E =-.136681E+04  mag=     1.0000
  16 F= -.13668300E+04 E0= -.13668300E+04  d E =-.136683E+04  mag=     1.0000
  17 F= -.13668356E+04 E0= -.13668356E+04  d E =-.136684E+04  mag=     0.9999
  18 F= -.13668482E+04 E0= -.13668482E+04  d E =-.136685E+04  mag=     1.0000
  19 F= -.13668526E+04 E0= -.13668526E+04  d E =-.136685E+04  mag=     1.0001
  20 F= -.13668560E+04 E0= -.13668560E+04  d E =-.136686E+04  mag=     1.0001
  21 F= -.13668582E+04 E0= -.13668582E+04  d E =-.136686E+04  mag=     1.0000
   1 F= -.13668592E+04 E0= -.13668592E+04  d E =-.617803E-22  mag=     1.0000
   1 F= -.13667352E+04 E0= -.13667352E+04  d E =-.920598E-19  mag=     1.0000
   1 F= -.13668591E+04 E0= -.13668591E+04  d E =-.403130E-23  mag=     1.0000

       N       E                     dE             d eps       ncg     rms          rms(c)
...
DAV:  14    -0.136686169322E+04    0.20800E-02   -0.24848E-03  1680   0.169E-01    0.493E-01
DAV:  15    -0.136685929109E+04    0.24021E-02   -0.93360E-03  1890   0.346E-01    0.373E-01
DAV:  16    -0.136686012262E+04   -0.83154E-03   -0.99551E-03  1740   0.232E-01    0.373E-01
DAV:  17    -0.136685938963E+04    0.73299E-03   -0.45329E-04   915   0.106E-01    0.255E-01
DAV:  18    -0.136685912026E+04    0.26937E-03   -0.44896E-03  1860   0.147E-01    0.768E-02
DAV:  19    -0.136685911100E+04    0.92681E-05   -0.47132E-04   945   0.872E-02
   1 F= -.13668591E+04 E0= -.13668591E+04  d E =-.403130E-23  mag=     1.0000

  free  energy   TOTEN  =     -1366.85911100 eV
  energy  without entropy=    -1366.85911100  energy(sigma->0) =    -1366.85911100
```

It has 1 electron more than the nominal charges would give. It started from an earlier relaxed structure of charge +1, whose atoms had ended in other places. In 25 steps F fell by 0.85 eV, E0 ended at −1366.8591 eV, and the largest force ended at 0.087 eV/Å. The cell's moment is 1.00 μB. The relaxation and the second sampling of k took 51 min of wall time on 60 CPU cores.

Its atoms are Li 1 to 6, Al 7 to 13, Br 14 to 67, Er 68 to 73 and Pb 74 to 78. These are the relaxed atoms nearest to the defect, and any others that moved far or hold much spin, with the moments that VASP found in their spheres.

| Atom | From the defect (Å) | Offset x, y, z (Å) | Moved (Å) | Moment (μB) |
|---|---|---|---|---|
| Al13 (the defect's) | 0.00 | 0.00 0.00 0.00 | 1.07 | 0.00 |
| Br62 | 2.25 | 1.01 1.25 −1.57 | 1.24 | 0.00 |
| Br59 | 2.29 | 1.11 0.08 2.00 | 0.55 | 0.00 |
| Br32 | 2.31 | −0.66 −2.20 −0.20 | 0.87 | 0.00 |
| Br36 | 2.49 | −2.20 1.12 0.29 | 0.15 | 0.00 |
| Li4 | 3.49 | 0.12 −2.37 2.55 | 0.15 | 0.00 |
| Al9 | 3.95 | −3.43 0.85 −1.78 | 0.07 | 0.00 |
| Br66 | 4.03 | 3.13 −1.80 −1.79 | 0.48 | 0.03 |
| Li3 | 4.09 | −3.67 −1.35 1.20 | 0.35 | 0.00 |
| Br38 | 4.18 | −2.25 −1.15 3.33 | 0.11 | 0.00 |
| Br49 | 4.30 | −2.07 1.32 −3.53 | 0.18 | 0.00 |
| Li5 | 4.36 | 3.88 −1.67 1.07 | 0.29 | 0.00 |
| Br39 | 4.53 | −1.06 2.61 3.55 | 0.10 | 0.00 |
| Br54 | 4.57 | 4.45 0.99 0.41 | 0.28 | 0.06 |
| Al11 | 4.84 | 4.55 0.00 −1.65 | 1.35 | 0.09 |
| Br26 | 5.93 | 1.49 −5.44 −1.81 | 0.31 | 0.00 |
| Br67 | 6.03 | 4.74 1.36 −3.48 | 0.34 | 0.04 |
| Br50 | 6.72 | 5.95 −3.10 0.34 | 0.35 | 0.01 |
| Br30 | 7.33 | −3.62 5.99 −2.19 | 0.49 | 0.04 |
| Pb74 | 7.41 | 7.27 −1.04 −1.03 | 0.59 | 0.20 |

These pairs are much closer than any of their kind in the perfect crystal: Pb–Al at 2.98 Å.

VASP's levels round the last filled one were these, in eV.

```
 spin component 1
 k-point     1 :       0.2300    0.2700   -0.2920
  band No.  band energies     occupation
    260      -0.6171      1.00000
    261      -0.5748      1.00000
    262      -0.5213      1.00000
    263      -0.5049      1.00000
    264      -0.4442      1.00000
    265       1.4300      1.00000
    266       3.7647      0.00000
    267       3.9603      0.00000
    268       3.9897      0.00000
    269       4.0268      0.00000
    270       4.0584      0.00000
    271       4.0743      0.00000
 spin component 2
 k-point     1 :       0.2300    0.2700   -0.2920
  band No.  band energies     occupation
    259      -0.6279      1.00000
    260      -0.6151      1.00000
    261      -0.5692      1.00000
    262      -0.4957      1.00000
    263      -0.4584      1.00000
    264      -0.4300      1.00000
    265       2.7148      0.00000
    266       3.7707      0.00000
    267       3.9679      0.00000
    268       4.0013      0.00000
    269       4.0400      0.00000
    270       4.0673      0.00000
```

The mean potential at the atoms differs from the perfect cell's so that +0.069 eV is added to each, and the perfect cell's highest filled level, −0.318 eV, is taken away. The shares are from VASP's projections on the atoms.

| Spin | Band | Level (eV) | Filling | Atoms spanned | Largest shares |
|---|---|---|---|---|---|
| up | 265 | 1.82 | 1.00 | 5.1 | Pb74 37%, Br54 13%, Al11 13% |
| up | 266 | 4.15 | 0.00 | 8.9 | Pb75 26%, Pb77 14%, Pb78 12% |
| down | 264 | −0.04 | 1.00 | 7.4 | Br23 30%, Br46 18%, Br50 8% |
| down | 265 | 3.10 | 0.00 | 4 | Pb74 46%, Al11 13%, Br54 11% |

The extra carrier sits on Pb74, 7.4 Å away, so this state is a polaron at a distance from the defect, and a nearer ion might bind it more strongly.

E_defect − E_perfect = −1366.8591 − (−1417.5977) = 50.739 eV.

With the second sampling of k the same atoms gave this.

```
   1 F= -.13668436E+04 E0= -.13668436E+04  d E =-.113868E-29  mag=     1.0001
```

There the difference is −1366.8436 − (−1417.5708) = 50.727 eV. The error bar is √(0.011² + 0.001²), which is rounded to 0.01 eV.

Against the pure elements, with E_F = 0, E_f = 50.739 − (−6.666) + (−55.900) = 1.50 ± 0.01 eV. It becomes 1.50 − (−5.13) + (−3.17) = 3.47 eV when Br-rich and 1.50 − (−0.36) + (0.02) = 1.87 eV when Br-poor. The first start shown for this charge has a formation energy lower by 0.555 eV, and that one counts.

##### Charge −1

VASP printed this energy after each step of the relaxation, in eV, and then these last iterations.

```
   1 F= -.13646018E+04 E0= -.13646018E+04  d E =-.117332E-18
   1 F= -.13647749E+04 E0= -.13647749E+04  d E =-.136477E+04
   2 F= -.13648279E+04 E0= -.13648279E+04  d E =-.136483E+04
   3 F= -.13648415E+04 E0= -.13648415E+04  d E =-.136484E+04
   4 F= -.13648468E+04 E0= -.13648468E+04  d E =-.136485E+04
   5 F= -.13648498E+04 E0= -.13648498E+04  d E =-.136485E+04
   1 F= -.13648508E+04 E0= -.13648508E+04  d E =-.408654E-21

       N       E                     dE             d eps       ncg     rms          rms(c)
...
DAV:   3    -0.136485247683E+04    0.45651E-01   -0.13598E-01   944   0.115E+00    0.598E-01
DAV:   4    -0.136485067197E+04    0.18049E-02   -0.68126E-02   976   0.629E-01    0.346E-01
DAV:   5    -0.136485133161E+04   -0.65963E-03   -0.12324E-02   920   0.294E-01    0.284E-01
DAV:   6    -0.136485105654E+04    0.27507E-03   -0.89547E-04   504   0.120E-01    0.136E-01
DAV:   7    -0.136485084646E+04    0.21008E-03   -0.12671E-03   616   0.124E-01    0.471E-02
DAV:   8    -0.136485082589E+04    0.20572E-04   -0.20614E-04   328   0.110E-01
   1 F= -.13648508E+04 E0= -.13648508E+04  d E =-.408654E-21

  free  energy   TOTEN  =     -1364.85082589 eV
  energy  without entropy=    -1364.85082589  energy(sigma->0) =    -1364.85082589
```

It has 2 electrons more than the nominal charges would give. It started from the perfect crystal's positions, slightly shaken. In 7 steps F fell by 0.25 eV, E0 ended at −1364.8508 eV, and the largest force ended at 0.019 eV/Å. Its electrons are even in number, and this run had no unpaired spins. The relaxation and the second sampling of k took 23 min of wall time on 16 CPU cores.

Its atoms are Li 1 to 6, Al 7 to 13, Br 14 to 67, Er 68 to 73 and Pb 74 to 78. These are the relaxed atoms nearest to the defect, and any others that moved far.

| Atom | From the defect (Å) | Offset x, y, z (Å) | Moved (Å) |
|---|---|---|---|
| Al13 (the defect's) | 0.00 | 0.00 0.00 0.00 | 0.20 |
| Br32 | 2.66 | −1.16 −2.15 1.06 | 0.09 |
| Br59 | 2.68 | 1.28 0.45 2.31 | 0.08 |
| Br36 | 3.11 | −2.32 1.70 1.17 | 0.06 |
| Br66 | 3.37 | 3.10 −0.73 −1.11 | 0.18 |
| Li4 | 3.59 | 0.12 −1.65 3.18 | 0.07 |
| Br33 | 3.63 | −0.72 −1.91 −3.00 | 0.18 |
| Br62 | 3.65 | 1.81 3.01 −1.00 | 0.14 |
| Al9 | 3.81 | −3.38 1.54 −0.88 | 0.09 |
| Li3 | 3.91 | −3.29 −0.85 1.94 | 0.08 |
| Br49 | 3.92 | −2.01 2.06 −2.65 | 0.13 |
| Al11 | 3.97 | 3.53 1.55 −0.93 | 0.04 |
| Li5 | 4.12 | 3.56 −0.85 1.90 | 0.11 |
| Br48 | 4.24 | −4.04 −0.72 −1.05 | 0.03 |

VASP's levels round the last filled one were these, in eV.

```
 k-point     1 :       0.2300    0.2700   -0.2920
  band No.  band energies     occupation
    260      -0.5328      2.00000
    261      -0.5078      2.00000
    262      -0.4661      2.00000
    263      -0.4159      2.00000
    264      -0.2649      2.00000
    265       1.9492      2.00000
    266       3.6440      0.00000
    267       3.8838      0.00000
    268       3.9334      0.00000
    269       4.0013      0.00000
    270       4.0246      0.00000
    271       4.0336      0.00000
```

The mean potential at the atoms differs from the perfect cell's so that +0.064 eV is added to each, and the perfect cell's highest filled level, −0.318 eV, is taken away. The shares are from VASP's projections on the atoms.

| Band | Level (eV) | Filling | Atoms spanned | Largest shares |
|---|---|---|---|---|
| 264 | 0.12 | 1.00 | 4.8 | Br59 39%, Br32 20%, Br28 10% |
| 265 | 2.33 | 1.00 | 3.7 | Al13 46%, Br32 17%, Br59 14% |
| 266 | 4.03 | 0.00 | 9.2 | Pb75 21%, Pb78 18%, Pb77 16% |

VASP's potentials at the atoms were these, in eV.

```
       1 -30.5637       2 -30.5424       3 -30.3737       4 -30.2825       5 -30.4553
       6 -30.5463       7 -83.1131       8 -83.0745       9 -82.8490      10 -83.0660
      11 -82.7797      12 -82.9476      13 -80.8056      14 -68.4856      15 -69.4039
      16 -69.4256      17 -69.0882      18 -69.5699      19 -69.2353      20 -68.6308
      21 -69.1908      22 -68.9249      23 -68.5628      24 -68.9698      25 -69.5471
      26 -69.1889      27 -69.0894      28 -68.5235      29 -69.3856      30 -69.5813
      31 -69.4245      32 -68.0814      33 -69.1232      34 -69.3665      35 -68.9981
      36 -69.0534      37 -69.1620      38 -68.5109      39 -69.1677      40 -68.9653
      41 -68.5415      42 -68.9627      43 -69.4759      44 -69.0395      45 -68.9575
      46 -68.5894      47 -69.4479      48 -69.4315      49 -69.0766      50 -68.5082
      51 -69.4027      52 -69.3401      53 -69.0172      54 -69.4167      55 -69.1717
      56 -68.5732      57 -69.1212      58 -68.9024      59 -68.0784      60 -68.9205
      61 -69.4282      62 -68.6549      63 -68.9880      64 -68.4967      65 -69.3093
      66 -69.0589      67 -69.2217      68 -41.6196      69 -41.7959      70 -41.6601
      71 -41.7387      72 -41.5885      73 -41.7399      74-102.3805      75-102.7781
      76-102.3773      77-102.7007      78-102.7249
```

The point-charge model gives +0.220 eV for the images. Beyond 5.13 Å the 58 far atoms' potentials differ from the model's by +0.058 V, with a scatter of 0.038 V. So E_corr = 0.220 − (−1)(0.058) = +0.278 eV.

E_defect − E_perfect = −1364.8508 − (−1417.5977) = 52.747 eV.

With the second sampling of k the same atoms gave this.

```
   1 F= -.13648274E+04 E0= -.13648274E+04  d E =-.679465E-16
```

There the difference is −1364.8274 − (−1417.5708) = 52.743 eV. The error bar is √(0.003² + 0.038² + 0.003²), which is rounded to 0.04 eV.

Against the pure elements, with E_F = 0, E_f = 52.747 + (0.278) − (−6.666) + (−55.900) + (−1)(−0.732) = 4.52 ± 0.04 eV. It becomes 4.52 − (−5.13) + (−3.17) = 6.49 eV when Br-rich and 4.52 − (−0.36) + (0.02) = 4.89 eV when Br-poor.

##### Its transition levels

Its lowest states cross where E_F = (0.95 − (−2.07))/1 = 3.02 eV, from +1 to 0 and E_F = (4.52 − (0.95))/1 = 3.57 eV, from 0 to −1.

#### The Pb vacancy, on site Pb1

##### Charge 0, from the atoms of charge −1

VASP printed this energy after each step of the relaxation, in eV, and then these last iterations.

```
   1 F= -.13569465E+04 E0= -.13569454E+04  d E =-.230424E-02
   1 F= -.13573494E+04 E0= -.13573494E+04  d E =-.135735E+04
   2 F= -.13575361E+04 E0= -.13575361E+04  d E =-.135754E+04
   3 F= -.13576832E+04 E0= -.13576832E+04  d E =-.135768E+04
   4 F= -.13578205E+04 E0= -.13578205E+04  d E =-.135782E+04
   5 F= -.13579446E+04 E0= -.13579446E+04  d E =-.135794E+04
   6 F= -.13580084E+04 E0= -.13580084E+04  d E =-.135801E+04
   7 F= -.13580324E+04 E0= -.13580324E+04  d E =-.135803E+04
   8 F= -.13580511E+04 E0= -.13580511E+04  d E =-.135805E+04
   9 F= -.13580567E+04 E0= -.13580567E+04  d E =-.135806E+04
  10 F= -.13580624E+04 E0= -.13580624E+04  d E =-.135806E+04
  11 F= -.13580657E+04 E0= -.13580657E+04  d E =-.135807E+04
  12 F= -.13580682E+04 E0= -.13580682E+04  d E =-.135807E+04
   1 F= -.13580692E+04 E0= -.13580692E+04  d E =-.599970E-35

       N       E                     dE             d eps       ncg     rms          rms(c)
...
DAV:   3    -0.135807179982E+04    0.48032E-01   -0.12459E-01   872   0.108E+00    0.574E-01
DAV:   4    -0.135806893409E+04    0.28657E-02   -0.87101E-02   960   0.715E-01    0.288E-01
DAV:   5    -0.135806990281E+04   -0.96872E-03   -0.20305E-02   912   0.333E-01    0.317E-01
DAV:   6    -0.135806955820E+04    0.34461E-03   -0.13739E-03   624   0.162E-01    0.154E-01
DAV:   7    -0.135806924631E+04    0.31190E-03   -0.14336E-03   568   0.128E-01    0.453E-02
DAV:   8    -0.135806919579E+04    0.50513E-04   -0.22244E-04   320   0.124E-01
   1 F= -.13580692E+04 E0= -.13580692E+04  d E =-.599970E-35

  free  energy   TOTEN  =     -1358.06919579 eV
  energy  without entropy=    -1358.06919579  energy(sigma->0) =    -1358.06919579
```

It has 2 holes more than the nominal charges would give. It started from an earlier relaxed structure of charge −1, whose atoms had ended in other places. In 14 steps F fell by 1.12 eV, E0 ended at −1358.0692 eV, and the largest force ended at 0.040 eV/Å. Its electrons are even in number, and this run had no unpaired spins. The relaxation and the second sampling of k took 32 min of wall time on 16 CPU cores.

Its atoms are Li 1 to 6, Al 7 to 12, Br 13 to 66, Er 67 to 72 and Pb 73 to 77. These are the relaxed atoms nearest to the defect, and any others that moved far.

| Atom | From the defect (Å) | Offset x, y, z (Å) | Moved (Å) |
|---|---|---|---|
| Br31 | 1.58 | −0.23 −1.27 0.92 | 1.43 |
| Br58 | 2.46 | 0.91 0.22 2.27 | 0.41 |
| Br35 | 3.14 | −2.37 1.64 1.26 | 0.12 |
| Br61 | 3.16 | 1.56 2.62 −0.82 | 0.19 |
| Br65 | 3.26 | 2.98 −1.00 −0.88 | 0.17 |
| Br32 | 3.47 | −0.75 −2.00 −2.74 | 0.06 |
| Br48 | 3.66 | −1.98 1.77 −2.52 | 0.08 |
| Al11 | 3.69 | 3.36 1.28 −0.80 | 0.18 |
| Al9 | 3.75 | −3.40 1.38 −0.76 | 0.11 |
| Br47 | 4.23 | −4.07 −0.90 −0.76 | 0.19 |
| Li3 | 4.27 | −3.63 −0.55 2.19 | 0.53 |
| Li4 | 4.30 | 0.09 −2.12 3.74 | 0.47 |
| Li5 | 4.43 | 3.82 −1.31 1.82 | 0.44 |
| Br60 | 4.54 | 1.51 0.67 −4.22 | 0.06 |

These pairs are much closer than any of their kind in the perfect crystal: Br–Br at 2.31 Å.

VASP's levels round the last filled one were these, in eV.

```
 k-point     1 :       0.2300    0.2700   -0.2920
  band No.  band energies     occupation
    258      -0.6996      2.00000
    259      -0.6736      2.00000
    260      -0.6209      2.00000
    261      -0.5681      2.00000
    262      -0.5254      2.00000
    263      -0.4755      2.00000
    264       1.3190      0.00000
    265       3.6923      0.00000
    266       3.9051      0.00000
    267       3.9310      0.00000
    268       3.9539      0.00000
    269       3.9823      0.00000
```

The mean potential at the atoms differs from the perfect cell's so that +0.178 eV is added to each, and the perfect cell's highest filled level, −0.318 eV, is taken away. The shares are from VASP's projections on the atoms.

| Band | Level (eV) | Filling | Atoms spanned | Largest shares |
|---|---|---|---|---|
| 263 | 0.02 | 1.00 | 8.3 | Br45 23%, Br22 16%, Br35 16% |
| 264 | 1.81 | 0.00 | 2.1 | Br31 49%, Br58 48% |

E_defect − E_perfect = −1358.0692 − (−1417.5977) = 59.529 eV.

With the second sampling of k the same atoms gave this.

```
   1 F= -.13580483E+04 E0= -.13580483E+04  d E =-.368158E-21
```

There the difference is −1358.0483 − (−1417.5708) = 59.522 eV. The error bar is √(0.006² + 0.001²), which is rounded to 0.01 eV.

Against the pure elements, with E_F = 0, E_f = 59.529 + (−55.900) = 3.63 ± 0.01 eV. It becomes 3.63 + (−3.17) = 0.46 eV when Br-rich and 3.63 + (0.02) = 3.64 eV when Br-poor.

Another start ended at nearly the same energy, in 34 min of wall time on 16 CPU cores.

```
1 F= -.13580674E+04 E0= -.13580674E+04  d E =-.496825E-34  mag=     0.0000
```

Another start, started with one Pb oxidised by two, ended at nearly the same energy, in 100 min of wall time on 16 CPU cores.

```
1 F= -.13580643E+04 E0= -.13580643E+04  d E =-.330651E-31
```

##### Charge −1

VASP printed this energy after each step of the relaxation, in eV, and then these last iterations.

```
   1 F= -.13565639E+04 E0= -.13565639E+04  d E =-.210337E-13  mag=     1.0000
   1 F= -.13570471E+04 E0= -.13570471E+04  d E =-.135705E+04  mag=     1.0000
   2 F= -.13573002E+04 E0= -.13573002E+04  d E =-.135730E+04  mag=     1.0000
   3 F= -.13573997E+04 E0= -.13573997E+04  d E =-.135740E+04  mag=     1.0000
   4 F= -.13574547E+04 E0= -.13574547E+04  d E =-.135745E+04  mag=     1.0000
   5 F= -.13574734E+04 E0= -.13574734E+04  d E =-.135747E+04  mag=     1.0000
   6 F= -.13574817E+04 E0= -.13574817E+04  d E =-.135748E+04  mag=     1.0000
   7 F= -.13574877E+04 E0= -.13574877E+04  d E =-.135749E+04  mag=     1.0000
   8 F= -.13574914E+04 E0= -.13574914E+04  d E =-.135749E+04  mag=     1.0000
   9 F= -.13574936E+04 E0= -.13574936E+04  d E =-.135749E+04  mag=     1.0000
  10 F= -.13574947E+04 E0= -.13574947E+04  d E =-.135749E+04  mag=     1.0000
   1 F= -.13574954E+04 E0= -.13574954E+04  d E =-.318770E-20  mag=     1.0000

       N       E                     dE             d eps       ncg     rms          rms(c)
...
DAV:   3    -0.135749683304E+04    0.41783E-01   -0.11381E-01  1784   0.919E-01    0.518E-01
DAV:   4    -0.135749540654E+04    0.14265E-02   -0.61666E-02  1928   0.560E-01    0.289E-01
DAV:   5    -0.135749586882E+04   -0.46228E-03   -0.10052E-02  1896   0.279E-01    0.283E-01
DAV:   6    -0.135749567396E+04    0.19486E-03   -0.63231E-04   808   0.118E-01    0.120E-01
DAV:   7    -0.135749539256E+04    0.28140E-03   -0.34542E-04   640   0.137E-01    0.450E-02
DAV:   8    -0.135749537387E+04    0.18687E-04   -0.31702E-04   624   0.130E-01
   1 F= -.13574954E+04 E0= -.13574954E+04  d E =-.318770E-20  mag=     1.0000

  free  energy   TOTEN  =     -1357.49537387 eV
  energy  without entropy=    -1357.49537387  energy(sigma->0) =    -1357.49537387
```

It has 1 hole more than the nominal charges would give. It started from the perfect crystal's positions, with the bonds round one or two ions bent to hold the extra charge, slightly shaken. In 12 steps F fell by 0.93 eV, E0 ended at −1357.4954 eV, and the largest force ended at 0.029 eV/Å. The cell's moment is 1.00 μB. The relaxation and the second sampling of k took 41 min of wall time on 16 CPU cores.

Its atoms are Li 1 to 6, Al 7 to 12, Br 13 to 66, Er 67 to 72 and Pb 73 to 77. These are the relaxed atoms nearest to the defect, and any others that moved far or hold much spin, with the moments that VASP found in their spheres.

| Atom | From the defect (Å) | Offset x, y, z (Å) | Moved (Å) | Moment (μB) |
|---|---|---|---|---|
| Br31 | 2.35 | −0.77 −1.88 1.18 | 0.60 | 0.36 |
| Br58 | 2.58 | 1.06 0.08 2.36 | 0.35 | 0.36 |
| Br35 | 2.97 | −2.22 1.58 1.18 | 0.14 | 0.00 |
| Br65 | 3.12 | 2.83 −0.92 −0.94 | 0.09 | 0.00 |
| Br61 | 3.27 | 1.55 2.75 −0.84 | 0.13 | 0.00 |
| Br32 | 3.44 | −0.73 −1.91 −2.77 | 0.08 | 0.00 |
| Al11 | 3.64 | 3.30 1.33 −0.80 | 0.22 | 0.00 |
| Al9 | 3.70 | −3.35 1.36 −0.78 | 0.16 | 0.00 |
| Br48 | 3.74 | −2.00 1.83 −2.58 | 0.12 | 0.00 |
| Li3 | 3.81 | −3.11 −0.79 2.05 | 0.38 | 0.00 |
| Li5 | 4.06 | 3.40 −1.15 1.90 | 0.29 | 0.00 |
| Li4 | 4.09 | 0.11 −1.98 3.57 | 0.26 | 0.00 |
| Br47 | 4.24 | −4.05 −0.90 −0.88 | 0.09 | 0.00 |
| Br60 | 4.62 | 1.52 0.74 −4.30 | 0.05 | 0.00 |

These pairs are much closer than any of their kind in the perfect crystal: Br–Br at 2.93 Å.

VASP's levels round the last filled one were these, in eV.

```
 spin component 1
 k-point     1 :       0.2300    0.2700   -0.2920
  band No.  band energies     occupation
    259      -0.6127      1.00000
    260      -0.5853      1.00000
    261      -0.5460      1.00000
    262      -0.5029      1.00000
    263      -0.4419      1.00000
    264      -0.0399      1.00000
    265       3.5709      0.00000
    266       3.8141      0.00000
    267       3.8561      0.00000
    268       3.9114      0.00000
    269       3.9341      0.00000
    270       3.9629      0.00000
 spin component 2
 k-point     1 :       0.2300    0.2700   -0.2920
  band No.  band energies     occupation
    258      -0.6067      1.00000
    259      -0.5684      1.00000
    260      -0.5347      1.00000
    261      -0.4702      1.00000
    262      -0.4108      1.00000
    263      -0.3932      1.00000
    264       1.2318      0.00000
    265       3.5710      0.00000
    266       3.8143      0.00000
    267       3.8565      0.00000
    268       3.9117      0.00000
    269       3.9345      0.00000
```

The mean potential at the atoms differs from the perfect cell's so that +0.161 eV is added to each, and the perfect cell's highest filled level, −0.318 eV, is taken away. The shares are from VASP's projections on the atoms.

| Spin | Band | Level (eV) | Filling | Atoms spanned | Largest shares |
|---|---|---|---|---|---|
| up | 264 | 0.44 | 1.00 | 2.3 | Br58 47%, Br31 46% |
| up | 265 | 4.05 | 0.00 | 8.7 | Pb74 25%, Pb77 15%, Pb76 14% |
| down | 263 | 0.09 | 1.00 | 7.3 | Br58 27%, Br35 16%, Br27 14% |
| down | 264 | 1.71 | 0.00 | 2.1 | Br58 49%, Br31 48% |

VASP's potentials at the atoms were these, in eV.

```
       1 -30.6561       2 -30.6811       3 -30.5453       4 -30.4500       5 -30.6058
       6 -30.6672       7 -83.1880       8 -83.1664       9 -82.8146      10 -83.1490
      11 -82.7788      12 -83.0343      13 -68.5380      14 -69.4756      15 -69.5207
      16 -69.1757      17 -69.6442      18 -69.3061      19 -68.7032      20 -69.3145
      21 -69.0279      22 -68.6477      23 -69.0762      24 -69.6249      25 -69.2685
      26 -69.1832      27 -68.6266      28 -69.4499      29 -69.6471      30 -69.4990
      31 -68.6817      32 -69.1578      33 -69.4406      34 -69.0902      35 -68.7962
      36 -69.3077      37 -68.6351      38 -69.2532      39 -69.0623      40 -68.5931
      41 -69.0513      42 -69.5632      43 -69.0690      44 -69.0164      45 -68.6642
      46 -69.5404      47 -69.4798      48 -69.1395      49 -68.6097      50 -69.5037
      51 -69.4352      52 -69.1286      53 -69.4939      54 -69.3466      55 -68.6525
      56 -69.3270      57 -69.0409      58 -68.7058      59 -69.0395      60 -69.5277
      61 -68.6035      62 -69.0929      63 -68.6252      64 -69.4066      65 -68.9798
      66 -69.2778      67 -41.7080      68 -41.8951      69 -41.7454      70 -41.8399
      71 -41.7206      72 -41.8796      73-102.4879      74-102.8713      75-102.4322
      76-102.7690      77-102.8105
```

The point-charge model gives +0.220 eV for the images. Beyond 5.13 Å the 58 far atoms' potentials differ from the model's by +0.153 V, with a scatter of 0.054 V. So E_corr = 0.220 − (−1)(0.153) = +0.373 eV.

E_defect − E_perfect = −1357.4954 − (−1417.5977) = 60.102 eV.

With the second sampling of k the same atoms gave this.

```
   1 F= -.13574774E+04 E0= -.13574774E+04  d E =-.127667E-11  mag=     1.0000
```

There the difference is −1357.4774 − (−1417.5708) = 60.093 eV. The error bar is √(0.009² + 0.054² + 0.001²), which is rounded to 0.06 eV.

Against the pure elements, with E_F = 0, E_f = 60.102 + (0.373) + (−55.900) + (−1)(−0.732) = 5.31 ± 0.06 eV. It becomes 5.31 + (−3.17) = 2.14 eV when Br-rich and 5.31 + (0.02) = 5.32 eV when Br-poor.

Another start, from the atoms of charge 0, ended at nearly the same energy, in 18 min of wall time on 60 CPU cores.

```
1 F= -.13574945E+04 E0= -.13574945E+04  d E =-.111211E-30  mag=     1.0012
```

Another start, from the atoms of charge −2, ended at nearly the same energy, in 43 min of wall time on 60 CPU cores.

```
1 F= -.13574827E+04 E0= -.13574827E+04  d E =-.662544E-22  mag=     1.0000
```

##### Charge −2, from the atoms of charge −1

VASP printed this energy after each step of the relaxation, in eV, and then these last iterations.

```
   1 F= -.13554366E+04 E0= -.13554366E+04  d E =-.618366E-12
   1 F= -.13562406E+04 E0= -.13562406E+04  d E =-.135624E+04
   2 F= -.13565322E+04 E0= -.13565322E+04  d E =-.135653E+04
   3 F= -.13566955E+04 E0= -.13566955E+04  d E =-.135670E+04
   4 F= -.13567429E+04 E0= -.13567429E+04  d E =-.135674E+04
   5 F= -.13567763E+04 E0= -.13567763E+04  d E =-.135678E+04
   6 F= -.13568119E+04 E0= -.13568119E+04  d E =-.135681E+04
   7 F= -.13568249E+04 E0= -.13568249E+04  d E =-.135682E+04
   8 F= -.13568322E+04 E0= -.13568322E+04  d E =-.135683E+04
   9 F= -.13568368E+04 E0= -.13568368E+04  d E =-.135684E+04
  10 F= -.13568386E+04 E0= -.13568386E+04  d E =-.135684E+04
   1 F= -.13568397E+04 E0= -.13568397E+04  d E =-.768548E-34
   1 F= -.13568207E+04 E0= -.13568207E+04  d E =-.889470E-25
   1 F= -.13568407E+04 E0= -.13568407E+04  d E =-.982562E-24

       N       E                     dE             d eps       ncg     rms          rms(c)
...
DAV:   9    -0.135684750947E+04    0.22208E-01   -0.47469E-02   960   0.770E-01    0.874E-01
DAV:  10    -0.135684608597E+04    0.14235E-02   -0.19158E-02   880   0.274E-01    0.594E-01
DAV:  11    -0.135684470571E+04    0.13803E-02   -0.13553E-03   560   0.157E-01    0.535E-01
DAV:  12    -0.135683985169E+04    0.48540E-02   -0.12933E-02   976   0.335E-01    0.407E-01
DAV:  13    -0.135684064368E+04   -0.79199E-03   -0.13577E-02   896   0.261E-01    0.212E-01
DAV:  14    -0.135684069779E+04   -0.54114E-04   -0.31631E-04   352   0.994E-02
   1 F= -.13568407E+04 E0= -.13568407E+04  d E =-.982562E-24

  free  energy   TOTEN  =     -1356.84069779 eV
  energy  without entropy=    -1356.84069779  energy(sigma->0) =    -1356.84069779
```

At this charge every ion could keep its nominal one. It started from an earlier relaxed structure of charge −1, whose atoms had ended in other places. In 14 steps F fell by 1.40 eV, E0 ended at −1356.8407 eV, and the largest force ended at 0.025 eV/Å. Its electrons are even in number, and this run had no unpaired spins. The relaxation and the second sampling of k took 56 min of wall time on 16 CPU cores.

Its atoms are Li 1 to 6, Al 7 to 12, Br 13 to 66, Er 67 to 72 and Pb 73 to 77. These are the relaxed atoms nearest to the defect, and any others that moved far.

| Atom | From the defect (Å) | Offset x, y, z (Å) | Moved (Å) |
|---|---|---|---|
| Br35 | 2.80 | −2.13 1.39 1.17 | 0.27 |
| Br31 | 2.91 | −1.16 −2.49 0.95 | 0.24 |
| Br65 | 3.02 | 2.75 −0.92 −0.86 | 0.17 |
| Br58 | 3.03 | 1.36 0.45 2.67 | 0.23 |
| Li4 | 3.20 | 0.13 −1.61 2.77 | 0.64 |
| Br61 | 3.30 | 1.57 2.79 −0.82 | 0.11 |
| Br32 | 3.44 | −0.74 −1.92 −2.76 | 0.09 |
| Al11 | 3.59 | 3.27 1.31 −0.71 | 0.27 |
| Al9 | 3.65 | −3.33 1.30 −0.75 | 0.20 |
| Li3 | 3.71 | −2.99 −1.16 1.87 | 0.49 |
| Br48 | 3.73 | −2.01 1.81 −2.57 | 0.13 |
| Li5 | 4.02 | 3.32 −0.88 2.09 | 0.31 |
| Br47 | 4.33 | −4.13 −0.92 −0.95 | 0.06 |
| Br60 | 4.58 | 1.49 0.74 −4.27 | 0.03 |

VASP's levels round the last filled one were these, in eV.

```
 k-point     1 :       0.2300    0.2700   -0.2920
  band No.  band energies     occupation
    259      -0.0630      2.00000
    260       0.0158      2.00000
    261       0.1086      2.00000
    262       0.1442      2.00000
    263       0.4454      2.00000
    264       0.5980      2.00000
    265       3.4394      0.00000
    266       3.6983      0.00000
    267       3.7440      0.00000
    268       3.8542      0.00000
    269       3.8886      0.00000
    270       3.9272      0.00000
```

The mean potential at the atoms differs from the perfect cell's so that +0.134 eV is added to each, and the perfect cell's highest filled level, −0.318 eV, is taken away. The shares are from VASP's projections on the atoms.

| Band | Level (eV) | Filling | Atoms spanned | Largest shares |
|---|---|---|---|---|
| 259 | 0.39 | 1.00 | 2.5 | Br31 60%, Br58 16%, Br37 6% |
| 260 | 0.47 | 1.00 | 1.8 | Br31 74%, Br58 8%, Li3 3% |
| 261 | 0.56 | 1.00 | 2.7 | Br58 56%, Br31 23%, Br53 4% |
| 262 | 0.60 | 1.00 | 2 | Br58 69%, Br27 7%, Br31 6% |
| 263 | 0.90 | 1.00 | 2.7 | Br58 45%, Br31 41%, Br35 3% |
| 264 | 1.05 | 1.00 | 2.4 | Br58 48%, Br31 43% |
| 265 | 3.89 | 0.00 | 7.6 | Pb74 29%, Pb76 14%, Pb77 14% |

VASP's potentials at the atoms were these, in eV.

```
       1 -30.7416       2 -30.6523       3 -30.0755       4 -29.4734       5 -30.0912
       6 -30.6830       7 -83.2579       8 -83.3155       9 -82.8506      10 -83.3015
      11 -82.7722      12 -83.1178      13 -68.6168      14 -69.6171      15 -69.6787
      16 -69.3258      17 -69.7150      18 -69.4157      19 -68.7959      20 -69.3524
      21 -69.0564      22 -68.7143      23 -69.1160      24 -69.7886      25 -69.3068
      26 -69.3182      27 -68.5771      28 -69.5679      29 -69.7236      30 -69.6378
      31 -67.0176      32 -69.2021      33 -69.5711      34 -69.1723      35 -68.7521
      36 -69.2987      37 -68.4882      38 -69.2938      39 -69.1720      40 -68.5918
      41 -69.1346      42 -69.6976      43 -69.1401      44 -69.0850      45 -68.7613
      46 -69.6848      47 -69.5121      48 -69.2098      49 -68.5623      50 -69.6259
      51 -69.5212      52 -69.1730      53 -69.4450      54 -69.1642      55 -68.6473
      56 -69.1327      57 -68.9759      58 -66.9539      59 -69.0244      60 -69.6333
      61 -68.5792      62 -69.1012      63 -68.5310      64 -69.5002      65 -68.8880
      66 -69.2893      67 -41.7067      68 -42.0010      69 -41.8255      70 -41.8830
      71 -41.6469      72 -41.8457      73-102.4907      74-103.0397      75-102.4815
      76-102.8806      77-102.8793
```

The point-charge model gives +0.878 eV for the images. Beyond 5.13 Å the 58 far atoms' potentials differ from the model's by +0.139 V, with a scatter of 0.069 V. So E_corr = 0.878 − (−2)(0.139) = +1.157 eV.

E_defect − E_perfect = −1356.8407 − (−1417.5977) = 60.757 eV.

With the second sampling of k the same atoms gave this.

```
   1 F= -.13568201E+04 E0= -.13568201E+04  d E =-.112435E-17
```

There the difference is −1356.8201 − (−1417.5708) = 60.751 eV. The error bar is √(0.006² + 0.139² + 0.003²), which is rounded to 0.14 eV.

Against the pure elements, with E_F = 0, E_f = 60.757 + (1.157) + (−55.900) + (−2)(−0.732) = 7.48 ± 0.14 eV. It becomes 7.48 + (−3.17) = 4.31 eV when Br-rich and 7.48 + (0.02) = 7.49 eV when Br-poor.

Another start ended at nearly the same energy, in 33 min of wall time on 16 CPU cores.

```
1 F= -.13568392E+04 E0= -.13568392E+04  d E =-.497085E-12
```

##### Its transition levels

Its lowest states cross where E_F = (5.31 − (3.63))/1 = 1.68 eV, from 0 to −1 and E_F = (7.48 − (5.31))/1 = 2.17 eV, from −1 to −2.

#### The Pb interstitial, from void 4

##### Charge +2, from the atoms of charge +1

VASP printed this energy after each step of the relaxation, in eV, and then these last iterations.

```
   1 F= -.14760485E+04 E0= -.14760485E+04  d E =-.299491E-25
   1 F= -.14765607E+04 E0= -.14765607E+04  d E =-.147656E+04
   2 F= -.14767616E+04 E0= -.14767616E+04  d E =-.147676E+04
   3 F= -.14769292E+04 E0= -.14769292E+04  d E =-.147693E+04
   4 F= -.14770054E+04 E0= -.14770054E+04  d E =-.147701E+04
   5 F= -.14770546E+04 E0= -.14770546E+04  d E =-.147705E+04
   6 F= -.14770929E+04 E0= -.14770929E+04  d E =-.147709E+04
   7 F= -.14771281E+04 E0= -.14771281E+04  d E =-.147713E+04
   8 F= -.14771567E+04 E0= -.14771567E+04  d E =-.147716E+04
   9 F= -.14771790E+04 E0= -.14771790E+04  d E =-.147718E+04
  10 F= -.14771959E+04 E0= -.14771959E+04  d E =-.147720E+04
  11 F= -.14772021E+04 E0= -.14772021E+04  d E =-.147720E+04
  12 F= -.14772061E+04 E0= -.14772061E+04  d E =-.147721E+04
  13 F= -.14772078E+04 E0= -.14772078E+04  d E =-.147721E+04
  14 F= -.14772105E+04 E0= -.14772105E+04  d E =-.147721E+04
   1 F= -.14772115E+04 E0= -.14772115E+04  d E =-.259994E-27

       N       E                     dE             d eps       ncg     rms          rms(c)
...
DAV:   3    -0.147721585436E+04    0.54183E-01   -0.15183E-01   936   0.107E+00    0.656E-01
DAV:   4    -0.147721067280E+04    0.51816E-02   -0.10560E-01  1048   0.769E-01    0.338E-01
DAV:   5    -0.147721237375E+04   -0.17009E-02   -0.27902E-02  1000   0.368E-01    0.352E-01
DAV:   6    -0.147721195098E+04    0.42277E-03   -0.26973E-03   800   0.170E-01    0.176E-01
DAV:   7    -0.147721157336E+04    0.37762E-03   -0.12051E-03   592   0.117E-01    0.777E-02
DAV:   8    -0.147721150287E+04    0.70492E-04   -0.51385E-04   416   0.130E-01
   1 F= -.14772115E+04 E0= -.14772115E+04  d E =-.259994E-27

  free  energy   TOTEN  =     -1477.21150287 eV
  energy  without entropy=    -1477.21150287  energy(sigma->0) =    -1477.21150287
```

At this charge every ion could keep its nominal one. It started from an earlier relaxed structure of charge +1, whose atoms had ended in other places. In 16 steps F fell by 1.16 eV, E0 ended at −1477.2115 eV, and the largest force ended at 0.027 eV/Å. Its electrons are even in number, and this run had no unpaired spins. The relaxation and the second sampling of k took 44 min of wall time on 16 CPU cores.

Its atoms are Li 1 to 6, Al 7 to 12, Br 13 to 66, Er 67 to 72 and Pb 73 to 79. These are the relaxed atoms nearest to the defect, and any others that moved far.

| Atom | From the defect (Å) | Offset x, y, z (Å) | Moved (Å) |
|---|---|---|---|
| Pb79 (the defect's) | 0.00 | 0.00 0.00 0.00 |  |
| Br22 | 2.85 | 1.31 0.04 −2.53 | 0.23 |
| Br55 | 2.91 | −2.70 −0.91 −0.57 | 0.42 |
| Br18 | 2.95 | 1.31 −2.23 1.43 | 0.34 |
| Br56 | 3.07 | −1.11 2.84 −0.34 | 0.25 |
| Br21 | 3.15 | 2.24 1.79 1.31 | 0.24 |
| Br62 | 3.28 | −0.96 0.78 3.03 | 0.23 |
| Er72 | 4.01 | 0.00 3.28 2.32 | 0.42 |
| Br53 | 4.48 | −2.33 1.15 −3.64 | 0.10 |
| Br23 | 4.68 | −2.28 −3.05 2.72 | 0.17 |
| Br19 | 4.78 | 4.63 −1.10 −0.45 | 0.05 |
| Br49 | 4.81 | −1.25 −2.76 −3.73 | 0.06 |
| Br45 | 4.83 | 2.39 −3.61 −2.14 | 0.12 |
| Li1 | 4.87 | 3.68 −1.48 −2.83 | 0.17 |
| Li6 | 5.44 | 0.19 −4.72 −2.70 | 2.73 |

VASP's levels round the last filled one were these, in eV.

```
 k-point     1 :       0.2300    0.2700   -0.2920
  band No.  band energies     occupation
    271      -0.3770      2.00000
    272      -0.3565      2.00000
    273      -0.3024      2.00000
    274      -0.2972      2.00000
    275      -0.2367      2.00000
    276      -0.1916      2.00000
    277       3.6623      0.00000
    278       3.8127      0.00000
    279       3.9606      0.00000
    280       4.0272      0.00000
    281       4.2067      0.00000
    282       4.2456      0.00000
```

The mean potential at the atoms differs from the perfect cell's so that −0.145 eV is added to each, and the perfect cell's highest filled level, −0.318 eV, is taken away. The shares are from VASP's projections on the atoms.

| Band | Level (eV) | Filling | Atoms spanned | Largest shares |
|---|---|---|---|---|
| 276 | −0.02 | 1.00 | 12.2 | Br31 20%, Pb77 13%, Br58 12% |
| 277 | 3.83 | 0.00 | 6.5 | Pb79 27%, Pb78 26%, Pb73 6% |
| 278 | 3.99 | 0.00 | 8.2 | Pb79 26%, Pb73 16%, Er67 13% |

VASP's potentials at the atoms were these, in eV.

```
       1 -30.2499       2 -30.3171       3 -30.2049       4 -30.1748       5 -30.3839
       6 -30.5971       7 -82.7813       8 -82.6473       9 -82.7827      10 -82.5837
      11 -82.7775      12 -82.5897      13 -68.2850      14 -69.0465      15 -68.9372
      16 -68.6144      17 -69.3236      18 -69.3191      19 -68.3039      20 -69.0734
      21 -69.2169      22 -68.8190      23 -68.7147      24 -69.0562      25 -68.8546
      26 -68.6903      27 -68.3868      28 -69.0124      29 -69.3176      30 -69.0643
      31 -68.1459      32 -68.9365      33 -68.8785      34 -68.5491      35 -69.2181
      36 -68.8640      37 -68.2609      38 -68.7906      39 -68.6220      40 -68.4162
      41 -68.5557      42 -69.0032      43 -69.0366      44 -68.5810      45 -68.4315
      46 -68.9432      47 -69.2838      48 -68.9789      49 -68.3305      50 -69.1568
      51 -68.9931      52 -68.7504      53 -69.2425      54 -68.9851      55 -68.9982
      56 -69.3389      57 -68.5543      58 -68.1961      59 -68.7230      60 -69.0817
      61 -68.8277      62 -68.9685      63 -68.2711      64 -68.9019      65 -69.3172
      66 -69.1248      67 -41.5957      68 -41.4825      69 -41.3475      70 -41.3208
      71 -41.3625      72 -41.6070      73-102.3217      74-102.2566      75-102.1470
      76-102.2108      77-102.0067      78-102.4676      79-102.5242
```

The point-charge model gives +0.878 eV for the images. Beyond 5.13 Å the 56 far atoms' potentials differ from the model's by −0.071 V, with a scatter of 0.102 V. So E_corr = 0.878 − (+2)(−0.071) = +1.021 eV.

E_defect − E_perfect = −1477.2115 − (−1417.5977) = −59.614 eV.

With the second sampling of k the same atoms gave this.

```
   1 F= -.14772016E+04 E0= -.14772016E+04  d E =-.592788E-27
```

There the difference is −1477.2016 − (−1417.5708) = −59.631 eV. The error bar is √(0.017² + 0.205² + 0.001²), which is rounded to 0.21 eV.

Against the pure elements, with E_F = 0, E_f = −59.614 + (1.021) − (−55.900) + (+2)(−0.732) = −4.16 ± 0.21 eV. It becomes −4.16 − (−3.17) = −0.99 eV when Br-rich and −4.16 − (0.02) = −4.17 eV when Br-poor.

##### Charge +2, another start

VASP printed this energy after each step of the relaxation, in eV, and then these last iterations.

```
   1 F= -.14767617E+04 E0= -.14767617E+04  d E =-.127228E-24
   1 F= -.14769037E+04 E0= -.14769037E+04  d E =-.147690E+04
   2 F= -.14769912E+04 E0= -.14769912E+04  d E =-.147699E+04
   3 F= -.14770124E+04 E0= -.14770124E+04  d E =-.147701E+04
   4 F= -.14770238E+04 E0= -.14770238E+04  d E =-.147702E+04
   5 F= -.14770304E+04 E0= -.14770304E+04  d E =-.147703E+04
   6 F= -.14770346E+04 E0= -.14770346E+04  d E =-.147703E+04
   1 F= -.14770362E+04 E0= -.14770362E+04  d E =-.268473E-15
   1 F= -.14770299E+04 E0= -.14770299E+04  d E =-.326427E-15
   1 F= -.14770388E+04 E0= -.14770388E+04  d E =-.318282E-14
   1 F= -.14770243E+04 E0= -.14770243E+04  d E =-.812907E-26
   1 F= -.14770372E+04 E0= -.14770372E+04  d E =-.111066E-16
   1 F= -.14770336E+04 E0= -.14770336E+04  d E =-.199600E-17

       N       E                     dE             d eps       ncg     rms          rms(c)
...
DAV:  10    -0.147704405427E+04    0.52511E-03   -0.11210E-02   856   0.216E-01    0.859E-01
DAV:  11    -0.147704192059E+04    0.21337E-02   -0.36992E-04   352   0.124E-01    0.806E-01
DAV:  12    -0.147703107754E+04    0.10843E-01   -0.35116E-02  1048   0.487E-01    0.755E-01
DAV:  13    -0.147703346384E+04   -0.23863E-02   -0.23179E-02   952   0.326E-01    0.530E-01
DAV:  14    -0.147703367826E+04   -0.21442E-03   -0.35180E-04   368   0.106E-01    0.514E-01
DAV:  15    -0.147703359921E+04    0.79057E-04   -0.16283E-04   336   0.990E-02
   1 F= -.14770336E+04 E0= -.14770336E+04  d E =-.199600E-17

  free  energy   TOTEN  =     -1477.03359921 eV
  energy  without entropy=    -1477.03359921  energy(sigma->0) =    -1477.03359921
```

At this charge every ion could keep its nominal one. It started from PET-MAD's structure, slightly shaken. In 13 steps F fell by 0.27 eV, E0 ended at −1477.0336 eV, and the largest force ended at 0.062 eV/Å. Its electrons are even in number, and this run had no unpaired spins. The relaxation and the second sampling of k took 65 min of wall time on 16 CPU cores.

Its atoms are Li 1 to 6, Al 7 to 12, Br 13 to 66, Er 67 to 72 and Pb 73 to 79. These are the relaxed atoms nearest to the defect, and any others that moved far.

| Atom | From the defect (Å) | Offset x, y, z (Å) | Moved (Å) |
|---|---|---|---|
| Pb79 (the defect's) | 0.00 | 0.00 0.00 0.00 |  |
| Br22 | 2.87 | 1.16 −0.40 −2.60 | 0.28 |
| Br55 | 2.91 | −2.62 −1.06 −0.72 | 0.33 |
| Br18 | 2.97 | 1.27 −2.38 1.24 | 0.28 |
| Br56 | 3.02 | −1.10 2.79 −0.41 | 0.28 |
| Br21 | 3.12 | 2.24 1.73 1.30 | 0.29 |
| Br62 | 3.21 | −0.99 0.74 2.96 | 0.28 |
| Er72 | 3.96 | −0.02 3.25 2.27 | 0.49 |
| Li6 | 4.24 | 0.05 −3.58 −2.27 | 1.40 |
| Br53 | 4.55 | −2.37 1.04 −3.74 | 0.09 |
| Br23 | 4.67 | −2.27 −3.13 2.63 | 0.21 |
| Br27 | 4.78 | 2.27 3.61 −2.17 | 0.12 |
| Br19 | 4.80 | 4.61 −1.25 −0.53 | 0.08 |
| Br28 | 4.94 | 2.39 −0.60 4.29 | 0.10 |
| Li5 | 5.13 | −3.70 −1.65 −3.16 | 0.37 |

VASP's levels round the last filled one were these, in eV.

```
 k-point     1 :       0.2300    0.2700   -0.2920
  band No.  band energies     occupation
    271      -0.3581      2.00000
    272      -0.3432      2.00000
    273      -0.3206      2.00000
    274      -0.2090      2.00000
    275      -0.1762      2.00000
    276      -0.1538      2.00000
    277       3.5877      0.00000
    278       3.7987      0.00000
    279       3.9338      0.00000
    280       4.0075      0.00000
    281       4.1973      0.00000
    282       4.2251      0.00000
```

The mean potential at the atoms differs from the perfect cell's so that −0.152 eV is added to each, and the perfect cell's highest filled level, −0.318 eV, is taken away. The shares are from VASP's projections on the atoms.

| Band | Level (eV) | Filling | Atoms spanned | Largest shares |
|---|---|---|---|---|
| 276 | 0.01 | 1.00 | 15.5 | Br31 14%, Br13 11%, Br40 10% |
| 277 | 3.75 | 0.00 | 6.9 | Pb79 26%, Pb78 21%, Pb73 15% |
| 278 | 3.96 | 0.00 | 7.2 | Pb79 30%, Er67 17%, Er72 10% |

VASP's potentials at the atoms were these, in eV.

```
       1 -30.1984       2 -30.1737       3 -30.1262       4 -30.1524       5 -30.3927
       6 -30.4778       7 -82.7198       8 -82.6811       9 -82.6639      10 -82.5462
      11 -82.7759      12 -82.6000      13 -68.1918      14 -68.9555      15 -68.9528
      16 -68.6098      17 -69.2136      18 -69.3547      19 -68.2807      20 -69.1910
      21 -69.2723      22 -68.9210      23 -68.7327      24 -69.0453      25 -68.9114
      26 -68.6762      27 -68.4259      28 -68.9988      29 -69.2803      30 -68.9448
      31 -68.1171      32 -68.9529      33 -68.8680      34 -68.5462      35 -69.1821
      36 -68.8694      37 -68.2540      38 -68.8150      39 -68.6099      40 -68.1729
      41 -68.5612      42 -68.9667      43 -68.8418      44 -68.5691      45 -68.5171
      46 -68.9296      47 -69.1821      48 -68.9675      49 -68.4434      50 -69.2006
      51 -68.9884      52 -68.7730      53 -69.2651      54 -69.0454      55 -69.0998
      56 -69.4188      57 -68.5666      58 -68.2106      59 -68.7692      60 -69.0996
      61 -68.8258      62 -69.0191      63 -68.2223      64 -68.8972      65 -69.3036
      66 -69.2145      67 -41.6608      68 -41.5181      69 -41.3686      70 -41.3331
      71 -41.3330      72 -41.6600      73-102.3993      74-102.2681      75-101.9849
      76-102.1983      77-101.9799      78-102.5036      79-102.5808
```

The point-charge model gives +0.878 eV for the images. Beyond 5.13 Å the 61 far atoms' potentials differ from the model's by −0.095 V, with a scatter of 0.091 V. So E_corr = 0.878 − (+2)(−0.095) = +1.068 eV.

E_defect − E_perfect = −1477.0336 − (−1417.5977) = −59.436 eV.

With the second sampling of k the same atoms gave this.

```
   1 F= -.14770320E+04 E0= -.14770320E+04  d E =-.404065E-23
```

There the difference is −1477.0320 − (−1417.5708) = −59.461 eV. The error bar is √(0.025² + 0.182² + 0.008²), which is rounded to 0.19 eV.

Against the pure elements, with E_F = 0, E_f = −59.436 + (1.068) − (−55.900) + (+2)(−0.732) = −3.93 ± 0.19 eV. It becomes −3.93 − (−3.17) = −0.76 eV when Br-rich and −3.93 − (0.02) = −3.95 eV when Br-poor. The first start shown for this charge has a formation energy lower by 0.225 eV, and that one counts.

##### Charge +1

VASP printed this energy after each step of the relaxation, in eV, and then these last iterations.

```
   1 F= -.14732151E+04 E0= -.14732151E+04  d E =-.219024E-30  mag=     1.0000
   1 F= -.14736020E+04 E0= -.14736020E+04  d E =-.147360E+04  mag=     1.0000
   2 F= -.14737542E+04 E0= -.14737542E+04  d E =-.147375E+04  mag=     1.0000
   3 F= -.14738181E+04 E0= -.14738181E+04  d E =-.147382E+04  mag=     1.0000
   4 F= -.14738424E+04 E0= -.14738424E+04  d E =-.147384E+04  mag=     1.0000
   5 F= -.14738612E+04 E0= -.14738612E+04  d E =-.147386E+04  mag=     1.0000
   6 F= -.14738845E+04 E0= -.14738845E+04  d E =-.147388E+04  mag=     1.0000
   7 F= -.14738976E+04 E0= -.14738976E+04  d E =-.147390E+04  mag=     1.0000
   8 F= -.14739112E+04 E0= -.14739112E+04  d E =-.147391E+04  mag=     1.0000
   9 F= -.14739190E+04 E0= -.14739190E+04  d E =-.147392E+04  mag=     1.0000
  10 F= -.14739248E+04 E0= -.14739248E+04  d E =-.147392E+04  mag=     1.0000
  11 F= -.14739283E+04 E0= -.14739283E+04  d E =-.147393E+04  mag=     1.0000
  12 F= -.14739304E+04 E0= -.14739304E+04  d E =-.147393E+04  mag=     1.0000
  13 F= -.14739319E+04 E0= -.14739319E+04  d E =-.147393E+04  mag=     1.0000
  14 F= -.14739332E+04 E0= -.14739332E+04  d E =-.147393E+04  mag=     1.0000
  15 F= -.14739349E+04 E0= -.14739349E+04  d E =-.147393E+04  mag=     1.0000
  16 F= -.14739383E+04 E0= -.14739383E+04  d E =-.147394E+04  mag=     1.0000
  17 F= -.14739371E+04 E0= -.14739371E+04  d E =-.147394E+04  mag=     1.0000
  18 F= -.14739481E+04 E0= -.14739481E+04  d E =-.147395E+04  mag=     1.0000
  19 F= -.14739553E+04 E0= -.14739553E+04  d E =-.147396E+04  mag=     1.0000
  20 F= -.14739644E+04 E0= -.14739644E+04  d E =-.147396E+04  mag=     1.0000
  21 F= -.14739738E+04 E0= -.14739738E+04  d E =-.147397E+04  mag=     1.0000
  22 F= -.14739819E+04 E0= -.14739819E+04  d E =-.147398E+04  mag=     1.0000
  23 F= -.14739913E+04 E0= -.14739913E+04  d E =-.147399E+04  mag=     1.0000
  24 F= -.14739949E+04 E0= -.14739949E+04  d E =-.147399E+04  mag=     1.0000
  25 F= -.14739972E+04 E0= -.14739972E+04  d E =-.147400E+04  mag=     1.0000
   1 F= -.14739990E+04 E0= -.14739990E+04  d E =-.121617E-11  mag=     1.0000
   1 F= -.14739296E+04 E0= -.14739296E+04  d E =-.566359E-11  mag=     1.0003
   1 F= -.14740002E+04 E0= -.14740002E+04  d E =-.100211E-12  mag=     1.0000

       N       E                     dE             d eps       ncg     rms          rms(c)
...
DAV:  18    -0.147400254699E+04    0.18347E-02   -0.14419E-02  1984   0.304E-01    0.459E-01
DAV:  19    -0.147400135034E+04    0.11966E-02   -0.60783E-03  1840   0.237E-01    0.367E-01
DAV:  20    -0.147399978541E+04    0.15649E-02   -0.83736E-03  2040   0.317E-01    0.253E-01
DAV:  21    -0.147400063778E+04   -0.85238E-03   -0.90340E-03  1888   0.196E-01    0.333E-01
DAV:  22    -0.147400033110E+04    0.30668E-03   -0.15172E-04   704   0.895E-02    0.307E-01
DAV:  23    -0.147400018671E+04    0.14439E-03   -0.11696E-04   704   0.808E-02
   1 F= -.14740002E+04 E0= -.14740002E+04  d E =-.100211E-12  mag=     1.0000

  free  energy   TOTEN  =     -1474.00018671 eV
  energy  without entropy=    -1474.00018671  energy(sigma->0) =    -1474.00018671
```

It has 1 electron more than the nominal charges would give. It started from PET-MAD's structure, with the bonds round one or two ions bent to hold the extra charge, slightly shaken. In 29 steps F fell by 0.79 eV, E0 ended at −1474.0002 eV, and the largest force ended at 0.034 eV/Å. The cell's moment is 1.00 μB. The relaxation and the second sampling of k took 84 min of wall time on 16 CPU cores.

Its atoms are Li 1 to 6, Al 7 to 12, Br 13 to 66, Er 67 to 72 and Pb 73 to 79. These are the relaxed atoms nearest to the defect, and any others that moved far or hold much spin, with the moments that VASP found in their spheres.

| Atom | From the defect (Å) | Offset x, y, z (Å) | Moved (Å) | Moment (μB) |
|---|---|---|---|---|
| Pb79 (the defect's) | 0.00 | 0.00 0.00 0.00 |  | 0.30 |
| Br22 | 2.90 | 1.47 1.01 −2.28 | 0.53 | 0.00 |
| Br55 | 2.91 | −2.91 −0.08 0.00 | 0.69 | 0.01 |
| Br18 | 2.97 | 1.49 −1.48 2.10 | 0.57 | 0.01 |
| Li6 | 3.15 | 0.05 −2.71 −1.60 | 1.34 | 0.02 |
| Br56 | 3.66 | −1.12 3.48 0.03 | 0.09 | 0.01 |
| Br21 | 3.77 | 2.35 2.45 1.64 | 0.05 | 0.01 |
| Br62 | 3.88 | −0.90 1.31 3.54 | 0.03 | 0.01 |
| Br49 | 4.04 | −1.29 −1.77 −3.40 | 0.22 | 0.01 |
| Br45 | 4.12 | 2.49 −2.82 −1.67 | 0.14 | 0.01 |
| Br20 | 4.27 | −1.24 −4.09 0.10 | 0.11 | 0.01 |
| Br53 | 4.42 | −2.31 1.94 −3.23 | 0.09 | 0.00 |
| Li5 | 4.43 | −3.62 −0.63 −2.48 | 0.26 | 0.00 |
| Li1 | 4.46 | 3.73 −0.62 −2.36 | 0.15 | 0.00 |

These pairs are much closer than any of their kind in the perfect crystal: Li–Pb at 3.15 Å.

VASP's levels round the last filled one were these, in eV.

```
 spin component 1
 k-point     1 :       0.2300    0.2700   -0.2920
  band No.  band energies     occupation
    272      -0.3489      1.00000
    273      -0.2727      1.00000
    274      -0.2151      1.00000
    275      -0.1862      1.00000
    276      -0.1746      1.00000
    277       2.4681      1.00000
    278       3.9300      0.00000
    279       4.0642      0.00000
    280       4.1024      0.00000
    281       4.1854      0.00000
    282       4.2515      0.00000
    283       4.2732      0.00000
 spin component 2
 k-point     1 :       0.2300    0.2700   -0.2920
  band No.  band energies     occupation
    271      -0.3776      1.00000
    272      -0.3469      1.00000
    273      -0.2698      1.00000
    274      -0.2079      1.00000
    275      -0.1821      1.00000
    276      -0.1177      1.00000
    277       3.7795      0.00000
    278       3.9693      0.00000
    279       4.1197      0.00000
    280       4.1658      0.00000
    281       4.2148      0.00000
    282       4.2779      0.00000
```

The mean potential at the atoms differs from the perfect cell's so that −0.151 eV is added to each, and the perfect cell's highest filled level, −0.318 eV, is taken away. The shares are from VASP's projections on the atoms.

| Spin | Band | Level (eV) | Filling | Atoms spanned | Largest shares |
|---|---|---|---|---|---|
| up | 277 | 2.63 | 1.00 | 2.3 | Pb79 65%, Li6 4%, Br56 4% |
| up | 278 | 4.10 | 0.00 | 14.2 | Pb73 18%, Pb78 12%, Pb74 9% |
| down | 276 | 0.05 | 1.00 | 8.4 | Br22 21%, Br55 20%, Pb79 12% |
| down | 277 | 3.95 | 0.00 | 5.4 | Pb79 40%, Pb78 13%, Pb73 6% |

VASP's potentials at the atoms were these, in eV.

```
       1 -30.3430       2 -30.2630       3 -30.1745       4 -30.2358       5 -30.2825
       6 -30.1223       7 -82.8311       8 -82.7015       9 -82.7638      10 -82.6547
      11 -82.8178      12 -82.6523      13 -68.2687      14 -69.0845      15 -69.0590
      16 -68.7141      17 -69.3359      18 -69.2238      19 -68.3324      20 -69.1706
      21 -68.7874      22 -68.7091      23 -68.7112      24 -69.1790      25 -68.9815
      26 -68.7424      27 -68.3077      28 -69.0691      29 -69.3422      30 -69.0987
      31 -68.1730      32 -69.0267      33 -68.9857      34 -68.6344      35 -69.2233
      36 -68.8108      37 -68.2221      38 -68.8603      39 -68.6633      40 -68.2646
      41 -68.6423      42 -69.1085      43 -68.9655      44 -68.6346      45 -68.6007
      46 -69.0306      47 -69.2876      48 -69.0469      49 -68.4930      50 -69.1826
      51 -69.0130      52 -68.6563      53 -69.2924      54 -68.8572      55 -68.7312
      56 -68.9043      57 -68.5355      58 -68.2217      59 -68.5617      60 -69.1112
      61 -68.8873      62 -68.7754      63 -68.2145      64 -68.9852      65 -69.3237
      66 -69.1922      67 -41.4945      68 -41.5626      69 -41.4259      70 -41.3258
      71 -41.2533      72 -41.4487      73-102.3686      74-102.3519      75-102.0782
      76-102.2928      77-102.0238      78-102.3496      79-101.3408
```

The point-charge model gives +0.220 eV for the images. Beyond 5.13 Å the 58 far atoms' potentials differ from the model's by −0.131 V, with a scatter of 0.051 V. So E_corr = 0.220 − (+1)(−0.131) = +0.351 eV.

E_defect − E_perfect = −1474.0002 − (−1417.5977) = −56.402 eV.

With the second sampling of k the same atoms gave this.

```
   1 F= -.14739820E+04 E0= -.14739820E+04  d E =-.196489E-28  mag=     1.0001
```

There the difference is −1473.9820 − (−1417.5708) = −56.411 eV. The error bar is √(0.009² + 0.051² + 0.001²), which is rounded to 0.05 eV.

Against the pure elements, with E_F = 0, E_f = −56.402 + (0.351) − (−55.900) + (+1)(−0.732) = −0.88 ± 0.05 eV. It becomes −0.88 − (−3.17) = 2.29 eV when Br-rich and −0.88 − (0.02) = −0.90 eV when Br-poor.

##### Charge +1, another start, from the atoms of charge 0

VASP printed this energy after each step of the relaxation, in eV, and then these last iterations.

```
   1 F= -.14734521E+04 E0= -.14734521E+04  d E =-.326075E-24  mag=     1.0000
   1 F= -.14738003E+04 E0= -.14738003E+04  d E =-.147380E+04  mag=     1.0000
   2 F= -.14738706E+04 E0= -.14738706E+04  d E =-.147387E+04  mag=     1.0000
   3 F= -.14738926E+04 E0= -.14738926E+04  d E =-.147389E+04  mag=     1.0000
   4 F= -.14739061E+04 E0= -.14739061E+04  d E =-.147391E+04  mag=     1.0000
   5 F= -.14739132E+04 E0= -.14739132E+04  d E =-.147391E+04  mag=     1.0000
   6 F= -.14739188E+04 E0= -.14739188E+04  d E =-.147392E+04  mag=     1.0000
   7 F= -.14739234E+04 E0= -.14739234E+04  d E =-.147392E+04  mag=     1.0000
   8 F= -.14739262E+04 E0= -.14739262E+04  d E =-.147393E+04  mag=     1.0000
   9 F= -.14739280E+04 E0= -.14739280E+04  d E =-.147393E+04  mag=     1.0000
  10 F= -.14739291E+04 E0= -.14739291E+04  d E =-.147393E+04  mag=     1.0000
   1 F= -.14739291E+04 E0= -.14739291E+04  d E =-.241663E-12  mag=     1.0000

       N       E                     dE             d eps       ncg     rms          rms(c)
...
DAV:   6    -0.147393355686E+04    0.28107E-02   -0.10488E-02  2010   0.346E-01    0.265E-01
DAV:   7    -0.147393063650E+04    0.29204E-02   -0.96405E-03  2070   0.287E-01    0.142E-01
DAV:   8    -0.147392967034E+04    0.96615E-03   -0.41969E-03  1845   0.194E-01    0.171E-01
DAV:   9    -0.147392960959E+04    0.60757E-04   -0.46175E-03  1740   0.139E-01    0.118E-01
DAV:  10    -0.147392927238E+04    0.33720E-03   -0.39352E-04   930   0.105E-01    0.706E-02
DAV:  11    -0.147392914815E+04    0.12423E-03   -0.57578E-04  1020   0.990E-02
   1 F= -.14739291E+04 E0= -.14739291E+04  d E =-.241663E-12  mag=     1.0000

  free  energy   TOTEN  =     -1473.92914815 eV
  energy  without entropy=    -1473.92914815  energy(sigma->0) =    -1473.92914815
```

It has 1 electron more than the nominal charges would give. It started from an earlier relaxed structure of charge 0, whose atoms had ended in other places. In 12 steps F fell by 0.48 eV, E0 ended at −1473.9291 eV, and the largest force ended at 0.039 eV/Å. The cell's moment is 1.00 μB. The relaxation and the second sampling of k took 12 min of wall time on 60 CPU cores.

Its atoms are Li 1 to 6, Al 7 to 12, Br 13 to 66, Er 67 to 72 and Pb 73 to 79. These are the relaxed atoms nearest to the defect, and any others that moved far or hold much spin, with the moments that VASP found in their spheres.

| Atom | From the defect (Å) | Offset x, y, z (Å) | Moved (Å) | Moment (μB) |
|---|---|---|---|---|
| Pb79 (the defect's) | 0.00 | 0.00 0.00 0.00 |  | 0.24 |
| Br55 | 2.92 | −2.81 −0.62 −0.52 | 0.67 | 0.02 |
| Br18 | 3.00 | 1.59 −2.00 1.56 | 0.53 | 0.02 |
| Br22 | 3.00 | 1.45 0.25 −2.62 | 0.27 | 0.03 |
| Li6 | 3.16 | 0.30 −2.47 −1.95 | 0.61 | 0.02 |
| Br56 | 3.28 | −1.05 3.05 −0.63 | 0.28 | 0.03 |
| Br62 | 3.39 | −0.90 0.71 3.19 | 0.17 | 0.02 |
| Br21 | 3.39 | 2.60 1.85 1.15 | 0.18 | 0.02 |
| Er72 | 3.59 | 0.13 2.98 1.99 | 0.20 | 0.09 |
| Br23 | 4.46 | −2.13 −2.86 2.68 | 0.15 | 0.00 |
| Br20 | 4.48 | −1.00 −4.34 −0.49 | 0.26 | 0.00 |
| Br53 | 4.58 | −2.24 1.42 −3.73 | 0.11 | 0.00 |
| Br49 | 4.70 | −1.22 −2.36 −3.87 | 0.18 | 0.00 |
| Er67 | 4.71 | −3.46 −3.18 0.24 | 0.07 | 0.01 |

These pairs are much closer than any of their kind in the perfect crystal: Li–Pb at 3.16 Å.

VASP's levels round the last filled one were these, in eV.

```
 spin component 1
 k-point     1 :       0.2300    0.2700   -0.2920
  band No.  band energies     occupation
    272      -0.3462      1.00000
    273      -0.3094      1.00000
    274      -0.2466      1.00000
    275      -0.1942      1.00000
    276      -0.1788      1.00000
    277       2.3650      1.00000
    278       3.7844      0.00000
    279       3.9856      0.00000
    280       4.0505      0.00000
    281       4.1867      0.00000
    282       4.2275      0.00000
    283       4.2731      0.00000
 spin component 2
 k-point     1 :       0.2300    0.2700   -0.2920
  band No.  band energies     occupation
    271      -0.3750      1.00000
    272      -0.3421      1.00000
    273      -0.2812      1.00000
    274      -0.2431      1.00000
    275      -0.1925      1.00000
    276      -0.1769      1.00000
    277       3.4710      0.00000
    278       3.8739      0.00000
    279       4.0218      0.00000
    280       4.1206      0.00000
    281       4.2226      0.00000
    282       4.2380      0.00000
```

The mean potential at the atoms differs from the perfect cell's so that −0.153 eV is added to each, and the perfect cell's highest filled level, −0.318 eV, is taken away. The shares are from VASP's projections on the atoms.

| Spin | Band | Level (eV) | Filling | Atoms spanned | Largest shares |
|---|---|---|---|---|---|
| up | 277 | 2.53 | 1.00 | 4.5 | Pb79 43%, Er72 15%, Br22 6% |
| up | 278 | 3.95 | 0.00 | 8 | Pb79 27%, Pb73 15%, Pb78 14% |
| down | 276 | −0.01 | 1.00 | 14.3 | Br31 14%, Br40 12%, Br58 11% |
| down | 277 | 3.64 | 0.00 | 5.1 | Pb79 36%, Er72 23%, Pb78 7% |

VASP's potentials at the atoms were these, in eV.

```
       1 -30.2916       2 -30.1897       3 -30.1481       4 -30.2279       5 -30.3382
       6 -30.2825       7 -82.8093       8 -82.7075       9 -82.7435      10 -82.6476
      11 -82.8302      12 -82.6460      13 -68.2369      14 -69.0276      15 -69.0278
      16 -68.6954      17 -69.2641      18 -69.2651      19 -68.3280      20 -69.0886
      21 -68.9755      22 -68.7568      23 -68.7226      24 -69.1431      25 -68.9656
      26 -68.7391      27 -68.3469      28 -69.0434      29 -69.3265      30 -69.0527
      31 -68.1818      32 -68.9974      33 -68.9611      34 -68.6151      35 -69.2259
      36 -68.8456      37 -68.2413      38 -68.8773      39 -68.6468      40 -68.2201
      41 -68.6289      42 -69.0691      43 -68.9028      44 -68.6265      45 -68.5367
      46 -69.0064      47 -69.2496      48 -69.0148      49 -68.4608      50 -69.1781
      51 -68.9655      52 -68.5758      53 -69.2981      54 -68.8339      55 -68.8598
      56 -69.0988      57 -68.5655      58 -68.2587      59 -68.5584      60 -69.0993
      61 -68.8830      62 -68.8757      63 -68.2254      64 -68.9777      65 -69.3356
      66 -69.2158      67 -41.5014      68 -41.5494      69 -41.4112      70 -41.3268
      71 -41.2577      72 -41.4680      73-102.3720      74-102.3592      75-102.0416
      76-102.2720      77-102.0249      78-102.3282      79-101.7532
```

The point-charge model gives +0.220 eV for the images. Beyond 5.13 Å the 57 far atoms' potentials differ from the model's by −0.147 V, with a scatter of 0.058 V. So E_corr = 0.220 − (+1)(−0.147) = +0.366 eV.

E_defect − E_perfect = −1473.9291 − (−1417.5977) = −56.331 eV.

With the second sampling of k the same atoms gave this.

```
   1 F= -.14739040E+04 E0= -.14739040E+04  d E =-.186895E-23  mag=     1.0000
```

There the difference is −1473.9040 − (−1417.5708) = −56.333 eV. The error bar is √(0.002² + 0.058² + 0.002²), which is rounded to 0.06 eV.

Against the pure elements, with E_F = 0, E_f = −56.331 + (0.366) − (−55.900) + (+1)(−0.732) = −0.80 ± 0.06 eV. It becomes −0.80 − (−3.17) = 2.37 eV when Br-rich and −0.80 − (0.02) = −0.81 eV when Br-poor. The first start shown for this charge has a formation energy lower by 0.087 eV, and that one counts.

Another start, from the atoms of charge +2, ended at nearly the same energy, in 32 min of wall time on 60 CPU cores.

```
1 F= -.14739252E+04 E0= -.14739252E+04  d E =-.128071E-38  mag=     1.0000
```

##### Charge 0, from the atoms of charge +1

VASP printed this energy after each step of the relaxation, in eV, and then these last iterations.

```
   1 F= -.14701520E+04 E0= -.14701520E+04  d E =-.107487E-08
   1 F= -.14703447E+04 E0= -.14703447E+04  d E =-.147034E+04
   2 F= -.14704785E+04 E0= -.14704785E+04  d E =-.147048E+04
   3 F= -.14705700E+04 E0= -.14705700E+04  d E =-.147057E+04
   4 F= -.14706339E+04 E0= -.14706339E+04  d E =-.147063E+04
   5 F= -.14707021E+04 E0= -.14707021E+04  d E =-.147070E+04
   6 F= -.14707358E+04 E0= -.14707358E+04  d E =-.147074E+04
   7 F= -.14707625E+04 E0= -.14707625E+04  d E =-.147076E+04
   8 F= -.14707753E+04 E0= -.14707753E+04  d E =-.147078E+04
   9 F= -.14707882E+04 E0= -.14707882E+04  d E =-.147079E+04
  10 F= -.14708014E+04 E0= -.14708014E+04  d E =-.147080E+04
  11 F= -.14708092E+04 E0= -.14708092E+04  d E =-.147081E+04
  12 F= -.14708176E+04 E0= -.14708176E+04  d E =-.147082E+04
  13 F= -.14708212E+04 E0= -.14708212E+04  d E =-.147082E+04
  14 F= -.14708242E+04 E0= -.14708242E+04  d E =-.147082E+04
  15 F= -.14708267E+04 E0= -.14708267E+04  d E =-.147083E+04
  16 F= -.14708278E+04 E0= -.14708278E+04  d E =-.147083E+04
  17 F= -.14708291E+04 E0= -.14708291E+04  d E =-.147083E+04
   1 F= -.14708283E+04 E0= -.14708283E+04  d E =-.393219E-17
   1 F= -.14706884E+04 E0= -.14706884E+04  d E =-.111598E-21
   1 F= -.14708272E+04 E0= -.14708272E+04  d E =-.414738E-15

       N       E                     dE             d eps       ncg     rms          rms(c)
...
DAV:  11    -0.147083039800E+04    0.80733E-02   -0.75006E-03   848   0.264E-01    0.834E-01
DAV:  12    -0.147082572050E+04    0.46775E-02   -0.39176E-02  1072   0.450E-01    0.368E-01
DAV:  13    -0.147082726558E+04   -0.15451E-02   -0.15791E-02   904   0.286E-01    0.261E-01
DAV:  14    -0.147082710616E+04    0.15942E-03   -0.35795E-04   352   0.121E-01    0.214E-01
DAV:  15    -0.147082729751E+04   -0.19135E-03   -0.51582E-03   888   0.159E-01    0.137E-01
DAV:  16    -0.147082718600E+04    0.11151E-03   -0.10092E-03   584   0.118E-01
   1 F= -.14708272E+04 E0= -.14708272E+04  d E =-.414738E-15

  free  energy   TOTEN  =     -1470.82718600 eV
  energy  without entropy=    -1470.82718600  energy(sigma->0) =    -1470.82718600
```

It has 2 electrons more than the nominal charges would give. It started from an earlier relaxed structure of charge +1, whose atoms had ended in other places. In 21 steps F fell by 0.68 eV, E0 ended at −1470.8272 eV, and the largest force ended at 0.052 eV/Å. Its electrons are even in number, and this run had no unpaired spins. The relaxation and the second sampling of k took 40 min of wall time on 16 CPU cores.

Its atoms are Li 1 to 6, Al 7 to 12, Br 13 to 66, Er 67 to 72 and Pb 73 to 79. These are the relaxed atoms nearest to the defect, and any others that moved far.

| Atom | From the defect (Å) | Offset x, y, z (Å) | Moved (Å) |
|---|---|---|---|
| Pb79 (the defect's) | 0.00 | 0.00 0.00 0.00 |  |
| Li6 | 2.85 | 0.11 −2.35 −1.61 | 0.50 |
| Br55 | 2.96 | −2.92 −0.44 −0.22 | 0.74 |
| Br18 | 3.01 | 1.52 −1.84 1.84 | 0.64 |
| Br22 | 3.07 | 1.52 0.74 −2.56 | 0.59 |
| Er72 | 3.33 | 0.05 2.74 1.89 | 0.64 |
| Br56 | 3.46 | −1.18 3.19 −0.62 | 0.40 |
| Br21 | 3.53 | 2.67 1.94 1.25 | 0.31 |
| Br62 | 3.61 | −0.98 0.69 3.41 | 0.33 |
| Br49 | 4.39 | −1.23 −2.09 −3.66 | 0.27 |
| Br20 | 4.41 | −1.09 −4.26 −0.30 | 0.18 |
| Br45 | 4.46 | 2.44 −3.16 −1.99 | 0.14 |
| Li5 | 4.56 | −3.54 −0.95 −2.72 | 0.18 |
| Br23 | 4.57 | −2.22 −2.76 2.88 | 0.08 |
| Br59 | 5.59 | −2.11 4.35 2.81 | 0.30 |
| Br54 | 5.65 | 1.13 5.39 1.28 | 0.33 |
| Br52 | 5.78 | 1.18 3.54 4.42 | 0.38 |

These pairs are much closer than any of their kind in the perfect crystal: Li–Pb at 2.85 Å and Er–Pb at 3.33 Å.

VASP's levels round the last filled one were these, in eV.

```
 k-point     1 :       0.2300    0.2700   -0.2920
  band No.  band energies     occupation
    272      -0.2869      2.00000
    273      -0.2711      2.00000
    274      -0.2200      2.00000
    275      -0.1892      2.00000
    276      -0.1274      2.00000
    277       2.8949      2.00000
    278       3.9223      0.00000
    279       4.0834      0.00000
    280       4.1441      0.00000
    281       4.1949      0.00000
    282       4.2380      0.00000
    283       4.2902      0.00000
```

The mean potential at the atoms differs from the perfect cell's so that −0.160 eV is added to each, and the perfect cell's highest filled level, −0.318 eV, is taken away. The shares are from VASP's projections on the atoms.

| Band | Level (eV) | Filling | Atoms spanned | Largest shares |
|---|---|---|---|---|
| 277 | 3.05 | 1.00 | 3.8 | Pb79 43%, Er72 26%, Li6 5% |
| 278 | 4.08 | 0.00 | 15.8 | Pb74 14%, Pb73 12%, Pb76 9% |

E_defect − E_perfect = −1470.8272 − (−1417.5977) = −53.229 eV.

With the second sampling of k the same atoms gave this.

```
   1 F= -.14707950E+04 E0= -.14707950E+04  d E =-.537665E-18
```

There the difference is −1470.7950 − (−1417.5708) = −53.224 eV. The error bar is √(0.005² + 0.003²), which is rounded to 0.01 eV.

Against the pure elements, with E_F = 0, E_f = −53.229 − (−55.900) = 2.67 ± 0.01 eV. It becomes 2.67 − (−3.17) = 5.84 eV when Br-rich and 2.67 − (0.02) = 2.66 eV when Br-poor.

##### Charge 0, another start

VASP printed this energy after each step of the relaxation, in eV, and then these last iterations.

```
   1 F= -.14691603E+04 E0= -.14691582E+04  d E =-.413175E-02
   1 F= -.14696841E+04 E0= -.14696841E+04  d E =-.146968E+04
   2 F= -.14700555E+04 E0= -.14700555E+04  d E =-.147006E+04
   3 F= -.14701700E+04 E0= -.14701700E+04  d E =-.147017E+04
   4 F= -.14702965E+04 E0= -.14702965E+04  d E =-.147030E+04
   5 F= -.14704147E+04 E0= -.14704147E+04  d E =-.147041E+04
   6 F= -.14704898E+04 E0= -.14704898E+04  d E =-.147049E+04
   7 F= -.14705525E+04 E0= -.14705525E+04  d E =-.147055E+04
   8 F= -.14705985E+04 E0= -.14705985E+04  d E =-.147060E+04
   9 F= -.14706460E+04 E0= -.14706460E+04  d E =-.147065E+04
  10 F= -.14706951E+04 E0= -.14706951E+04  d E =-.147070E+04
  11 F= -.14707318E+04 E0= -.14707318E+04  d E =-.147073E+04
  12 F= -.14707678E+04 E0= -.14707678E+04  d E =-.147077E+04
  13 F= -.14707827E+04 E0= -.14707827E+04  d E =-.147078E+04
  14 F= -.14707856E+04 E0= -.14707856E+04  d E =-.147079E+04
  15 F= -.14707898E+04 E0= -.14707898E+04  d E =-.147079E+04
  16 F= -.14707921E+04 E0= -.14707921E+04  d E =-.147079E+04
   1 F= -.14707934E+04 E0= -.14707934E+04  d E =-.319735E-13
   1 F= -.14705933E+04 E0= -.14705933E+04  d E =-.540439E-20
   1 F= -.14707942E+04 E0= -.14707942E+04  d E =-.310102E-13
   1 F= -.14706860E+04 E0= -.14706860E+04  d E =-.516962E-19
   1 F= -.14707927E+04 E0= -.14707927E+04  d E =-.658465E-14

       N       E                     dE             d eps       ncg     rms          rms(c)
...
DAV:   9    -0.147080213843E+04    0.17010E-01   -0.55312E-02  1024   0.783E-01    0.108E+00
DAV:  10    -0.147079963524E+04    0.25032E-02   -0.16814E-02   952   0.273E-01    0.896E-01
DAV:  11    -0.147079513476E+04    0.45005E-02   -0.47838E-03   848   0.223E-01    0.648E-01
DAV:  12    -0.147079200356E+04    0.31312E-02   -0.18796E-02  1024   0.322E-01    0.335E-01
DAV:  13    -0.147079279272E+04   -0.78917E-03   -0.99870E-03   944   0.224E-01    0.182E-01
DAV:  14    -0.147079266701E+04    0.12571E-03   -0.14394E-03   688   0.112E-01
   1 F= -.14707927E+04 E0= -.14707927E+04  d E =-.658465E-14

  free  energy   TOTEN  =     -1470.79266701 eV
  energy  without entropy=    -1470.79266701  energy(sigma->0) =    -1470.79266701
```

It has 2 electrons more than the nominal charges would give. It started from PET-MAD's structure, slightly shaken. In 22 steps F fell by 1.63 eV, E0 ended at −1470.7927 eV, and the largest force ended at 0.064 eV/Å. Its electrons are even in number, and this run had no unpaired spins. The relaxation and the second sampling of k took 43 min of wall time on 16 CPU cores.

Its atoms are Li 1 to 6, Al 7 to 12, Br 13 to 66, Er 67 to 72 and Pb 73 to 79. These are the relaxed atoms nearest to the defect, and any others that moved far.

| Atom | From the defect (Å) | Offset x, y, z (Å) | Moved (Å) |
|---|---|---|---|
| Pb79 (the defect's) | 0.00 | 0.00 0.00 0.00 |  |
| Li6 | 2.84 | 0.39 −2.08 −1.89 | 0.44 |
| Br55 | 2.95 | −2.86 −0.62 −0.33 | 0.75 |
| Br18 | 3.00 | 1.53 −1.98 1.65 | 0.56 |
| Br22 | 3.24 | 1.65 0.37 −2.77 | 0.54 |
| Er72 | 3.26 | 0.08 2.66 1.87 | 0.53 |
| Br56 | 3.32 | −1.10 3.05 −0.72 | 0.37 |
| Br21 | 3.40 | 2.68 1.77 1.12 | 0.26 |
| Br62 | 3.56 | −0.94 0.59 3.38 | 0.39 |
| Br20 | 4.46 | −1.01 −4.32 −0.46 | 0.28 |
| Br53 | 4.55 | −2.23 1.42 −3.70 | 0.11 |
| Br23 | 4.57 | −2.18 −2.93 2.76 | 0.05 |
| Br49 | 4.58 | −1.15 −2.26 −3.81 | 0.25 |
| Li5 | 4.61 | −3.44 −1.15 −2.84 | 0.13 |
| Br54 | 5.52 | 1.20 5.26 1.17 | 0.31 |
| Br52 | 5.67 | 1.26 3.41 4.36 | 0.33 |

These pairs are much closer than any of their kind in the perfect crystal: Li–Pb at 2.84 Å and Er–Pb at 3.26 Å.

VASP's levels round the last filled one were these, in eV.

```
 k-point     1 :       0.2300    0.2700   -0.2920
  band No.  band energies     occupation
    272      -0.3238      2.00000
    273      -0.2944      2.00000
    274      -0.2438      2.00000
    275      -0.2201      2.00000
    276      -0.1834      2.00000
    277       2.8931      2.00000
    278       3.8920      0.00000
    279       4.0359      0.00000
    280       4.1275      0.00000
    281       4.1786      0.00000
    282       4.2309      0.00000
    283       4.2757      0.00000
```

The mean potential at the atoms differs from the perfect cell's so that −0.160 eV is added to each, and the perfect cell's highest filled level, −0.318 eV, is taken away. The shares are from VASP's projections on the atoms.

| Band | Level (eV) | Filling | Atoms spanned | Largest shares |
|---|---|---|---|---|
| 277 | 3.05 | 1.00 | 3.9 | Pb79 42%, Er72 28%, Li6 5% |
| 278 | 4.05 | 0.00 | 16.1 | Pb73 16%, Pb74 10%, Pb78 10% |

E_defect − E_perfect = −1470.7927 − (−1417.5977) = −53.195 eV.

With the second sampling of k the same atoms gave this.

```
   1 F= -.14707522E+04 E0= -.14707522E+04  d E =-.449213E-16
```

There the difference is −1470.7522 − (−1417.5708) = −53.181 eV. The error bar is √(0.014² + 0.004²), which is rounded to 0.02 eV.

Against the pure elements, with E_F = 0, E_f = −53.195 − (−55.900) = 2.71 ± 0.02 eV. It becomes 2.71 − (−3.17) = 5.87 eV when Br-rich and 2.71 − (0.02) = 2.69 eV when Br-poor. The first start shown for this charge has a formation energy lower by 0.035 eV, and that one counts.

##### Its transition levels

Its lowest states cross where E_F = (−0.88 − (−4.16))/1 = 3.27 eV, from +2 to +1 and E_F = (2.67 − (−0.88))/1 = 3.55 eV, from +1 to 0.

#### The Pb-on-Li antisite, on site Li2

##### Charge +1

VASP printed this energy after each step of the relaxation, in eV, and then these last iterations.

```
   1 F= -.14700100E+04 E0= -.14700100E+04  d E =-.325117E-36
   1 F= -.14712079E+04 E0= -.14712079E+04  d E =-.147121E+04
   2 F= -.14712750E+04 E0= -.14712750E+04  d E =-.147128E+04
   3 F= -.14712928E+04 E0= -.14712928E+04  d E =-.147129E+04
   4 F= -.14713012E+04 E0= -.14713012E+04  d E =-.147130E+04
   5 F= -.14713067E+04 E0= -.14713067E+04  d E =-.147131E+04
   6 F= -.14713097E+04 E0= -.14713097E+04  d E =-.147131E+04
   7 F= -.14713111E+04 E0= -.14713111E+04  d E =-.147131E+04
   1 F= -.14713121E+04 E0= -.14713121E+04  d E =-.118837E-15

       N       E                     dE             d eps       ncg     rms          rms(c)
...
DAV:   5    -0.147131371106E+04   -0.50361E-02   -0.72986E-02   968   0.608E-01    0.490E-01
DAV:   6    -0.147131306261E+04    0.64845E-03   -0.42942E-03   880   0.246E-01    0.285E-01
DAV:   7    -0.147131231192E+04    0.75069E-03   -0.11721E-03   600   0.127E-01    0.189E-01
DAV:   8    -0.147131239520E+04   -0.83276E-04   -0.55257E-03   808   0.159E-01    0.130E-01
DAV:   9    -0.147131218463E+04    0.21057E-03   -0.26353E-04   344   0.115E-01    0.974E-02
DAV:  10    -0.147131214329E+04    0.41347E-04   -0.17529E-04   336   0.101E-01
   1 F= -.14713121E+04 E0= -.14713121E+04  d E =-.118837E-15

  free  energy   TOTEN  =     -1471.31214329 eV
  energy  without entropy=    -1471.31214329  energy(sigma->0) =    -1471.31214329
```

At this charge every ion could keep its nominal one. It started from the perfect crystal's positions, slightly shaken. In 9 steps F fell by 1.30 eV, E0 ended at −1471.3121 eV, and the largest force ended at 0.015 eV/Å. Its electrons are even in number, and this run had no unpaired spins. The relaxation and the second sampling of k took 24 min of wall time on 16 CPU cores.

Its atoms are Li 1 to 5, Al 6 to 11, Br 12 to 65, Er 66 to 71 and Pb 72 to 78. These are the relaxed atoms nearest to the defect, and any others that moved far.

| Atom | From the defect (Å) | Offset x, y, z (Å) | Moved (Å) |
|---|---|---|---|
| Pb76 (the defect's) | 0.00 | 0.00 0.00 0.00 | 0.07 |
| Br48 | 2.89 | −1.31 −0.42 −2.54 | 0.29 |
| Br21 | 2.90 | 1.30 2.34 −1.11 | 0.30 |
| Br44 | 2.98 | 2.52 −1.44 −0.68 | 0.18 |
| Br54 | 3.01 | −2.55 1.21 1.05 | 0.29 |
| Br17 | 3.11 | 1.29 0.07 2.83 | 0.20 |
| Br19 | 3.15 | −1.26 −2.65 1.15 | 0.13 |
| Li5 | 3.97 | −3.64 0.83 −1.36 | 0.22 |
| Li1 | 4.07 | 3.76 0.81 −1.33 | 0.19 |
| Pb72 | 4.18 | −0.03 1.98 −3.69 | 0.36 |
| Er66 | 4.23 | −3.61 −1.23 1.83 | 0.14 |
| Er68 | 4.25 | 3.62 −1.22 1.86 | 0.14 |
| Er67 | 4.37 | 0.01 −2.34 3.69 | 0.10 |
| Br52 | 4.63 | −2.34 3.33 −2.19 | 0.06 |

VASP's levels round the last filled one were these, in eV.

```
 k-point     1 :       0.2300    0.2700   -0.2920
  band No.  band energies     occupation
    271      -0.4044      2.00000
    272      -0.3824      2.00000
    273      -0.3169      2.00000
    274      -0.2448      2.00000
    275      -0.2283      2.00000
    276      -0.1165      2.00000
    277       3.8997      0.00000
    278       4.0130      0.00000
    279       4.1096      0.00000
    280       4.1867      0.00000
    281       4.2300      0.00000
    282       4.2519      0.00000
```

The mean potential at the atoms differs from the perfect cell's so that −0.109 eV is added to each, and the perfect cell's highest filled level, −0.318 eV, is taken away. The shares are from VASP's projections on the atoms.

| Band | Level (eV) | Filling | Atoms spanned | Largest shares |
|---|---|---|---|---|
| 276 | 0.09 | 1.00 | 10.8 | Pb76 17%, Br21 12%, Br54 12% |
| 277 | 4.11 | 0.00 | 11.6 | Pb72 24%, Pb73 8%, Pb78 7% |

VASP's potentials at the atoms were these, in eV.

```
       1 -30.4322       2 -30.2700       3 -30.1885       4 -30.2620       5 -30.4141
       6 -82.9293       7 -82.7561       8 -82.7984       9 -82.6892      10 -82.8695
      11 -82.6875      12 -68.2991      13 -69.0699      14 -69.0630      15 -68.7466
      16 -69.3949      17 -69.2258      18 -68.3726      19 -69.2367      20 -68.7300
      21 -68.8314      22 -68.7045      23 -69.1902      24 -69.1610      25 -68.7675
      26 -68.3757      27 -69.0950      28 -69.4315      29 -69.1380      30 -68.2309
      31 -69.0453      32 -68.9890      33 -68.6432      34 -69.2782      35 -68.8265
      36 -68.2518      37 -68.8879      38 -68.6820      39 -68.2852      40 -68.6886
      41 -69.1100      42 -68.9545      43 -68.6593      44 -68.7943      45 -69.0530
      46 -69.3112      47 -69.0448      48 -68.8040      49 -69.2029      50 -69.0299
      51 -68.6806      52 -69.3666      53 -68.9211      54 -68.7718      55 -68.8501
      56 -68.5762      57 -68.3093      58 -68.5849      59 -69.1192      60 -68.9174
      61 -68.7516      62 -68.2429      63 -69.0157      64 -69.3554      65 -69.2484
      66 -41.4816      67 -41.5615      68 -41.4647      69 -41.3880      70 -41.2662
      71 -41.4196      72-102.5287      73-102.3973      74-102.1168      75-102.3115
      76-102.0967      77-102.0818      78-102.3610
```

The point-charge model gives +0.220 eV for the images. Beyond 5.13 Å the 59 far atoms' potentials differ from the model's by −0.100 V, with a scatter of 0.040 V. So E_corr = 0.220 − (+1)(−0.100) = +0.319 eV.

E_defect − E_perfect = −1471.3121 − (−1417.5977) = −53.714 eV.

With the second sampling of k the same atoms gave this.

```
   1 F= -.14712846E+04 E0= -.14712846E+04  d E =-.455554E-14
```

There the difference is −1471.2846 − (−1417.5708) = −53.714 eV. The error bar is √(0.001² + 0.040² + 0.001²), which is rounded to 0.04 eV.

Against the pure elements, with E_F = 0, E_f = −53.714 + (0.319) + (−2.320) − (−55.900) + (+1)(−0.732) = −0.55 ± 0.04 eV. It becomes −0.55 + (−3.51) − (−3.17) = −0.89 eV when Br-rich and −0.55 + (−1.92) − (0.02) = −2.48 eV when Br-poor.

##### Charge 0

VASP printed this energy after each step of the relaxation, in eV, and then these last iterations.

```
   1 F= -.14671254E+04 E0= -.14671253E+04  d E =-.277931E-05  mag=     1.0000
   1 F= -.14673782E+04 E0= -.14673782E+04  d E =-.146738E+04  mag=     1.0013
   2 F= -.14675350E+04 E0= -.14675350E+04  d E =-.146754E+04  mag=     1.0012
   3 F= -.14676554E+04 E0= -.14676554E+04  d E =-.146766E+04  mag=     1.0002
   4 F= -.14676608E+04 E0= -.14676608E+04  d E =-.146766E+04  mag=     0.9997
   5 F= -.14677638E+04 E0= -.14677638E+04  d E =-.146776E+04  mag=     0.9994
   6 F= -.14677981E+04 E0= -.14677981E+04  d E =-.146780E+04  mag=     1.0002
   7 F= -.14678256E+04 E0= -.14678256E+04  d E =-.146783E+04  mag=     1.0002
   8 F= -.14678453E+04 E0= -.14678453E+04  d E =-.146785E+04  mag=     0.9998
   9 F= -.14678549E+04 E0= -.14678549E+04  d E =-.146785E+04  mag=     1.0004
  10 F= -.14678605E+04 E0= -.14678605E+04  d E =-.146786E+04  mag=     1.0003
  11 F= -.14678635E+04 E0= -.14678635E+04  d E =-.146786E+04  mag=     0.9999
  12 F= -.14678651E+04 E0= -.14678651E+04  d E =-.146787E+04  mag=     0.9999
   1 F= -.14678666E+04 E0= -.14678666E+04  d E =-.211677E-14  mag=     1.0000
   1 F= -.14677247E+04 E0= -.14677247E+04  d E =-.852100E-25  mag=     1.0000
   1 F= -.14678671E+04 E0= -.14678671E+04  d E =-.675504E-19  mag=     1.0001

       N       E                     dE             d eps       ncg     rms          rms(c)
...
DAV:  11    -0.146786082782E+04    0.24921E-01   -0.18011E-01  2096   0.127E+00    0.552E-01
DAV:  12    -0.146787183433E+04   -0.11007E-01   -0.15026E-01  1968   0.795E-01    0.677E-01
DAV:  13    -0.146786764397E+04    0.41904E-02   -0.16002E-02  1960   0.354E-01    0.368E-01
DAV:  14    -0.146786715571E+04    0.48826E-03   -0.17102E-02  1896   0.256E-01    0.200E-01
DAV:  15    -0.146786714369E+04    0.12022E-04   -0.29838E-03  1640   0.174E-01    0.128E-01
DAV:  16    -0.146786705236E+04    0.91323E-04   -0.31328E-04   744   0.836E-02
   1 F= -.14678671E+04 E0= -.14678671E+04  d E =-.675504E-19  mag=     1.0001

  free  energy   TOTEN  =     -1467.86705236 eV
  energy  without entropy=    -1467.86705236  energy(sigma->0) =    -1467.86705236
```

It has 1 electron more than the nominal charges would give. It started from PET-MAD's structure, with the bonds round one or two ions bent to hold the extra charge, slightly shaken. In 16 steps F fell by 0.74 eV, E0 ended at −1467.8671 eV, and the largest force ended at 0.038 eV/Å. The cell's moment is 1.00 μB. The relaxation and the second sampling of k took 55 min of wall time on 16 CPU cores.

Its atoms are Li 1 to 5, Al 6 to 11, Br 12 to 65, Er 66 to 71 and Pb 72 to 78. These are the relaxed atoms nearest to the defect, and any others that moved far or hold much spin, with the moments that VASP found in their spheres.

| Atom | From the defect (Å) | Offset x, y, z (Å) | Moved (Å) | Moment (μB) |
|---|---|---|---|---|
| Pb76 (the defect's) | 0.00 | 0.00 0.00 0.00 | 0.13 | 0.00 |
| Br21 | 2.79 | 1.31 2.22 −1.06 | 0.27 | 0.02 |
| Br48 | 2.88 | −1.39 −0.60 −2.45 | 0.25 | 0.00 |
| Br44 | 2.99 | 2.48 −1.55 −0.63 | 0.17 | 0.00 |
| Br54 | 3.04 | −2.58 1.13 1.15 | 0.31 | 0.00 |
| Br17 | 3.15 | 1.25 −0.01 2.89 | 0.22 | 0.00 |
| Br19 | 3.27 | −1.30 −2.74 1.21 | 0.16 | 0.00 |
| Li1 | 3.95 | 3.64 0.75 −1.34 | 0.13 | 0.00 |
| Li5 | 3.97 | −3.65 0.85 −1.29 | 0.24 | 0.00 |
| Pb72 | 4.23 | −0.38 1.72 −3.85 | 0.61 | 0.24 |
| Er68 | 4.24 | 3.57 −1.29 1.90 | 0.11 | 0.00 |
| Er66 | 4.29 | −3.64 −1.31 1.85 | 0.14 | 0.00 |
| Er67 | 4.44 | −0.04 −2.42 3.73 | 0.11 | 0.00 |
| Br52 | 4.49 | −2.40 3.27 −1.92 | 0.19 | 0.06 |
| Al10 | 6.00 | −3.24 2.95 −4.11 | 0.37 | 0.04 |
| Br65 | 7.42 | −2.13 3.74 −6.04 | 0.31 | 0.06 |

These pairs are much closer than any of their kind in the perfect crystal: Pb–Al at 3.12 Å.

VASP's levels round the last filled one were these, in eV.

```
 spin component 1
 k-point     1 :       0.2300    0.2700   -0.2920
  band No.  band energies     occupation
    272      -0.3496      1.00000
    273      -0.2930      1.00000
    274      -0.2188      1.00000
    275      -0.1506      1.00000
    276       0.0192      1.00000
    277       2.5936      1.00000
    278       3.8890      0.00000
    279       4.0879      0.00000
    280       4.1265      0.00000
    281       4.2011      0.00000
    282       4.2045      0.00000
    283       4.2391      0.00000
 spin component 2
 k-point     1 :       0.2300    0.2700   -0.2920
  band No.  band energies     occupation
    271      -0.3552      1.00000
    272      -0.3430      1.00000
    273      -0.2873      1.00000
    274      -0.2163      1.00000
    275      -0.1441      1.00000
    276       0.0242      1.00000
    277       3.7500      0.00000
    278       3.9343      0.00000
    279       4.1066      0.00000
    280       4.1581      0.00000
    281       4.2020      0.00000
    282       4.2293      0.00000
```

The mean potential at the atoms differs from the perfect cell's so that −0.124 eV is added to each, and the perfect cell's highest filled level, −0.318 eV, is taken away. The shares are from VASP's projections on the atoms.

| Spin | Band | Level (eV) | Filling | Atoms spanned | Largest shares |
|---|---|---|---|---|---|
| up | 276 | 0.21 | 1.00 | 8.2 | Br21 21%, Pb76 20%, Br48 12% |
| up | 277 | 2.79 | 1.00 | 4 | Pb72 46%, Br52 13%, Br65 12% |
| up | 278 | 4.08 | 0.00 | 8.8 | Pb73 25%, Pb78 15%, Pb75 14% |
| down | 276 | 0.22 | 1.00 | 8.2 | Br21 21%, Pb76 20%, Br48 12% |
| down | 277 | 3.94 | 0.00 | 8 | Pb72 32%, Br52 7%, Pb77 7% |

E_defect − E_perfect = −1467.8671 − (−1417.5977) = −50.269 eV.

With the second sampling of k the same atoms gave this.

```
   1 F= -.14678397E+04 E0= -.14678397E+04  d E =-.199118E-26  mag=     1.0000
```

There the difference is −1467.8397 − (−1417.5708) = −50.269 eV. The error bar is √(0.000² + 0.002²), which is rounded to 0.01 eV.

Against the pure elements, with E_F = 0, E_f = −50.269 + (−2.320) − (−55.900) = 3.31 ± 0.01 eV. It becomes 3.31 + (−3.51) − (−3.17) = 2.97 eV when Br-rich and 3.31 + (−1.92) − (0.02) = 1.37 eV when Br-poor.

##### Charge −1

VASP printed this energy after each step of the relaxation, in eV, and then these last iterations.

```
   1 F= -.14620552E+04 E0= -.14620552E+04  d E =-.357693E-04
   1 F= -.14635143E+04 E0= -.14635143E+04  d E =-.146351E+04
   2 F= -.14637495E+04 E0= -.14637495E+04  d E =-.146375E+04
   3 F= -.14638463E+04 E0= -.14638463E+04  d E =-.146385E+04
   4 F= -.14638881E+04 E0= -.14638881E+04  d E =-.146389E+04
   5 F= -.14639074E+04 E0= -.14639074E+04  d E =-.146391E+04
   6 F= -.14639268E+04 E0= -.14639268E+04  d E =-.146393E+04
   7 F= -.14640459E+04 E0= -.14640459E+04  d E =-.146405E+04
   8 F= -.14640552E+04 E0= -.14640552E+04  d E =-.146406E+04
   9 F= -.14642607E+04 E0= -.14642607E+04  d E =-.146426E+04
  10 F= -.14645026E+04 E0= -.14645026E+04  d E =-.146450E+04
  11 F= -.14646518E+04 E0= -.14646518E+04  d E =-.146465E+04
  12 F= -.14646950E+04 E0= -.14646950E+04  d E =-.146470E+04
  13 F= -.14647243E+04 E0= -.14647243E+04  d E =-.146472E+04
  14 F= -.14647415E+04 E0= -.14647415E+04  d E =-.146474E+04
  15 F= -.14647493E+04 E0= -.14647493E+04  d E =-.146475E+04
  16 F= -.14647553E+04 E0= -.14647553E+04  d E =-.146476E+04
  17 F= -.14647580E+04 E0= -.14647580E+04  d E =-.146476E+04
  18 F= -.14647594E+04 E0= -.14647594E+04  d E =-.146476E+04
   1 F= -.14647602E+04 E0= -.14647602E+04  d E =-.405680E-16

       N       E                     dE             d eps       ncg     rms          rms(c)
...
DAV:   3    -0.146476256425E+04    0.54953E-01   -0.14584E-01   952   0.104E+00    0.570E-01
DAV:   4    -0.146475941048E+04    0.31538E-02   -0.10364E-01  1056   0.696E-01    0.290E-01
DAV:   5    -0.146476080564E+04   -0.13952E-02   -0.23358E-02   968   0.345E-01    0.354E-01
DAV:   6    -0.146476049845E+04    0.30719E-03   -0.15841E-03   624   0.167E-01    0.190E-01
DAV:   7    -0.146476024678E+04    0.25167E-03   -0.30679E-03   800   0.147E-01    0.800E-02
DAV:   8    -0.146476017875E+04    0.68024E-04   -0.27183E-04   368   0.127E-01
   1 F= -.14647602E+04 E0= -.14647602E+04  d E =-.405680E-16

  free  energy   TOTEN  =     -1464.76017875 eV
  energy  without entropy=    -1464.76017875  energy(sigma->0) =    -1464.76017875
```

It has 2 electrons more than the nominal charges would give. It started from the perfect crystal's positions, slightly shaken. In 20 steps F fell by 2.70 eV, E0 ended at −1464.7602 eV, and the largest force ended at 0.047 eV/Å. Its electrons are even in number, and this run had no unpaired spins. The relaxation and the second sampling of k took 43 min of wall time on 16 CPU cores.

Its atoms are Li 1 to 5, Al 6 to 11, Br 12 to 65, Er 66 to 71 and Pb 72 to 78. These are the relaxed atoms nearest to the defect, and any others that moved far.

| Atom | From the defect (Å) | Offset x, y, z (Å) | Moved (Å) |
|---|---|---|---|
| Pb76 (the defect's) | 0.00 | 0.00 0.00 0.00 | 0.25 |
| Br21 | 2.78 | 1.47 2.13 −1.02 | 0.34 |
| Br48 | 2.84 | −1.30 −0.72 −2.42 | 0.25 |
| Br44 | 3.02 | 2.48 −1.63 −0.56 | 0.11 |
| Br54 | 3.06 | −2.55 1.00 1.36 | 0.41 |
| Br17 | 3.21 | 1.27 −0.12 2.94 | 0.22 |
| Br19 | 3.33 | −1.24 −2.82 1.26 | 0.15 |
| Li5 | 3.94 | −3.67 0.79 −1.18 | 0.33 |
| Li1 | 3.95 | 3.68 0.65 −1.29 | 0.12 |
| Br52 | 4.18 | −2.44 3.01 −1.57 | 0.53 |
| Pb72 | 4.24 | −0.26 1.57 −3.93 | 0.69 |
| Er68 | 4.31 | 3.58 −1.38 1.95 | 0.10 |
| Er66 | 4.34 | −3.61 −1.44 1.93 | 0.19 |
| Er67 | 4.55 | −0.01 −2.52 3.78 | 0.13 |
| Br28 | 5.48 | 3.30 0.69 −4.32 | 0.42 |
| Al10 | 5.54 | −2.85 2.63 −3.95 | 0.77 |
| Br64 | 5.90 | −4.28 0.53 −4.02 | 0.35 |
| Br60 | 7.49 | −4.77 4.11 −4.06 | 0.62 |
| Br65 | 7.53 | −2.09 3.61 −6.27 | 0.55 |

These pairs are much closer than any of their kind in the perfect crystal: Pb–Al at 2.80 Å.

VASP's levels round the last filled one were these, in eV.

```
 k-point     1 :       0.2300    0.2700   -0.2920
  band No.  band energies     occupation
    272      -0.1953      2.00000
    273      -0.0997      2.00000
    274       0.0182      2.00000
    275       0.0548      2.00000
    276       0.1430      2.00000
    277       2.5339      2.00000
    278       3.8121      0.00000
    279       4.0146      0.00000
    280       4.0678      0.00000
    281       4.1203      0.00000
    282       4.1363      0.00000
    283       4.1878      0.00000
```

The mean potential at the atoms differs from the perfect cell's so that −0.150 eV is added to each, and the perfect cell's highest filled level, −0.318 eV, is taken away. The shares are from VASP's projections on the atoms.

| Band | Level (eV) | Filling | Atoms spanned | Largest shares |
|---|---|---|---|---|
| 274 | 0.19 | 1.00 | 9.3 | Br60 22%, Br30 17%, Br65 12% |
| 275 | 0.22 | 1.00 | 12.6 | Br21 14%, Br48 12%, Pb76 12% |
| 276 | 0.31 | 1.00 | 4.8 | Br60 32%, Br52 31%, Br21 7% |
| 277 | 2.70 | 1.00 | 4.7 | Pb72 39%, Al10 15%, Br52 14% |
| 278 | 3.98 | 0.00 | 7.8 | Pb73 28%, Pb75 17%, Pb78 11% |

VASP's potentials at the atoms were these, in eV.

```
       1 -30.4397       2 -30.3249       3 -30.2779       4 -30.1892       5 -30.0481
       6 -82.7404       7 -82.9349       8 -82.8595       9 -82.8798      10 -81.5534
      11 -82.7734      12 -68.3675      13 -69.2482      14 -69.2571      15 -68.9391
      16 -69.3340      17 -69.2923      18 -68.5070      19 -69.2167      20 -68.7939
      21 -68.2472      22 -68.8229      23 -69.4073      24 -68.7901      25 -68.9080
      26 -68.3652      27 -69.0747      28 -68.9239      29 -69.1097      30 -67.9759
      31 -69.1089      32 -69.2296      33 -68.8792      34 -69.1635      35 -69.0776
      36 -68.3899      37 -69.0769      38 -68.8716      39 -68.3533      40 -68.9071
      41 -69.3372      42 -69.0023      43 -68.8735      44 -68.8499      45 -69.2432
      46 -69.3606      47 -69.1888      48 -68.5165      49 -69.4768      50 -69.0105
      51 -68.7349      52 -67.9605      53 -68.9325      54 -68.6546      55 -68.9878
      56 -68.8036      57 -68.2094      58 -68.7527      59 -69.2213      60 -68.1541
      61 -68.5580      62 -68.3373      63 -69.2192      64 -68.7603      65 -68.2637
      66 -41.4772      67 -41.7141      68 -41.6274      69 -41.6118      70 -41.4187
      71 -41.3602      72-100.9545      73-102.6649      74-102.2142      75-102.5717
      76-101.9521      77-101.8994      78-102.3073
```

The point-charge model gives +0.220 eV for the images. Beyond 5.13 Å the 59 far atoms' potentials differ from the model's by −0.230 V, with a scatter of 0.271 V. So E_corr = 0.220 − (−1)(−0.230) = −0.011 eV.

E_defect − E_perfect = −1464.7602 − (−1417.5977) = −47.162 eV.

With the second sampling of k the same atoms gave this.

```
   1 F= -.14647361E+04 E0= -.14647361E+04  d E =-.777600E-25
```

There the difference is −1464.7361 − (−1417.5708) = −47.165 eV. The error bar is √(0.003² + 0.271² + 0.004²), which is rounded to 0.27 eV.

Against the pure elements, with E_F = 0, E_f = −47.162 + (−0.011) + (−2.320) − (−55.900) + (−1)(−0.732) = 7.14 ± 0.27 eV. It becomes 7.14 + (−3.51) − (−3.17) = 6.79 eV when Br-rich and 7.14 + (−1.92) − (0.02) = 5.20 eV when Br-poor.

##### Its transition levels

Its lowest states cross where E_F = (7.14 − (−0.55))/2 = 3.84 eV, from +1 to −1.

#### The Pb-on-Er antisite, on site Er2

##### Charge +1

VASP printed this energy after each step of the relaxation, in eV, and then these last iterations.

```
   1 F= -.14310281E+04 E0= -.14310281E+04  d E =-.211884E-20  mag=    -0.0007
   1 F= -.14337150E+04 E0= -.14337150E+04  d E =-.143372E+04  mag=     0.0000
   2 F= -.14340453E+04 E0= -.14340453E+04  d E =-.143405E+04  mag=    -0.0000
   3 F= -.14341019E+04 E0= -.14341019E+04  d E =-.143410E+04  mag=    -0.0000
   4 F= -.14341214E+04 E0= -.14341214E+04  d E =-.143412E+04  mag=     0.0000
   5 F= -.14341242E+04 E0= -.14341242E+04  d E =-.143412E+04  mag=     0.0000
   6 F= -.14341258E+04 E0= -.14341258E+04  d E =-.143413E+04  mag=    -0.0000
   7 F= -.14341268E+04 E0= -.14341268E+04  d E =-.143413E+04  mag=    -0.0000
   1 F= -.14341273E+04 E0= -.14341273E+04  d E =-.138946E-11  mag=    -0.0000

       N       E                     dE             d eps       ncg     rms          rms(c)
...
DAV:   3    -0.143412813346E+04    0.28035E-01   -0.86017E-02  1770   0.738E-01    0.415E-01
DAV:   4    -0.143412747339E+04    0.66007E-03   -0.39128E-02  1920   0.432E-01    0.251E-01
DAV:   5    -0.143412764727E+04   -0.17388E-03   -0.58490E-03  1725   0.198E-01    0.199E-01
DAV:   6    -0.143412746284E+04    0.18443E-03   -0.33291E-04   660   0.892E-02    0.726E-02
DAV:   7    -0.143412729123E+04    0.17162E-03   -0.18153E-04   660   0.114E-01    0.288E-02
DAV:   8    -0.143412725382E+04    0.37406E-04   -0.20132E-04   660   0.939E-02
   1 F= -.14341273E+04 E0= -.14341273E+04  d E =-.138946E-11  mag=    -0.0000

  free  energy   TOTEN  =     -1434.12725382 eV
  energy  without entropy=    -1434.12725382  energy(sigma->0) =    -1434.12725382
```

It has 2 holes more than the nominal charges would give. It started from the perfect crystal's positions, with the bonds round one or two ions bent to hold the extra charge, slightly shaken. In 9 steps F fell by 3.10 eV, E0 ended at −1434.1273 eV, and the largest force ended at 0.037 eV/Å. The cell's moment is 0.00 μB. The relaxation and the second sampling of k took 6 min of wall time on 60 CPU cores.

Its atoms are Li 1 to 6, Al 7 to 12, Br 13 to 66, Er 67 to 71 and Pb 72 to 78. These are the relaxed atoms nearest to the defect, and any others that moved far or hold much spin, with the moments that VASP found in their spheres.

| Atom | From the defect (Å) | Offset x, y, z (Å) | Moved (Å) | Moment (μB) |
|---|---|---|---|---|
| Pb76 (the defect's) | 0.00 | 0.00 0.00 0.00 | 0.03 | 0.00 |
| Br62 | 2.71 | −1.02 −2.32 0.94 | 0.04 | 0.00 |
| Br52 | 2.71 | 1.11 0.54 2.41 | 0.04 | 0.00 |
| Br59 | 2.73 | −2.27 1.35 0.71 | 0.06 | 0.00 |
| Br21 | 2.74 | 2.23 −1.25 −0.97 | 0.05 | 0.00 |
| Br56 | 2.78 | −1.17 −0.31 −2.50 | 0.05 | 0.00 |
| Br54 | 2.81 | 1.16 2.39 −0.93 | 0.04 | 0.00 |
| Er67 | 4.18 | 3.56 1.15 −1.87 | 0.06 | 0.00 |
| Er71 | 4.18 | −3.56 1.14 −1.87 | 0.06 | 0.00 |
| Pb78 | 4.24 | 0.17 −2.00 3.73 | 0.16 | 0.00 |
| Li4 | 4.36 | 0.04 2.32 −3.69 | 0.08 | 0.00 |
| Br28 | 4.70 | 2.42 −3.36 2.22 | 0.05 | 0.00 |
| Br37 | 4.84 | −2.27 3.41 −2.58 | 0.05 | 0.00 |
| Br27 | 4.91 | 2.30 0.87 −4.24 | 0.04 | 0.00 |

VASP's levels round the last filled one were these, in eV. The second spin's were the same.

```
 spin component 1
 k-point     1 :       0.2300    0.2700   -0.2920
  band No.  band energies     occupation
    267      -0.4560      1.00000
    268      -0.4406      1.00000
    269      -0.3661      1.00000
    270      -0.3085      1.00000
    271      -0.2671      1.00000
    272      -0.2435      1.00000
    273       0.4073      0.00000
    274       3.7709      0.00000
    275       3.9506      0.00000
    276       4.0842      0.00000
    277       4.1560      0.00000
    278       4.1776      0.00000
```

The mean potential at the atoms differs from the perfect cell's so that −0.034 eV is added to each, and the perfect cell's highest filled level, −0.318 eV, is taken away. The shares are from VASP's projections on the atoms.

| Band | Level (eV) | Filling | Atoms spanned | Largest shares |
|---|---|---|---|---|
| 272 | 0.04 | 1.00 | 11.5 | Br40 15%, Br45 15%, Br22 14% |
| 273 | 0.69 | 0.00 | 6.7 | Pb76 28%, Br62 12%, Br21 11% |

VASP's potentials at the atoms were these, in eV.

```
       1 -30.2478       2 -30.3624       3 -30.3317       4 -30.3368       5 -30.3485
       6 -30.3374       7 -82.8097       8 -82.8499       9 -82.8251      10 -82.7791
      11 -82.9258      12 -82.8801      13 -68.2690      14 -69.1036      15 -69.1214
      16 -68.7757      17 -69.2852      18 -68.9416      19 -68.3667      20 -69.0226
      21 -69.4271      22 -68.3614      23 -68.7803      24 -69.2622      25 -68.9391
      26 -68.7901      27 -68.4118      28 -69.2245      29 -69.3171      30 -69.0956
      31 -68.3465      32 -69.1731      33 -69.1119      34 -68.7824      35 -69.3324
      36 -69.0482      37 -68.4315      38 -68.9214      39 -68.6658      40 -68.3171
      41 -68.6678      42 -69.2261      43 -68.9237      44 -68.7915      45 -68.3070
      46 -69.1512      47 -69.3100      48 -69.1231      49 -68.3027      50 -69.2637
      51 -69.3522      52 -69.4274      53 -69.3750      54 -69.4724      55 -68.5096
      56 -69.5003      57 -68.7435      58 -68.3966      59 -69.4028      60 -69.3282
      61 -68.9870      62 -69.4385      63 -68.4772      64 -69.1855      65 -69.3949
      66 -69.3055      67 -41.5498      68 -41.5260      69 -41.3756      70 -41.5287
      71 -41.5617      72-102.1473      73-102.4585      74-102.1103      75-102.4514
      76-103.2549      77-102.1900      78-102.7300
```

The point-charge model gives +0.220 eV for the images. Beyond 5.13 Å the 62 far atoms' potentials differ from the model's by −0.030 V, with a scatter of 0.044 V. So E_corr = 0.220 − (+1)(−0.030) = +0.250 eV.

E_defect − E_perfect = −1434.1273 − (−1417.5977) = −16.530 eV.

With the second sampling of k the same atoms gave this.

```
   1 F= -.14340972E+04 E0= -.14340972E+04  d E =-.570786E-35  mag=    -0.0000
```

There the difference is −1434.0972 − (−1417.5708) = −16.526 eV. The error bar is √(0.003² + 0.044² + 0.001²), which is rounded to 0.05 eV.

Against the pure elements, with E_F = 0, E_f = −16.530 + (0.250) + (−33.663) − (−55.900) + (+1)(−0.732) = 5.23 ± 0.05 eV. It becomes 5.23 + (−8.48) − (−3.17) = −0.09 eV when Br-rich and 5.23 + (−3.71) − (0.02) = 1.50 eV when Br-poor.

Another start, started with one Pb oxidised by two, ended at nearly the same energy, in 26 min of wall time on 16 CPU cores.

```
1 F= -.14341250E+04 E0= -.14341250E+04  d E =-.252976E-34
```

##### Charge 0

VASP printed this energy after each step of the relaxation, in eV, and then these last iterations.

```
   1 F= -.14328266E+04 E0= -.14328266E+04  d E =-.219763E-15  mag=     1.0000
   1 F= -.14337414E+04 E0= -.14337414E+04  d E =-.143374E+04  mag=     1.0024
   2 F= -.14338474E+04 E0= -.14338474E+04  d E =-.143385E+04  mag=     1.0011
   3 F= -.14338711E+04 E0= -.14338711E+04  d E =-.143387E+04  mag=     0.9991
   4 F= -.14338754E+04 E0= -.14338754E+04  d E =-.143388E+04  mag=     0.9994
   5 F= -.14338767E+04 E0= -.14338767E+04  d E =-.143388E+04  mag=     1.0000
   1 F= -.14338771E+04 E0= -.14338771E+04  d E =-.103586E-22  mag=     1.0000
   1 F= -.14338582E+04 E0= -.14338582E+04  d E =-.118797E-28  mag=     1.0000
   1 F= -.14338775E+04 E0= -.14338775E+04  d E =-.140271E-22  mag=     1.0087

       N       E                     dE             d eps       ncg     rms          rms(c)
...
DAV:   8    -0.143388219930E+04    0.28505E-01   -0.63482E-02  1848   0.834E-01    0.527E-01
DAV:   9    -0.143388294113E+04   -0.74183E-03   -0.50986E-02  1936   0.495E-01    0.494E-01
DAV:  10    -0.143387959656E+04    0.33446E-02   -0.78876E-03  1824   0.296E-01    0.360E-01
DAV:  11    -0.143387687275E+04    0.27238E-02   -0.11337E-02  1952   0.386E-01    0.199E-01
DAV:  12    -0.143387755935E+04   -0.68660E-03   -0.12919E-02  1824   0.246E-01    0.178E-01
DAV:  13    -0.143387747618E+04    0.83169E-04   -0.67223E-04   928   0.107E-01
   1 F= -.14338775E+04 E0= -.14338775E+04  d E =-.140271E-22  mag=     1.0087

  free  energy   TOTEN  =     -1433.87747618 eV
  energy  without entropy=    -1433.87747618  energy(sigma->0) =    -1433.87747618
```

It has 1 hole more than the nominal charges would give. It started from PET-MAD's structure, with the bonds round one or two ions bent to hold the extra charge, slightly shaken. In 9 steps F fell by 1.05 eV, E0 ended at −1433.8775 eV, and the largest force ended at 0.025 eV/Å. The cell's moment is 1.00 μB. The relaxation and the second sampling of k took 33 min of wall time on 16 CPU cores.

Its atoms are Li 1 to 6, Al 7 to 12, Br 13 to 66, Er 67 to 71 and Pb 72 to 78. These are the relaxed atoms nearest to the defect, and any others that moved far or hold much spin, with the moments that VASP found in their spheres.

| Atom | From the defect (Å) | Offset x, y, z (Å) | Moved (Å) | Moment (μB) |
|---|---|---|---|---|
| Pb76 (the defect's) | 0.00 | 0.00 0.00 0.00 | 0.04 | 0.17 |
| Br52 | 2.83 | 1.12 0.54 2.55 | 0.13 | 0.10 |
| Br62 | 2.84 | −1.05 −2.43 1.03 | 0.13 | 0.10 |
| Br59 | 2.86 | −2.41 1.37 0.69 | 0.08 | 0.10 |
| Br21 | 2.86 | 2.35 −1.27 −1.04 | 0.13 | 0.11 |
| Br56 | 2.92 | −1.24 −0.25 −2.64 | 0.10 | 0.07 |
| Br54 | 2.94 | 1.21 2.48 −1.01 | 0.10 | 0.07 |
| Er67 | 4.13 | 3.50 1.15 −1.87 | 0.04 | 0.00 |
| Pb78 | 4.14 | 0.13 −1.96 3.64 | 0.07 | 0.00 |
| Er71 | 4.16 | −3.53 1.14 −1.87 | 0.02 | 0.00 |
| Li4 | 4.25 | 0.00 2.25 −3.61 | 0.03 | 0.00 |
| Br28 | 4.71 | 2.45 −3.36 2.22 | 0.01 | 0.00 |
| Br37 | 4.91 | −2.33 3.45 −2.60 | 0.02 | 0.00 |
| Br23 | 4.92 | 4.68 1.38 0.66 | 0.02 | 0.00 |

VASP's levels round the last filled one were these, in eV.

```
 spin component 1
 k-point     1 :       0.2300    0.2700   -0.2920
  band No.  band energies     occupation
    268      -0.4648      1.00000
    269      -0.3876      1.00000
    270      -0.3394      1.00000
    271      -0.3231      1.00000
    272      -0.2566      1.00000
    273       0.1131      1.00000
    274       3.8323      0.00000
    275       4.0447      0.00000
    276       4.0887      0.00000
    277       4.1074      0.00000
    278       4.1595      0.00000
    279       4.2078      0.00000
 spin component 2
 k-point     1 :       0.2300    0.2700   -0.2920
  band No.  band energies     occupation
    267      -0.4611      1.00000
    268      -0.4594      1.00000
    269      -0.3831      1.00000
    270      -0.3332      1.00000
    271      -0.3187      1.00000
    272      -0.2525      1.00000
    273       0.4324      0.00000
    274       3.8356      0.00000
    275       4.0549      0.00000
    276       4.0923      0.00000
    277       4.1095      0.00000
    278       4.1646      0.00000
```

The mean potential at the atoms differs from the perfect cell's so that −0.048 eV is added to each, and the perfect cell's highest filled level, −0.318 eV, is taken away. The shares are from VASP's projections on the atoms.

| Spin | Band | Level (eV) | Filling | Atoms spanned | Largest shares |
|---|---|---|---|---|---|
| up | 273 | 0.38 | 1.00 | 8 | Pb76 24%, Br21 12%, Br62 12% |
| up | 274 | 4.10 | 0.00 | 11.5 | Pb73 16%, Pb78 16%, Pb75 16% |
| down | 272 | 0.02 | 1.00 | 12.5 | Br58 12%, Br40 12%, Br27 11% |
| down | 273 | 0.70 | 0.00 | 7.3 | Pb76 25%, Br21 13%, Br62 12% |

E_defect − E_perfect = −1433.8775 − (−1417.5977) = −16.280 eV.

With the second sampling of k the same atoms gave this.

```
   1 F= -.14338441E+04 E0= -.14338441E+04  d E =-.373017E-12  mag=     1.0000
```

There the difference is −1433.8441 − (−1417.5708) = −16.273 eV. The error bar is √(0.007² + 0.002²), which is rounded to 0.01 eV.

Against the pure elements, with E_F = 0, E_f = −16.280 + (−33.663) − (−55.900) = 5.96 ± 0.01 eV. It becomes 5.96 + (−8.48) − (−3.17) = 0.64 eV when Br-rich and 5.96 + (−3.71) − (0.02) = 2.24 eV when Br-poor.

##### Charge −1

VASP printed this energy after each step of the relaxation, in eV, and then these last iterations.

```
   1 F= -.14324394E+04 E0= -.14324394E+04  d E =-.116849E-13
   1 F= -.14334538E+04 E0= -.14334538E+04  d E =-.143345E+04
   2 F= -.14335063E+04 E0= -.14335063E+04  d E =-.143351E+04
   3 F= -.14335241E+04 E0= -.14335241E+04  d E =-.143352E+04
   4 F= -.14335332E+04 E0= -.14335332E+04  d E =-.143353E+04
   5 F= -.14335376E+04 E0= -.14335376E+04  d E =-.143354E+04
   6 F= -.14335398E+04 E0= -.14335398E+04  d E =-.143354E+04
   1 F= -.14335410E+04 E0= -.14335410E+04  d E =-.178652E-11
   1 F= -.14333588E+04 E0= -.14333588E+04  d E =-.435742E-17
   1 F= -.14335390E+04 E0= -.14335390E+04  d E =-.178574E-37

       N       E                     dE             d eps       ncg     rms          rms(c)
...
DAV:  11    -0.143354365921E+04    0.12341E-01   -0.14742E-02   968   0.325E-01    0.836E-01
DAV:  12    -0.143353782785E+04    0.58314E-02   -0.37497E-02  1048   0.424E-01    0.425E-01
DAV:  13    -0.143353895149E+04   -0.11236E-02   -0.13343E-02   912   0.260E-01    0.208E-01
DAV:  14    -0.143353870953E+04    0.24196E-03   -0.44101E-03   864   0.182E-01    0.121E-01
DAV:  15    -0.143353906678E+04   -0.35725E-03   -0.34554E-03   920   0.163E-01    0.146E-01
DAV:  16    -0.143353897319E+04    0.93583E-04   -0.19435E-04   352   0.665E-02
   1 F= -.14335390E+04 E0= -.14335390E+04  d E =-.178574E-37

  free  energy   TOTEN  =     -1433.53897319 eV
  energy  without entropy=    -1433.53897319  energy(sigma->0) =    -1433.53897319
```

At this charge every ion could keep its nominal one. It started from the perfect crystal's positions, slightly shaken. In 10 steps F fell by 1.10 eV, E0 ended at −1433.5390 eV, and the largest force ended at 0.043 eV/Å. Its electrons are even in number, and this run had no unpaired spins. The relaxation and the second sampling of k took 26 min of wall time on 16 CPU cores.

Its atoms are Li 1 to 6, Al 7 to 12, Br 13 to 66, Er 67 to 71 and Pb 72 to 78. These are the relaxed atoms nearest to the defect, and any others that moved far.

| Atom | From the defect (Å) | Offset x, y, z (Å) | Moved (Å) |
|---|---|---|---|
| Pb76 (the defect's) | 0.00 | 0.00 0.00 0.00 | 0.11 |
| Br52 | 2.95 | 1.13 0.56 2.67 | 0.29 |
| Br62 | 2.96 | −1.09 −2.49 1.16 | 0.33 |
| Br59 | 2.99 | −2.53 1.46 0.65 | 0.18 |
| Br21 | 3.00 | 2.48 −1.24 −1.14 | 0.30 |
| Br56 | 3.05 | −1.29 −0.14 −2.75 | 0.21 |
| Br54 | 3.06 | 1.24 2.57 −1.11 | 0.18 |
| Pb78 | 4.10 | 0.11 −1.91 3.63 | 0.09 |
| Er67 | 4.12 | 3.46 1.18 −1.90 | 0.03 |
| Er71 | 4.15 | −3.50 1.20 −1.88 | 0.05 |
| Li4 | 4.24 | −0.03 2.26 −3.59 | 0.10 |
| Br28 | 4.67 | 2.46 −3.29 2.22 | 0.05 |
| Br23 | 4.92 | 4.66 1.43 0.63 | 0.02 |
| Br37 | 5.04 | −2.38 3.55 −2.67 | 0.07 |

VASP's levels round the last filled one were these, in eV.

```
 k-point     1 :       0.2300    0.2700   -0.2920
  band No.  band energies     occupation
    268      -0.3703      2.00000
    269      -0.3426      2.00000
    270      -0.3258      2.00000
    271      -0.2696      2.00000
    272      -0.2419      2.00000
    273       0.2619      2.00000
    274       3.8093      0.00000
    275       4.0201      0.00000
    276       4.0519      0.00000
    277       4.0788      0.00000
    278       4.1296      0.00000
    279       4.2161      0.00000
```

The mean potential at the atoms differs from the perfect cell's so that −0.062 eV is added to each, and the perfect cell's highest filled level, −0.318 eV, is taken away. The shares are from VASP's projections on the atoms.

| Band | Level (eV) | Filling | Atoms spanned | Largest shares |
|---|---|---|---|---|
| 273 | 0.52 | 1.00 | 8.2 | Pb76 21%, Br62 14%, Br21 14% |
| 274 | 4.06 | 0.00 | 12.2 | Pb73 17%, Pb75 17%, Pb74 8% |

VASP's potentials at the atoms were these, in eV.

```
       1 -30.4286       2 -30.3786       3 -30.3492       4 -30.3577       5 -30.3307
       6 -30.3594       7 -83.0619       8 -82.8943       9 -83.0434      10 -82.9488
      11 -82.9576      12 -82.8566      13 -68.4804      14 -69.3173      15 -69.2628
      16 -68.9040      17 -69.5296      18 -69.0050      19 -68.4451      20 -68.8969
      21 -68.2254      22 -68.4650      23 -68.6671      24 -69.3672      25 -69.1692
      26 -68.9131      27 -68.3209      28 -69.1877      29 -69.5447      30 -69.3525
      31 -68.4084      32 -69.2265      33 -69.2510      34 -68.8828      35 -69.5121
      36 -68.9105      37 -68.3297      38 -69.0077      39 -68.7615      40 -68.5037
      41 -68.7739      42 -69.3897      43 -69.1806      44 -68.8778      45 -68.4611
      46 -69.3007      47 -69.5569      48 -69.3212      49 -68.4451      50 -69.2474
      51 -69.0742      52 -68.4057      53 -69.4685      54 -68.5561      55 -68.2763
      56 -68.5515      57 -68.6570      58 -68.4104      59 -68.2643      60 -69.2626
      61 -69.1283      62 -68.4227      63 -68.2886      64 -69.2406      65 -69.4985
      66 -69.2130      67 -41.2040      68 -41.5795      69 -41.4770      70 -41.5809
      71 -41.2112      72-102.3102      73-102.5737      74-102.3444      75-102.5692
      76-101.6971      77-102.2691      78-102.2276
```

The point-charge model gives +0.220 eV for the images. Beyond 5.13 Å the 62 far atoms' potentials differ from the model's by −0.072 V, with a scatter of 0.040 V. So E_corr = 0.220 − (−1)(−0.072) = +0.148 eV.

E_defect − E_perfect = −1433.5390 − (−1417.5977) = −15.941 eV.

With the second sampling of k the same atoms gave this.

```
   1 F= -.14335019E+04 E0= -.14335019E+04  d E =-.106069E-37
```

There the difference is −1433.5019 − (−1417.5708) = −15.931 eV. The error bar is √(0.010² + 0.040² + 0.004²), which is rounded to 0.04 eV.

Against the pure elements, with E_F = 0, E_f = −15.941 + (0.148) + (−33.663) − (−55.900) + (−1)(−0.732) = 7.18 ± 0.04 eV. It becomes 7.18 + (−8.48) − (−3.17) = 1.86 eV when Br-rich and 7.18 + (−3.71) − (0.02) = 3.45 eV when Br-poor.

##### Its transition levels

Its lowest states cross where E_F = (5.96 − (5.23))/1 = 0.73 eV, from +1 to 0 and E_F = (7.18 − (5.96))/1 = 1.22 eV, from 0 to −1.

#### The Pb-on-Al antisite, on site Al1

##### Charge +1

VASP printed this energy after each step of the relaxation, in eV, and then these last iterations.

```
   1 F= -.14480814E+04 E0= -.14480814E+04  d E =-.344220E-15  mag=    -0.0007
   1 F= -.14597172E+04 E0= -.14597172E+04  d E =-.145972E+04  mag=     0.0000
   2 F= -.14626748E+04 E0= -.14626748E+04  d E =-.146267E+04  mag=    -0.0000
   3 F= -.14637822E+04 E0= -.14637822E+04  d E =-.146378E+04  mag=     0.0000
   4 F= -.14639782E+04 E0= -.14639782E+04  d E =-.146398E+04  mag=    -0.0000
   5 F= -.14640327E+04 E0= -.14640327E+04  d E =-.146403E+04  mag=     0.0000
   6 F= -.14640567E+04 E0= -.14640567E+04  d E =-.146406E+04  mag=    -0.0000
   7 F= -.14640692E+04 E0= -.14640692E+04  d E =-.146407E+04  mag=    -0.0000
   8 F= -.14640750E+04 E0= -.14640750E+04  d E =-.146408E+04  mag=    -0.0000
   9 F= -.14640784E+04 E0= -.14640784E+04  d E =-.146408E+04  mag=    -0.0000
  10 F= -.14640806E+04 E0= -.14640806E+04  d E =-.146408E+04  mag=     0.0000
  11 F= -.14640822E+04 E0= -.14640822E+04  d E =-.146408E+04  mag=     0.0000
   1 F= -.14640833E+04 E0= -.14640833E+04  d E =-.106214E-21  mag=    -0.0000

       N       E                     dE             d eps       ncg     rms          rms(c)
...
DAV:   4    -0.146408704362E+04    0.37718E-02   -0.15681E-01  2055   0.921E-01    0.504E-01
DAV:   5    -0.146408693896E+04    0.10466E-03   -0.27269E-02  2175   0.443E-01    0.439E-01
DAV:   6    -0.146408536024E+04    0.15787E-02   -0.27639E-03  1770   0.189E-01    0.166E-01
DAV:   7    -0.146408366895E+04    0.16913E-02   -0.36645E-03  1860   0.197E-01    0.883E-02
DAV:   8    -0.146408341980E+04    0.24915E-03   -0.26627E-03  1770   0.136E-01    0.140E-01
DAV:   9    -0.146408333233E+04    0.87468E-04   -0.80759E-04  1110   0.901E-02
   1 F= -.14640833E+04 E0= -.14640833E+04  d E =-.106214E-21  mag=    -0.0000

  free  energy   TOTEN  =     -1464.08333233 eV
  energy  without entropy=    -1464.08333233  energy(sigma->0) =    -1464.08333233
```

It has 2 holes more than the nominal charges would give. It started from the perfect crystal's positions, with the bonds round one or two ions bent to hold the extra charge, slightly shaken. In 13 steps F fell by 16.00 eV, E0 ended at −1464.0833 eV, and the largest force ended at 0.067 eV/Å. The cell's moment is 0.00 μB. The relaxation and the second sampling of k took 16 min of wall time on 60 CPU cores.

Its atoms are Li 1 to 6, Al 7 to 11, Br 12 to 65, Er 66 to 71 and Pb 72 to 78. These are the relaxed atoms nearest to the defect, and any others that moved far or hold much spin, with the moments that VASP found in their spheres.

| Atom | From the defect (Å) | Offset x, y, z (Å) | Moved (Å) | Moment (μB) |
|---|---|---|---|---|
| Pb76 (the defect's) | 0.00 | 0.00 0.00 0.00 | 0.28 | 0.00 |
| Br60 | 2.56 | −2.07 1.50 0.00 | 0.55 | 0.00 |
| Br65 | 2.59 | 1.74 0.45 −1.86 | 0.19 | 0.00 |
| Br52 | 2.61 | 1.48 −0.04 2.15 | 0.29 | 0.00 |
| Br64 | 2.63 | −0.48 −2.57 −0.29 | 0.15 | 0.00 |
| Br57 | 3.79 | −2.02 −1.23 2.96 | 0.18 | 0.00 |
| Li5 | 3.92 | 0.28 −2.73 2.79 | 0.15 | 0.00 |
| Pb77 | 3.93 | −3.49 −1.70 0.60 | 0.22 | 0.00 |
| Br59 | 4.03 | −1.81 −0.83 −3.51 | 0.10 | 0.00 |
| Pb72 | 4.12 | 3.73 −1.63 0.66 | 0.08 | 0.00 |
| Br62 | 4.37 | −0.87 2.63 3.37 | 0.02 | 0.00 |
| Br30 | 4.64 | 2.52 3.48 1.76 | 0.09 | 0.00 |
| Br32 | 4.81 | −0.62 2.98 −3.72 | 0.03 | 0.00 |
| Pb78 | 4.93 | 1.05 −1.86 −4.45 | 0.07 | 0.00 |

VASP's levels round the last filled one were these, in eV. The second spin's were the same.

```
 spin component 1
 k-point     1 :       0.2300    0.2700   -0.2920
  band No.  band energies     occupation
    270      -0.4485      1.00000
    271      -0.4216      1.00000
    272      -0.4137      1.00000
    273      -0.3942      1.00000
    274      -0.3397      1.00000
    275      -0.2561      1.00000
    276       0.4696      0.00000
    277       3.7683      0.00000
    278       3.9294      0.00000
    279       4.0593      0.00000
    280       4.0959      0.00000
    281       4.1326      0.00000
```

The mean potential at the atoms differs from the perfect cell's so that −0.052 eV is added to each, and the perfect cell's highest filled level, −0.318 eV, is taken away. The shares are from VASP's projections on the atoms.

| Band | Level (eV) | Filling | Atoms spanned | Largest shares |
|---|---|---|---|---|
| 275 | 0.01 | 1.00 | 12.9 | Br44 15%, Br39 13%, Br21 12% |
| 276 | 0.74 | 0.00 | 5.8 | Pb76 24%, Br60 22%, Br52 15% |

VASP's potentials at the atoms were these, in eV.

```
       1 -30.3530       2 -30.3345       3 -30.3210       4 -30.5123       5 -30.3105
       6 -30.3429       7 -82.9298       8 -82.7760       9 -82.9398      10 -82.7568
      11 -82.8421      12 -68.5134      13 -69.1504      14 -69.0623      15 -68.6996
      16 -69.3946      17 -68.8687      18 -68.3248      19 -68.8689      20 -68.6357
      21 -68.4802      22 -68.6150      23 -69.1987      24 -69.0892      25 -68.7204
      26 -68.3623      27 -69.1708      28 -69.4945      29 -69.1487      30 -68.6219
      31 -69.2441      32 -69.0902      33 -68.7229      34 -69.4750      35 -68.8778
      36 -68.3442      37 -68.8540      38 -68.5813      39 -68.3706      40 -68.5969
      41 -69.1801      42 -69.0518      43 -68.7466      44 -68.3081      45 -69.0899
      46 -69.4342      47 -69.1926      48 -68.4359      49 -69.1706      50 -69.1472
      51 -68.7954      52 -70.0976      53 -68.9168      54 -68.3645      55 -68.9558
      56 -68.6033      57 -68.5245      58 -68.6554      59 -69.2937      60 -70.1374
      61 -68.8388      62 -68.3786      63 -69.1246      64 -69.9995      65 -69.8978
      66 -41.3423      67 -41.4187      68 -41.3178      69 -41.4352      70 -41.3703
      71 -41.4938      72-102.3186      73-102.3620      74-102.2237      75-102.3874
      76-103.6461      77-102.3796      78-102.4529
```

The point-charge model gives +0.220 eV for the images. Beyond 5.13 Å the 61 far atoms' potentials differ from the model's by −0.045 V, with a scatter of 0.048 V. So E_corr = 0.220 − (+1)(−0.045) = +0.264 eV.

E_defect − E_perfect = −1464.0833 − (−1417.5977) = −46.486 eV.

With the second sampling of k the same atoms gave this.

```
   1 F= -.14640553E+04 E0= -.14640553E+04  d E =-.547008E-33  mag=    -0.0000
```

There the difference is −1464.0553 − (−1417.5708) = −46.484 eV. The error bar is √(0.001² + 0.048² + 0.003²), which is rounded to 0.05 eV.

Against the pure elements, with E_F = 0, E_f = −46.486 + (0.264) + (−6.666) − (−55.900) + (+1)(−0.732) = 2.28 ± 0.05 eV. It becomes 2.28 + (−5.13) − (−3.17) = 0.32 eV when Br-rich and 2.28 + (−0.36) − (0.02) = 1.91 eV when Br-poor.

##### Charge +1, another start, started with one Pb oxidised by two

VASP printed this energy after each step of the relaxation, in eV, and then these last iterations.

```
   1 F= -.14622104E+04 E0= -.14622104E+04  d E =-.798718E-16
   1 F= -.14633685E+04 E0= -.14633685E+04  d E =-.146337E+04
   2 F= -.14637015E+04 E0= -.14637015E+04  d E =-.146370E+04
   3 F= -.14637909E+04 E0= -.14637909E+04  d E =-.146379E+04
   4 F= -.14638305E+04 E0= -.14638305E+04  d E =-.146383E+04
   5 F= -.14638549E+04 E0= -.14638549E+04  d E =-.146385E+04
   6 F= -.14638661E+04 E0= -.14638661E+04  d E =-.146387E+04
   7 F= -.14638736E+04 E0= -.14638736E+04  d E =-.146387E+04
   8 F= -.14638778E+04 E0= -.14638778E+04  d E =-.146388E+04
   9 F= -.14638805E+04 E0= -.14638805E+04  d E =-.146388E+04
   1 F= -.14638821E+04 E0= -.14638821E+04  d E =-.766761E-15
   1 F= -.14638134E+04 E0= -.14638134E+04  d E =-.898568E-18
   1 F= -.14638821E+04 E0= -.14638821E+04  d E =-.591725E-14

       N       E                     dE             d eps       ncg     rms          rms(c)
...
DAV:   7    -0.146388696381E+04    0.69755E-01   -0.33864E-01  1064   0.127E+00    0.138E+00
DAV:   8    -0.146389034847E+04   -0.33847E-02   -0.18425E-01  1048   0.888E-01    0.699E-01
DAV:   9    -0.146388669543E+04    0.36530E-02   -0.26548E-02  1016   0.506E-01    0.508E-01
DAV:  10    -0.146388244368E+04    0.42518E-02   -0.15937E-02   992   0.283E-01    0.252E-01
DAV:  11    -0.146388216281E+04    0.28087E-03   -0.12484E-02   976   0.233E-01    0.147E-01
DAV:  12    -0.146388214800E+04    0.14808E-04   -0.14561E-03   696   0.113E-01
   1 F= -.14638821E+04 E0= -.14638821E+04  d E =-.591725E-14

  free  energy   TOTEN  =     -1463.88214800 eV
  energy  without entropy=    -1463.88214800  energy(sigma->0) =    -1463.88214800
```

It started from the atoms of charge 0, with that cation's neighbours drawn in. In 13 steps F fell by 1.67 eV, E0 ended at −1463.8821 eV, and the largest force ended at 0.024 eV/Å. Its electrons are even in number, and this run had no unpaired spins. The relaxation and the second sampling of k took 46 min of wall time on 16 CPU cores.

Its atoms are Li 1 to 6, Al 7 to 11, Br 12 to 65, Er 66 to 71 and Pb 72 to 78. These are the relaxed atoms nearest to the defect, and any others that moved far.

| Atom | From the defect (Å) | Offset x, y, z (Å) | Moved (Å) |
|---|---|---|---|
| Pb76 (the defect's) | 0.00 | 0.00 0.00 0.00 | 1.91 |
| Br65 | 2.77 | 1.27 −1.59 −1.87 | 0.17 |
| Br52 | 2.77 | 0.93 −1.76 1.93 | 0.15 |
| Br60 | 2.96 | −2.79 −0.96 −0.21 | 0.81 |
| Br30 | 3.35 | 2.26 1.89 1.59 | 0.20 |
| Br62 | 3.48 | −1.21 1.08 3.09 | 0.30 |
| Br46 | 3.50 | −0.91 3.36 −0.38 | 0.10 |
| Br32 | 4.07 | −1.05 1.28 −3.71 | 0.11 |
| Br31 | 4.16 | 2.64 2.55 −1.95 | 0.44 |
| Pb72 | 4.49 | 3.07 −3.25 0.47 | 0.17 |
| Li3 | 4.52 | −0.30 3.53 2.80 | 0.46 |
| Br64 | 4.62 | −0.99 −4.51 0.06 | 0.57 |
| Pb77 | 4.80 | −3.26 −3.42 0.84 | 0.64 |
| Br24 | 4.80 | 4.76 −0.59 −0.24 | 0.15 |
| Li4 | 5.90 | 3.40 2.20 4.30 | 0.39 |

VASP's levels round the last filled one were these, in eV.

```
 k-point     1 :       0.2300    0.2700   -0.2920
  band No.  band energies     occupation
    270      -0.4704      2.00000
    271      -0.4403      2.00000
    272      -0.4307      2.00000
    273      -0.3576      2.00000
    274      -0.2646      2.00000
    275      -0.2340      2.00000
    276       0.0499      0.00000
    277       3.6392      0.00000
    278       3.8643      0.00000
    279       3.9166      0.00000
    280       4.0826      0.00000
    281       4.1789      0.00000
```

The mean potential at the atoms differs from the perfect cell's so that −0.040 eV is added to each, and the perfect cell's highest filled level, −0.318 eV, is taken away. The shares are from VASP's projections on the atoms.

| Band | Level (eV) | Filling | Atoms spanned | Largest shares |
|---|---|---|---|---|
| 275 | 0.04 | 1.00 | 12.1 | Br21 21%, Pb72 10%, Br48 8% |
| 276 | 0.33 | 0.00 | 7.9 | Pb77 23%, Br30 15%, Br60 14% |
| 277 | 3.92 | 0.00 | 3.6 | Pb76 50%, Br60 11%, Pb77 10% |

The orbital that holds the hole, or part of it, spans 7.9 atoms and lies near the valence band's edge, so the hole has gone to the band. Another start for this charge left no carrier in a band, and that one counts as the defect's own state. Its cell's energy is 0.20 eV lower than this.

##### Charge 0

VASP printed this energy after each step of the relaxation, in eV, and then these last iterations.

```
   1 F= -.14632750E+04 E0= -.14632750E+04  d E =-.314408E-05  mag=     1.0000
   1 F= -.14636510E+04 E0= -.14636510E+04  d E =-.146365E+04  mag=    -1.0057
   2 F= -.14637806E+04 E0= -.14637806E+04  d E =-.146378E+04  mag=    -0.9999
   3 F= -.14638452E+04 E0= -.14638452E+04  d E =-.146385E+04  mag=    -1.0013
   4 F= -.14638879E+04 E0= -.14638879E+04  d E =-.146389E+04  mag=    -1.0029
   5 F= -.14639131E+04 E0= -.14639131E+04  d E =-.146391E+04  mag=    -1.0037
   6 F= -.14639251E+04 E0= -.14639251E+04  d E =-.146393E+04  mag=    -0.9988
   7 F= -.14639318E+04 E0= -.14639318E+04  d E =-.146393E+04  mag=    -0.9996
   8 F= -.14639356E+04 E0= -.14639356E+04  d E =-.146394E+04  mag=    -1.0005
   9 F= -.14639374E+04 E0= -.14639374E+04  d E =-.146394E+04  mag=    -1.0000
   1 F= -.14639384E+04 E0= -.14639384E+04  d E =-.948172E-29  mag=    -1.0000

       N       E                     dE             d eps       ncg     rms          rms(c)
...
DAV:   3    -0.146394067270E+04    0.38863E-01   -0.11767E-01  1824   0.854E-01    0.494E-01
DAV:   4    -0.146393882644E+04    0.18463E-02   -0.58070E-02  2024   0.551E-01    0.253E-01
DAV:   5    -0.146393910330E+04   -0.27686E-03   -0.10706E-02  1936   0.277E-01    0.246E-01
DAV:   6    -0.146393882272E+04    0.28058E-03   -0.85951E-04   968   0.127E-01    0.113E-01
DAV:   7    -0.146393840787E+04    0.41486E-03   -0.47487E-04   744   0.151E-01    0.422E-02
DAV:   8    -0.146393840346E+04    0.44090E-05   -0.85976E-04   848   0.129E-01
   1 F= -.14639384E+04 E0= -.14639384E+04  d E =-.948172E-29  mag=    -1.0000

  free  energy   TOTEN  =     -1463.93840346 eV
  energy  without entropy=    -1463.93840346  energy(sigma->0) =    -1463.93840346
```

It has 1 hole more than the nominal charges would give. It started from PET-MAD's structure, with the bonds round one or two ions bent to hold the extra charge, slightly shaken. In 11 steps F fell by 0.66 eV, E0 ended at −1463.9384 eV, and the largest force ended at 0.040 eV/Å. The cell's moment is −1.00 μB. The relaxation and the second sampling of k took 25 min of wall time on 16 CPU cores.

Its atoms are Li 1 to 6, Al 7 to 11, Br 12 to 65, Er 66 to 71 and Pb 72 to 78. These are the relaxed atoms nearest to the defect, and any others that moved far or hold much spin, with the moments that VASP found in their spheres.

| Atom | From the defect (Å) | Offset x, y, z (Å) | Moved (Å) | Moment (μB) |
|---|---|---|---|---|
| Pb76 (the defect's) | 0.00 | 0.00 0.00 0.00 | 1.99 | −0.01 |
| Br52 | 2.79 | 0.75 −1.85 1.95 | 0.17 | −0.01 |
| Br65 | 2.80 | 1.14 −1.71 −1.91 | 0.25 | −0.02 |
| Br60 | 2.87 | −2.78 −0.69 −0.21 | 0.50 | −0.13 |
| Br30 | 3.22 | 2.01 1.91 1.65 | 0.15 | −0.13 |
| Br46 | 3.49 | −1.07 3.30 −0.37 | 0.09 | 0.00 |
| Br62 | 3.60 | −1.43 0.98 3.15 | 0.19 | 0.00 |
| Br31 | 3.89 | 2.39 2.23 −2.10 | 0.14 | −0.01 |
| Br32 | 4.12 | −1.26 1.22 −3.73 | 0.09 | 0.00 |
| Li3 | 4.33 | −0.33 3.35 2.72 | 0.28 | 0.00 |
| Pb72 | 4.42 | 2.86 −3.32 0.52 | 0.17 | 0.00 |
| Br24 | 4.63 | 4.58 −0.64 −0.24 | 0.15 | 0.00 |
| Br64 | 4.67 | −1.16 −4.53 −0.07 | 0.46 | −0.14 |
| Pb77 | 4.84 | −3.47 −3.31 0.65 | 0.52 | −0.14 |

VASP's levels round the last filled one were these, in eV.

```
 spin component 1
 k-point     1 :       0.2300    0.2700   -0.2920
  band No.  band energies     occupation
    270      -0.4551      1.00000
    271      -0.4242      1.00000
    272      -0.3810      1.00000
    273      -0.3392      1.00000
    274      -0.2363      1.00000
    275      -0.1698      1.00000
    276       0.2036      0.00000
    277       3.8008      0.00000
    278       3.8804      0.00000
    279       3.9922      0.00000
    280       4.1231      0.00000
    281       4.1714      0.00000
 spin component 2
 k-point     1 :       0.2300    0.2700   -0.2920
  band No.  band energies     occupation
    271      -0.4466      1.00000
    272      -0.4006      1.00000
    273      -0.3686      1.00000
    274      -0.2528      1.00000
    275      -0.1999      1.00000
    276      -0.1214      1.00000
    277       3.7917      0.00000
    278       3.8688      0.00000
    279       3.9791      0.00000
    280       4.1201      0.00000
    281       4.1667      0.00000
    282       4.1953      0.00000
```

The mean potential at the atoms differs from the perfect cell's so that −0.064 eV is added to each, and the perfect cell's highest filled level, −0.318 eV, is taken away. The shares are from VASP's projections on the atoms.

| Spin | Band | Level (eV) | Filling | Atoms spanned | Largest shares |
|---|---|---|---|---|---|
| up | 275 | 0.08 | 1.00 | 10 | Br48 18%, Pb72 16%, Br21 15% |
| up | 276 | 0.46 | 0.00 | 7.3 | Pb77 21%, Br64 17%, Br60 16% |
| down | 276 | 0.13 | 1.00 | 14.3 | Pb77 12%, Br64 11%, Br60 10% |
| down | 277 | 4.05 | 0.00 | 7.1 | Pb76 26%, Pb78 24%, Br61 5% |

E_defect − E_perfect = −1463.9384 − (−1417.5977) = −46.341 eV.

With the second sampling of k the same atoms gave this.

```
   1 F= -.14639075E+04 E0= -.14639075E+04  d E =-.301529E-20  mag=    -1.0000
```

There the difference is −1463.9075 − (−1417.5708) = −46.337 eV. The error bar is √(0.004² + 0.001²), which is rounded to 0.01 eV.

Against the pure elements, with E_F = 0, E_f = −46.341 + (−6.666) − (−55.900) = 2.89 ± 0.01 eV. It becomes 2.89 + (−5.13) − (−3.17) = 0.93 eV when Br-rich and 2.89 + (−0.36) − (0.02) = 2.52 eV when Br-poor.

##### Charge −1

VASP printed this energy after each step of the relaxation, in eV, and then these last iterations.

```
   1 F= -.14556998E+04 E0= -.14556998E+04  d E =-.134664E-05
   1 F= -.14605910E+04 E0= -.14605910E+04  d E =-.146059E+04
   2 F= -.14623501E+04 E0= -.14623501E+04  d E =-.146235E+04
   3 F= -.14630124E+04 E0= -.14630124E+04  d E =-.146301E+04
   4 F= -.14632244E+04 E0= -.14632244E+04  d E =-.146322E+04
   5 F= -.14632697E+04 E0= -.14632697E+04  d E =-.146327E+04
   6 F= -.14632970E+04 E0= -.14632970E+04  d E =-.146330E+04
   7 F= -.14633237E+04 E0= -.14633237E+04  d E =-.146332E+04
   8 F= -.14633498E+04 E0= -.14633498E+04  d E =-.146335E+04
   9 F= -.14633753E+04 E0= -.14633753E+04  d E =-.146338E+04
  10 F= -.14633999E+04 E0= -.14633999E+04  d E =-.146340E+04
  11 F= -.14634276E+04 E0= -.14634276E+04  d E =-.146343E+04
  12 F= -.14634522E+04 E0= -.14634522E+04  d E =-.146345E+04
  13 F= -.14634677E+04 E0= -.14634677E+04  d E =-.146347E+04
  14 F= -.14634856E+04 E0= -.14634856E+04  d E =-.146349E+04
  15 F= -.14634954E+04 E0= -.14634954E+04  d E =-.146350E+04
  16 F= -.14635050E+04 E0= -.14635050E+04  d E =-.146351E+04
  17 F= -.14635107E+04 E0= -.14635107E+04  d E =-.146351E+04
  18 F= -.14635156E+04 E0= -.14635156E+04  d E =-.146352E+04
  19 F= -.14635172E+04 E0= -.14635172E+04  d E =-.146352E+04
  20 F= -.14635277E+04 E0= -.14635277E+04  d E =-.146353E+04
  21 F= -.14635373E+04 E0= -.14635373E+04  d E =-.146354E+04
  22 F= -.14635530E+04 E0= -.14635530E+04  d E =-.146355E+04
  23 F= -.14635667E+04 E0= -.14635667E+04  d E =-.146357E+04
  24 F= -.14635893E+04 E0= -.14635893E+04  d E =-.146359E+04
  25 F= -.14636289E+04 E0= -.14636289E+04  d E =-.146363E+04
  26 F= -.14636720E+04 E0= -.14636720E+04  d E =-.146367E+04
  27 F= -.14637080E+04 E0= -.14637080E+04  d E =-.146371E+04
  28 F= -.14637251E+04 E0= -.14637251E+04  d E =-.146373E+04
  29 F= -.14637422E+04 E0= -.14637422E+04  d E =-.146374E+04
  30 F= -.14637522E+04 E0= -.14637522E+04  d E =-.146375E+04
  31 F= -.14637582E+04 E0= -.14637582E+04  d E =-.146376E+04
  32 F= -.14637645E+04 E0= -.14637645E+04  d E =-.146376E+04
  33 F= -.14637691E+04 E0= -.14637691E+04  d E =-.146377E+04
  34 F= -.14637719E+04 E0= -.14637719E+04  d E =-.146377E+04
  35 F= -.14637738E+04 E0= -.14637738E+04  d E =-.146377E+04
  36 F= -.14637774E+04 E0= -.14637774E+04  d E =-.146378E+04
   1 F= -.14637788E+04 E0= -.14637788E+04  d E =-.389105E-14

       N       E                     dE             d eps       ncg     rms          rms(c)
...
DAV:   7    -0.146377907950E+04    0.13962E-02   -0.20260E-02   928   0.313E-01    0.193E-01
DAV:   8    -0.146377903826E+04    0.41239E-04   -0.55543E-03   824   0.226E-01    0.239E-01
DAV:   9    -0.146377867039E+04    0.36788E-03   -0.31150E-04   352   0.859E-02    0.181E-01
DAV:  10    -0.146377850559E+04    0.16479E-03   -0.27613E-04   352   0.112E-01    0.136E-01
DAV:  11    -0.146377888130E+04   -0.37571E-03   -0.74509E-03   880   0.171E-01    0.114E-01
DAV:  12    -0.146377876452E+04    0.11679E-03   -0.11163E-03   584   0.110E-01
   1 F= -.14637788E+04 E0= -.14637788E+04  d E =-.389105E-14

  free  energy   TOTEN  =     -1463.77876452 eV
  energy  without entropy=    -1463.77876452  energy(sigma->0) =    -1463.77876452
```

At this charge every ion could keep its nominal one. It started from the perfect crystal's positions, slightly shaken. In 38 steps F fell by 8.08 eV, E0 ended at −1463.7788 eV, and the largest force ended at 0.037 eV/Å. Its electrons are even in number, and this run had no unpaired spins. The relaxation and the second sampling of k took 67 min of wall time on 16 CPU cores.

Its atoms are Li 1 to 6, Al 7 to 11, Br 12 to 65, Er 66 to 71 and Pb 72 to 78. These are the relaxed atoms nearest to the defect, and any others that moved far.

| Atom | From the defect (Å) | Offset x, y, z (Å) | Moved (Å) |
|---|---|---|---|
| Pb76 (the defect's) | 0.00 | 0.00 0.00 0.00 | 2.05 |
| Br60 | 2.80 | −2.75 −0.48 −0.24 | 0.35 |
| Br52 | 2.82 | 0.66 −1.92 1.95 | 0.19 |
| Br65 | 2.87 | 1.14 −1.74 −1.98 | 0.33 |
| Br30 | 3.15 | 1.86 1.88 1.72 | 0.13 |
| Br46 | 3.49 | −1.18 3.26 −0.39 | 0.08 |
| Br62 | 3.69 | −1.57 0.93 3.20 | 0.14 |
| Br31 | 3.77 | 2.24 2.10 −2.19 | 0.07 |
| Br32 | 4.18 | −1.37 1.19 −3.77 | 0.04 |
| Li3 | 4.20 | −0.30 3.21 2.69 | 0.20 |
| Pb72 | 4.35 | 2.71 −3.37 0.53 | 0.21 |
| Br24 | 4.55 | 4.49 −0.67 −0.22 | 0.13 |
| Br64 | 4.66 | −1.22 −4.49 −0.22 | 0.31 |
| Pb77 | 4.88 | −3.63 −3.24 0.40 | 0.52 |
| Li5 | 5.05 | −0.58 −4.44 2.34 | 0.34 |

VASP's levels round the last filled one were these, in eV.

```
 k-point     1 :       0.2300    0.2700   -0.2920
  band No.  band energies     occupation
    271      -0.2889      2.00000
    272      -0.2188      2.00000
    273      -0.1864      2.00000
    274      -0.1127      2.00000
    275      -0.0098      2.00000
    276       0.1679      2.00000
    277       3.7395      0.00000
    278       3.8901      0.00000
    279       4.0020      0.00000
    280       4.0328      0.00000
    281       4.1316      0.00000
    282       4.1652      0.00000
```

The mean potential at the atoms differs from the perfect cell's so that −0.086 eV is added to each, and the perfect cell's highest filled level, −0.318 eV, is taken away. The shares are from VASP's projections on the atoms.

| Band | Level (eV) | Filling | Atoms spanned | Largest shares |
|---|---|---|---|---|
| 274 | 0.12 | 1.00 | 12.5 | Br64 14%, Br65 12%, Br30 12% |
| 275 | 0.22 | 1.00 | 5.8 | Br64 38%, Br52 9%, Br60 6% |
| 276 | 0.40 | 1.00 | 8.1 | Br60 18%, Br30 17%, Br64 17% |
| 277 | 3.97 | 0.00 | 9.2 | Pb78 24%, Pb75 16%, Pb73 11% |

VASP's potentials at the atoms were these, in eV.

```
       1 -30.2891       2 -30.5355       3 -30.4026       4 -30.3101       5 -30.0345
       6 -30.2331       7 -82.9067       8 -82.8861       9 -82.9337      10 -83.0140
      11 -82.9610      12 -68.4090      13 -69.3133      14 -69.2527      15 -68.9243
      16 -69.4510      17 -69.0589      18 -68.4913      19 -69.0049      20 -68.7274
      21 -68.1486      22 -68.7727      23 -69.3838      24 -68.9737      25 -68.9124
      26 -68.3459      27 -69.1649      28 -69.2513      29 -69.2442      30 -68.2743
      31 -69.3471      32 -69.3840      33 -68.9904      34 -69.1176      35 -69.1210
      36 -68.4886      37 -69.0788      38 -68.8123      39 -68.5058      40 -68.8544
      41 -69.4197      42 -69.0475      43 -68.9696      44 -68.4083      45 -69.2979
      46 -69.5912      47 -69.2142      48 -68.1863      49 -69.1953      50 -69.1689
      51 -68.8104      52 -68.7352      53 -68.9950      54 -68.2755      55 -68.9802
      56 -68.8506      57 -68.1488      58 -68.7988      59 -69.3566      60 -68.3112
      61 -68.6602      62 -68.5626      63 -69.3120      64 -67.9579      65 -68.5030
      66 -41.4084      67 -41.6269      68 -41.5051      69 -41.6947      70 -41.5645
      71 -41.5269      72-101.9784      73-102.6015      74-102.3253      75-102.6689
      76-102.1164      77-101.7483      78-102.5002
```

The point-charge model gives +0.220 eV for the images. Beyond 5.13 Å the 62 far atoms' potentials differ from the model's by −0.089 V, with a scatter of 0.103 V. So E_corr = 0.220 − (−1)(−0.089) = +0.131 eV.

E_defect − E_perfect = −1463.7788 − (−1417.5977) = −46.181 eV.

With the second sampling of k the same atoms gave this.

```
   1 F= -.14637370E+04 E0= -.14637370E+04  d E =-.111533E-17
```

There the difference is −1463.7370 − (−1417.5708) = −46.166 eV. The error bar is √(0.015² + 0.103² + 0.001²), which is rounded to 0.11 eV.

Against the pure elements, with E_F = 0, E_f = −46.181 + (0.131) + (−6.666) − (−55.900) + (−1)(−0.732) = 3.92 ± 0.11 eV. It becomes 3.92 + (−5.13) − (−3.17) = 1.95 eV when Br-rich and 3.92 + (−0.36) − (0.02) = 3.54 eV when Br-poor.

##### Its transition levels

Its lowest states cross where E_F = (2.89 − (2.28))/1 = 0.61 eV, from +1 to 0 and E_F = (3.92 − (2.89))/1 = 1.02 eV, from 0 to −1.

#### The Br vacancy, on site Br1

##### Charge +1, from Br10

VASP printed this energy after each step of the relaxation, in eV, and then these last iterations.

```
   1 F= -.14034256E+04 E0= -.14034256E+04  d E =-.196132E-32
   1 F= -.14039059E+04 E0= -.14039059E+04  d E =-.140391E+04
   2 F= -.14041189E+04 E0= -.14041189E+04  d E =-.140412E+04
   3 F= -.14042288E+04 E0= -.14042288E+04  d E =-.140423E+04
   4 F= -.14042595E+04 E0= -.14042595E+04  d E =-.140426E+04
   5 F= -.14042727E+04 E0= -.14042727E+04  d E =-.140427E+04
   6 F= -.14042804E+04 E0= -.14042804E+04  d E =-.140428E+04
   7 F= -.14042864E+04 E0= -.14042864E+04  d E =-.140429E+04
   8 F= -.14042926E+04 E0= -.14042926E+04  d E =-.140429E+04
   9 F= -.14042947E+04 E0= -.14042947E+04  d E =-.140429E+04
  10 F= -.14042965E+04 E0= -.14042965E+04  d E =-.140430E+04
   1 F= -.14042972E+04 E0= -.14042972E+04  d E =-.135733E-22
   1 F= -.14042547E+04 E0= -.14042547E+04  d E =-.208246E-21
   1 F= -.14042963E+04 E0= -.14042963E+04  d E =-.258575E-22

       N       E                     dE             d eps       ncg     rms          rms(c)
...
DAV:  13    -0.140429654209E+04    0.21694E-03   -0.55213E-04   416   0.110E-01    0.204E-01
DAV:  14    -0.140429624011E+04    0.30198E-03   -0.13530E-03   544   0.154E-01    0.114E-01
DAV:  15    -0.140429679247E+04   -0.55236E-03   -0.59348E-03   864   0.159E-01    0.156E-01
DAV:  16    -0.140429660792E+04    0.18455E-03   -0.40434E-04   392   0.103E-01    0.139E-01
DAV:  17    -0.140429645039E+04    0.15752E-03   -0.17443E-04   328   0.115E-01    0.116E-01
DAV:  18    -0.140429631923E+04    0.13116E-03   -0.95760E-04   504   0.877E-02
   1 F= -.14042963E+04 E0= -.14042963E+04  d E =-.258575E-22

  free  energy   TOTEN  =     -1404.29631923 eV
  energy  without entropy=    -1404.29631923  energy(sigma->0) =    -1404.29631923
```

At this charge every ion could keep its nominal one. It started from the perfect crystal's positions, slightly shaken. In 14 steps F fell by 0.87 eV, E0 ended at −1404.2963 eV, and the largest force ended at 0.028 eV/Å. Its electrons are even in number, and this run had no unpaired spins. The relaxation and the second sampling of k took 36 min of wall time on 16 CPU cores.

Its atoms are Li 1 to 6, Al 7 to 12, Br 13 to 65, Er 66 to 71 and Pb 72 to 77. These are the relaxed atoms nearest to the defect, and any others that moved far.

| Atom | From the defect (Å) | Offset x, y, z (Å) | Moved (Å) |
|---|---|---|---|
| Li4 | 3.01 | −1.32 −2.50 1.05 | 0.37 |
| Li5 | 3.20 | 2.78 −1.53 −0.42 | 0.46 |
| Br27 | 3.50 | 1.09 −3.32 0.23 | 0.25 |
| Pb76 | 3.52 | −1.47 −0.47 −3.16 | 0.73 |
| Br31 | 3.66 | −2.27 −2.50 −1.40 | 0.23 |
| Br53 | 3.67 | 3.31 1.10 −1.13 | 0.18 |
| Br64 | 3.77 | 1.50 −1.30 −3.20 | 0.28 |
| Br60 | 3.85 | 0.26 2.27 −3.10 | 0.30 |
| Br35 | 3.89 | −3.44 1.21 −1.37 | 0.20 |
| Al11 | 3.92 | 2.14 0.96 −3.14 | 0.20 |
| Br37 | 4.04 | −3.42 −1.03 1.89 | 0.08 |
| Br57 | 4.05 | 1.13 1.76 3.47 | 0.04 |
| Br38 | 4.05 | −2.31 2.71 1.94 | 0.04 |
| Br54 | 4.11 | −0.04 −2.04 3.57 | 0.03 |

VASP's levels round the last filled one were these, in eV.

```
 k-point     1 :       0.2300    0.2700   -0.2920
  band No.  band energies     occupation
    261      -0.5998      2.00000
    262      -0.5782      2.00000
    263      -0.5530      2.00000
    264      -0.5393      2.00000
    265      -0.4402      2.00000
    266      -0.3977      2.00000
    267       3.2827      0.00000
    268       3.6382      0.00000
    269       3.8911      0.00000
    270       3.9449      0.00000
    271       3.9757      0.00000
    272       4.0182      0.00000
```

The mean potential at the atoms differs from the perfect cell's so that +0.079 eV is added to each, and the perfect cell's highest filled level, −0.318 eV, is taken away. The shares are from VASP's projections on the atoms.

| Band | Level (eV) | Filling | Atoms spanned | Largest shares |
|---|---|---|---|---|
| 266 | 0.00 | 1.00 | 8.4 | Br40 23%, Br45 17%, Br62 11% |
| 267 | 3.68 | 0.00 | 2.5 | Pb76 62%, Br64 7%, Br48 6% |

VASP's potentials at the atoms were these, in eV.

```
       1 -30.3585       2 -30.4504       3 -30.5267       4 -30.7409       5 -30.4513
       6 -30.4459       7 -83.0216       8 -82.9169       9 -83.1115      10 -82.8849
      11 -83.1997      12 -83.1063      13 -68.4460      14 -69.2307      15 -69.2158
      16 -68.8377      17 -69.4949      18 -69.0158      19 -68.4043      20 -69.0119
      21 -68.8148      22 -68.5081      23 -68.7940      24 -69.3155      25 -69.1791
      26 -68.8568      27 -68.6770      28 -69.3321      29 -69.5591      30 -69.2654
      31 -68.7074      32 -69.7647      33 -69.2253      34 -68.9178      35 -69.5201
      36 -69.0818      37 -68.5751      38 -69.0221      39 -68.7278      40 -68.4656
      41 -68.7672      42 -69.3602      43 -69.1739      44 -68.9862      45 -68.4290
      46 -69.2273      47 -69.5882      48 -69.5633      49 -68.5945      50 -69.2777
      51 -69.3360      52 -68.9605      53 -69.6591      54 -69.1211      55 -68.5204
      56 -69.2033      57 -68.8180      58 -68.8234      59 -69.5103      60 -69.4128
      61 -68.9794      62 -68.4978      63 -69.3589      64 -69.8145      65 -69.4185
      66 -41.5879      67 -41.5878      68 -41.4489      69 -41.6288      70 -41.5674
      71 -41.6908      72-102.3874      73-102.5085      74-102.2995      75-102.5909
      76-102.9314      77-102.6419
```

The point-charge model gives +0.220 eV for the images. Beyond 5.13 Å the 59 far atoms' potentials differ from the model's by +0.116 V, with a scatter of 0.081 V. So E_corr = 0.220 − (+1)(0.116) = +0.104 eV.

E_defect − E_perfect = −1404.2963 − (−1417.5977) = 13.301 eV.

With the second sampling of k the same atoms gave this.

```
   1 F= -.14042736E+04 E0= -.14042736E+04  d E =-.202001E-35
```

There the difference is −1404.2736 − (−1417.5708) = 13.297 eV. The error bar is √(0.004² + 0.081² + 0.002²), which is rounded to 0.08 eV.

Against the pure elements, with E_F = 0, E_f = 13.301 + (0.104) + (−13.062) + (+1)(−0.732) = −0.39 ± 0.08 eV. It becomes −0.39 + (0.02) = −0.37 eV when Br-rich and −0.39 + (−1.58) = −1.96 eV when Br-poor.

Another start, from the atoms of charge 0, ended at nearly the same energy, in 32 min of wall time on 16 CPU cores.

```
1 F= -.14042935E+04 E0= -.14042935E+04  d E =-.519039E-24
```

##### Charge +1, another start

VASP printed this energy after each step of the relaxation, in eV, and then these last iterations.

```
   1 F= -.14035603E+04 E0= -.14035603E+04  d E =-.419602E-32
   1 F= -.14040423E+04 E0= -.14040423E+04  d E =-.140404E+04
   2 F= -.14041437E+04 E0= -.14041437E+04  d E =-.140414E+04
   3 F= -.14042095E+04 E0= -.14042095E+04  d E =-.140421E+04
   4 F= -.14042334E+04 E0= -.14042334E+04  d E =-.140423E+04
   5 F= -.14042423E+04 E0= -.14042423E+04  d E =-.140424E+04
   6 F= -.14042456E+04 E0= -.14042456E+04  d E =-.140425E+04
   7 F= -.14042478E+04 E0= -.14042478E+04  d E =-.140425E+04
   1 F= -.14042493E+04 E0= -.14042493E+04  d E =-.258658E-29
   1 F= -.14041356E+04 E0= -.14041356E+04  d E =-.871731E-22
   1 F= -.14042487E+04 E0= -.14042487E+04  d E =-.696328E-14

       N       E                     dE             d eps       ncg     rms          rms(c)
...
DAV:   9    -0.140426015144E+04    0.22504E-01   -0.47428E-02   968   0.786E-01    0.113E+00
DAV:  10    -0.140425964473E+04    0.50671E-03   -0.12565E-02   888   0.262E-01    0.101E+00
DAV:  11    -0.140425383176E+04    0.58130E-02   -0.45155E-03   832   0.206E-01    0.829E-01
DAV:  12    -0.140424818904E+04    0.56427E-02   -0.15179E-02   968   0.355E-01    0.521E-01
DAV:  13    -0.140424858982E+04   -0.40078E-03   -0.22739E-02   888   0.294E-01    0.170E-01
DAV:  14    -0.140424868530E+04   -0.95476E-04   -0.89973E-04   488   0.119E-01
   1 F= -.14042487E+04 E0= -.14042487E+04  d E =-.696328E-14

  free  energy   TOTEN  =     -1404.24868530 eV
  energy  without entropy=    -1404.24868530  energy(sigma->0) =    -1404.24868530
```

At this charge every ion could keep its nominal one. It started from the perfect crystal's positions, slightly shaken. In 11 steps F fell by 0.69 eV, E0 ended at −1404.2487 eV, and the largest force ended at 0.052 eV/Å. Its electrons are even in number, and this run had no unpaired spins. The relaxation and the second sampling of k took 26 min of wall time on 16 CPU cores.

Its atoms are Li 1 to 6, Al 7 to 12, Br 13 to 65, Er 66 to 71 and Pb 72 to 77. These are the relaxed atoms nearest to the defect, and any others that moved far.

| Atom | From the defect (Å) | Offset x, y, z (Å) | Moved (Å) |
|---|---|---|---|
| Li6 | 3.02 | 1.43 0.49 2.61 | 0.39 |
| Pb72 | 3.17 | 1.28 2.59 −1.31 | 0.37 |
| Li5 | 3.25 | −2.59 1.58 1.16 | 0.51 |
| Br54 | 3.61 | −0.97 1.58 3.11 | 0.22 |
| Br64 | 3.69 | −2.86 1.42 −1.85 | 0.19 |
| Br17 | 3.69 | −1.21 −3.48 0.11 | 0.11 |
| Br22 | 3.72 | 2.38 2.57 1.26 | 0.17 |
| Br49 | 3.81 | 0.51 0.33 −3.76 | 0.08 |
| Br27 | 3.86 | −3.45 −0.81 1.54 | 0.14 |
| Br20 | 3.91 | 0.08 −2.07 3.32 | 0.07 |
| Br45 | 3.99 | 3.50 −0.93 1.67 | 0.07 |
| Br52 | 4.02 | −1.08 3.87 0.13 | 0.08 |
| Br43 | 4.12 | 2.77 −2.37 −1.93 | 0.03 |
| Er66 | 4.64 | −2.26 −0.70 3.99 | 0.06 |

VASP's levels round the last filled one were these, in eV.

```
 k-point     1 :       0.2300    0.2700   -0.2920
  band No.  band energies     occupation
    261      -0.6075      2.00000
    262      -0.5740      2.00000
    263      -0.5663      2.00000
    264      -0.4957      2.00000
    265      -0.4570      2.00000
    266      -0.3970      2.00000
    267       3.1245      0.00000
    268       3.6735      0.00000
    269       3.9096      0.00000
    270       3.9699      0.00000
    271       3.9985      0.00000
    272       4.0430      0.00000
```

The mean potential at the atoms differs from the perfect cell's so that +0.074 eV is added to each, and the perfect cell's highest filled level, −0.318 eV, is taken away. The shares are from VASP's projections on the atoms.

| Band | Level (eV) | Filling | Atoms spanned | Largest shares |
|---|---|---|---|---|
| 266 | 0.00 | 1.00 | 8.5 | Br62 22%, Br40 22%, Br57 8% |
| 267 | 3.52 | 0.00 | 2.1 | Pb72 67%, Br25 16%, Br22 4% |

VASP's potentials at the atoms were these, in eV.

```
       1 -30.5187       2 -30.4557       3 -30.3645       4 -30.4813       5 -30.5276
       6 -30.7942       7 -83.2987       8 -82.9770       9 -83.0097      10 -82.8725
      11 -83.1609      12 -82.8743      13 -68.4972      14 -69.2412      15 -69.2354
      16 -68.8893      17 -69.6271      18 -69.1822      19 -68.4778      20 -69.1262
      21 -68.8344      22 -68.8335      23 -68.8327      24 -69.3768      25 -69.9120
      26 -68.9302      27 -68.5851      28 -69.2971      29 -69.7876      30 -69.4088
      31 -68.4790      32 -69.2418      33 -69.1759      34 -68.8167      35 -69.4885
      36 -68.9952      37 -68.4313      38 -69.0303      39 -68.7770      40 -68.4818
      41 -68.7699      42 -69.2793      43 -69.1532      44 -68.8498      45 -68.5797
      46 -69.2337      47 -69.5182      48 -69.2665      49 -69.3886      50 -69.2179
      51 -68.8829      52 -69.6897      53 -69.0724      54 -68.7250      55 -69.0283
      56 -68.7476      57 -68.5762      58 -68.7525      59 -69.3259      60 -69.2033
      61 -68.9398      62 -68.4204      63 -69.2023      64 -69.6565      65 -69.5125
      66 -41.6364      67 -41.6547      68 -41.5423      69 -41.5770      70 -41.4577
      71 -41.6399      72-103.0169      73-102.5599      74-102.3346      75-102.4873
      76-102.3659      77-102.5524
```

The point-charge model gives +0.220 eV for the images. Beyond 5.13 Å the 58 far atoms' potentials differ from the model's by +0.094 V, with a scatter of 0.093 V. So E_corr = 0.220 − (+1)(0.094) = +0.125 eV.

E_defect − E_perfect = −1404.2487 − (−1417.5977) = 13.349 eV.

With the second sampling of k the same atoms gave this.

```
   1 F= -.14042257E+04 E0= -.14042257E+04  d E =-.281034E-11
```

There the difference is −1404.2258 − (−1417.5708) = 13.345 eV. The error bar is √(0.004² + 0.093² + 0.003²), which is rounded to 0.09 eV.

Against the pure elements, with E_F = 0, E_f = 13.349 + (0.125) + (−13.062) + (+1)(−0.732) = −0.32 ± 0.09 eV. It becomes −0.32 + (0.02) = −0.30 eV when Br-rich and −0.32 + (−1.58) = −1.90 eV when Br-poor. The first start shown for this charge has a formation energy lower by 0.069 eV, and that one counts.

##### Charge 0, from Br10

VASP printed this energy after each step of the relaxation, in eV, and then these last iterations.

```
   1 F= -.14009070E+04 E0= -.14009070E+04  d E =-.690716E-12  mag=     1.0000
   1 F= -.14014155E+04 E0= -.14014155E+04  d E =-.140142E+04  mag=     1.0010
   2 F= -.14015814E+04 E0= -.14015814E+04  d E =-.140158E+04  mag=     0.9997
   3 F= -.14016652E+04 E0= -.14016652E+04  d E =-.140167E+04  mag=     1.0002
   4 F= -.14017022E+04 E0= -.14017022E+04  d E =-.140170E+04  mag=     0.9993
   5 F= -.14017147E+04 E0= -.14017147E+04  d E =-.140171E+04  mag=     0.9999
   6 F= -.14017207E+04 E0= -.14017207E+04  d E =-.140172E+04  mag=     1.0000
   7 F= -.14017234E+04 E0= -.14017234E+04  d E =-.140172E+04  mag=     1.0001
   8 F= -.14017248E+04 E0= -.14017248E+04  d E =-.140172E+04  mag=     0.9998
   1 F= -.14017253E+04 E0= -.14017253E+04  d E =-.561849E-11  mag=     1.0000

       N       E                     dE             d eps       ncg     rms          rms(c)
...
DAV:   3    -0.140172835944E+04    0.29848E-01   -0.82085E-02  1800   0.754E-01    0.416E-01
DAV:   4    -0.140172585978E+04    0.24997E-02   -0.46154E-02  1830   0.469E-01    0.234E-01
DAV:   5    -0.140172610615E+04   -0.24637E-03   -0.10009E-02  1800   0.256E-01    0.242E-01
DAV:   6    -0.140172579298E+04    0.31317E-03   -0.11313E-03  1320   0.121E-01    0.859E-02
DAV:   7    -0.140172544362E+04    0.34936E-03   -0.39050E-04   810   0.106E-01    0.307E-02
DAV:   8    -0.140172534595E+04    0.97672E-04   -0.36921E-04   780   0.118E-01
   1 F= -.14017253E+04 E0= -.14017253E+04  d E =-.561849E-11  mag=     1.0000

  free  energy   TOTEN  =     -1401.72534595 eV
  energy  without entropy=    -1401.72534595  energy(sigma->0) =    -1401.72534595
```

It has 1 electron more than the nominal charges would give. It started from PET-OMat's structure, slightly shaken. In 10 steps F fell by 0.82 eV, E0 ended at −1401.7253 eV, and the largest force ended at 0.038 eV/Å. The cell's moment is 1.00 μB. The relaxation and the second sampling of k took 10 min of wall time on 60 CPU cores.

Its atoms are Li 1 to 6, Al 7 to 12, Br 13 to 65, Er 66 to 71 and Pb 72 to 77. These are the relaxed atoms nearest to the defect, and any others that moved far or hold much spin, with the moments that VASP found in their spheres.

| Atom | From the defect (Å) | Offset x, y, z (Å) | Moved (Å) | Moment (μB) |
|---|---|---|---|---|
| Pb76 | 2.34 | −1.12 −0.32 −2.03 | 0.47 | 0.30 |
| Li4 | 3.05 | −1.42 −2.54 0.93 | 0.42 | 0.00 |
| Li5 | 3.13 | 2.69 −1.50 −0.55 | 0.39 | 0.00 |
| Br27 | 3.50 | 1.05 −3.33 0.17 | 0.25 | 0.01 |
| Br53 | 3.67 | 3.29 1.09 −1.21 | 0.17 | 0.00 |
| Br31 | 3.94 | −2.50 −2.72 −1.36 | 0.11 | 0.01 |
| Br35 | 3.99 | −3.60 1.21 −1.22 | 0.04 | 0.00 |
| Br62 | 4.00 | 1.14 3.82 0.24 | 0.07 | 0.00 |
| Br64 | 4.00 | 1.63 −1.26 −3.43 | 0.06 | 0.00 |
| Br57 | 4.05 | 1.10 1.72 3.50 | 0.04 | 0.00 |
| Br38 | 4.06 | −2.33 2.68 1.98 | 0.03 | 0.00 |
| Br54 | 4.08 | −0.07 −2.04 3.53 | 0.04 | 0.00 |
| Al11 | 4.08 | 2.20 1.00 −3.29 | 0.09 | 0.00 |
| Br60 | 4.11 | 0.40 2.39 −3.31 | 0.05 | 0.00 |

VASP's levels round the last filled one were these, in eV.

```
 spin component 1
 k-point     1 :       0.2300    0.2700   -0.2920
  band No.  band energies     occupation
    262      -0.6248      1.00000
    263      -0.6085      1.00000
    264      -0.5541      1.00000
    265      -0.4980      1.00000
    266      -0.4770      1.00000
    267       2.2732      1.00000
    268       3.7376      0.00000
    269       3.9203      0.00000
    270       3.9630      0.00000
    271       4.0049      0.00000
    272       4.0370      0.00000
    273       4.0514      0.00000
 spin component 2
 k-point     1 :       0.2300    0.2700   -0.2920
  band No.  band energies     occupation
    261      -0.6479      1.00000
    262      -0.6198      1.00000
    263      -0.6071      1.00000
    264      -0.5161      1.00000
    265      -0.4938      1.00000
    266      -0.4694      1.00000
    267       3.6436      0.00000
    268       3.7631      0.00000
    269       3.9332      0.00000
    270       3.9658      0.00000
    271       4.0173      0.00000
    272       4.0421      0.00000
```

The mean potential at the atoms differs from the perfect cell's so that +0.074 eV is added to each, and the perfect cell's highest filled level, −0.318 eV, is taken away. The shares are from VASP's projections on the atoms.

| Spin | Band | Level (eV) | Filling | Atoms spanned | Largest shares |
|---|---|---|---|---|---|
| up | 267 | 2.67 | 1.00 | 1.6 | Pb76 78%, Br31 6%, Br32 3% |
| up | 268 | 4.13 | 0.00 | 12.3 | Pb73 18%, Pb77 14%, Pb75 12% |
| down | 266 | −0.08 | 1.00 | 12.4 | Br13 18%, Br40 13%, Br31 9% |
| down | 267 | 4.04 | 0.00 | 3.8 | Pb76 50%, Pb72 6%, Pb74 4% |

E_defect − E_perfect = −1401.7253 − (−1417.5977) = 15.872 eV.

With the second sampling of k the same atoms gave this.

```
   1 F= -.14017082E+04 E0= -.14017082E+04  d E =-.544552E-14  mag=     1.0001
```

There the difference is −1401.7082 − (−1417.5708) = 15.863 eV. The error bar is √(0.010² + 0.001²), which is rounded to 0.01 eV.

Against the pure elements, with E_F = 0, E_f = 15.872 + (−13.062) = 2.81 ± 0.01 eV. It becomes 2.81 + (0.02) = 2.83 eV when Br-rich and 2.81 + (−1.58) = 1.23 eV when Br-poor.

Another start, from the atoms of charge +1, ended at nearly the same energy, in 22 min of wall time on 60 CPU cores.

```
1 F= -.14017247E+04 E0= -.14017247E+04  d E =-.132562E-35  mag=     1.0000
```

##### Charge 0, another start

VASP printed this energy after each step of the relaxation, in eV, and then these last iterations.

```
   1 F= -.14007989E+04 E0= -.14007988E+04  d E =-.945854E-04  mag=     1.0000
   1 F= -.14013697E+04 E0= -.14013697E+04  d E =-.140137E+04  mag=     1.0005
   2 F= -.14015654E+04 E0= -.14015654E+04  d E =-.140157E+04  mag=     1.0007
   3 F= -.14016292E+04 E0= -.14016292E+04  d E =-.140163E+04  mag=     1.0010
   4 F= -.14016493E+04 E0= -.14016493E+04  d E =-.140165E+04  mag=     1.0001
   5 F= -.14016586E+04 E0= -.14016586E+04  d E =-.140166E+04  mag=     0.9990
   6 F= -.14016637E+04 E0= -.14016637E+04  d E =-.140166E+04  mag=     1.0003
   7 F= -.14016676E+04 E0= -.14016676E+04  d E =-.140167E+04  mag=     0.9998
   8 F= -.14016699E+04 E0= -.14016699E+04  d E =-.140167E+04  mag=     0.9999
   1 F= -.14016714E+04 E0= -.14016714E+04  d E =-.347830E-21  mag=     1.0000
   1 F= -.14016268E+04 E0= -.14016268E+04  d E =-.265094E-31  mag=     1.0000
   1 F= -.14016714E+04 E0= -.14016714E+04  d E =-.559784E-20  mag=     1.0000

       N       E                     dE             d eps       ncg     rms          rms(c)
...
DAV:  17    -0.140167281354E+04    0.12243E-02   -0.11544E-02  1808   0.228E-01    0.393E-01
DAV:  18    -0.140167235437E+04    0.45917E-03   -0.94442E-04   992   0.150E-01    0.346E-01
DAV:  19    -0.140167170462E+04    0.64974E-03   -0.77657E-04   856   0.127E-01    0.287E-01
DAV:  20    -0.140167117843E+04    0.52620E-03   -0.32386E-03  1416   0.176E-01    0.196E-01
DAV:  21    -0.140167141656E+04   -0.23813E-03   -0.24164E-03  1496   0.150E-01    0.189E-01
DAV:  22    -0.140167144569E+04   -0.29127E-04   -0.52860E-04   776   0.108E-01
   1 F= -.14016714E+04 E0= -.14016714E+04  d E =-.559784E-20  mag=     1.0000

  free  energy   TOTEN  =     -1401.67144569 eV
  energy  without entropy=    -1401.67144569  energy(sigma->0) =    -1401.67144569
```

It has 1 electron more than the nominal charges would give. It started from PET-MAD's structure, slightly shaken. In 12 steps F fell by 0.87 eV, E0 ended at −1401.6715 eV, and the largest force ended at 0.028 eV/Å. The cell's moment is 1.00 μB. The relaxation and the second sampling of k took 46 min of wall time on 16 CPU cores.

Its atoms are Li 1 to 6, Al 7 to 12, Br 13 to 65, Er 66 to 71 and Pb 72 to 77. These are the relaxed atoms nearest to the defect, and any others that moved far or hold much spin, with the moments that VASP found in their spheres.

| Atom | From the defect (Å) | Offset x, y, z (Å) | Moved (Å) | Moment (μB) |
|---|---|---|---|---|
| Pb72 | 2.32 | 1.08 1.86 −0.86 | 0.53 | 0.30 |
| Li6 | 2.98 | 1.47 0.63 2.52 | 0.37 | 0.00 |
| Li5 | 3.19 | −2.50 1.62 1.13 | 0.45 | 0.00 |
| Br54 | 3.70 | −0.96 1.62 3.19 | 0.14 | 0.01 |
| Br17 | 3.71 | −1.22 −3.50 0.09 | 0.08 | 0.00 |
| Br64 | 3.72 | −2.87 1.41 −1.90 | 0.15 | 0.00 |
| Br27 | 3.82 | −3.41 −0.78 1.55 | 0.15 | 0.00 |
| Br49 | 3.90 | 0.46 0.26 −3.87 | 0.10 | 0.00 |
| Br20 | 3.92 | 0.08 −2.05 3.33 | 0.05 | 0.00 |
| Br22 | 3.96 | 2.49 2.72 1.44 | 0.09 | 0.01 |
| Br45 | 3.98 | 3.51 −0.88 1.65 | 0.06 | 0.00 |
| Br52 | 3.99 | −1.12 3.82 0.17 | 0.06 | 0.00 |
| Br43 | 4.12 | 2.77 −2.35 −1.93 | 0.03 | 0.00 |
| Er66 | 4.63 | −2.24 −0.66 4.00 | 0.06 | 0.00 |

VASP's levels round the last filled one were these, in eV.

```
 spin component 1
 k-point     1 :       0.2300    0.2700   -0.2920
  band No.  band energies     occupation
    262      -0.6368      1.00000
    263      -0.6119      1.00000
    264      -0.5462      1.00000
    265      -0.5012      1.00000
    266      -0.4406      1.00000
    267       2.3544      1.00000
    268       3.6661      0.00000
    269       3.8455      0.00000
    270       3.9134      0.00000
    271       3.9806      0.00000
    272       4.0329      0.00000
    273       4.0431      0.00000
 spin component 2
 k-point     1 :       0.2300    0.2700   -0.2920
  band No.  band energies     occupation
    261      -0.6471      1.00000
    262      -0.6269      1.00000
    263      -0.6057      1.00000
    264      -0.5439      1.00000
    265      -0.4986      1.00000
    266      -0.4339      1.00000
    267       3.6876      0.00000
    268       3.7373      0.00000
    269       3.9081      0.00000
    270       3.9477      0.00000
    271       4.0014      0.00000
    272       4.0444      0.00000
```

The mean potential at the atoms differs from the perfect cell's so that +0.073 eV is added to each, and the perfect cell's highest filled level, −0.318 eV, is taken away. The shares are from VASP's projections on the atoms.

| Spin | Band | Level (eV) | Filling | Atoms spanned | Largest shares |
|---|---|---|---|---|---|
| up | 267 | 2.75 | 1.00 | 1.7 | Pb72 76%, Br22 6%, Br25 5% |
| up | 268 | 4.06 | 0.00 | 13.4 | Pb76 13%, Pb77 13%, Pb75 11% |
| down | 266 | −0.04 | 1.00 | 11.7 | Br40 15%, Br22 14%, Br62 12% |
| down | 267 | 4.08 | 0.00 | 12.9 | Pb77 15%, Pb73 13%, Pb75 13% |

E_defect − E_perfect = −1401.6715 − (−1417.5977) = 15.926 eV.

With the second sampling of k the same atoms gave this.

```
   1 F= -.14016519E+04 E0= -.14016519E+04  d E =-.257993E-20  mag=     1.0001
```

There the difference is −1401.6519 − (−1417.5708) = 15.919 eV. The error bar is √(0.007² + 0.001²), which is rounded to 0.01 eV.

Against the pure elements, with E_F = 0, E_f = 15.926 + (−13.062) = 2.86 ± 0.01 eV. It becomes 2.86 + (0.02) = 2.88 eV when Br-rich and 2.86 + (−1.58) = 1.29 eV when Br-poor. The first start shown for this charge has a formation energy lower by 0.054 eV, and that one counts.

Another start, from the atoms of charge −1, ended at nearly the same energy, in 17 min of wall time on 60 CPU cores.

```
1 F= -.14016713E+04 E0= -.14016713E+04  d E =-.193889E-17  mag=     1.0000
```

##### Charge −1, from the atoms of charge 0

VASP printed this energy after each step of the relaxation, in eV, and then these last iterations.

```
   1 F= -.13979949E+04 E0= -.13979949E+04  d E =-.409400E-04
   1 F= -.13980960E+04 E0= -.13980960E+04  d E =-.139810E+04
   2 F= -.13981391E+04 E0= -.13981391E+04  d E =-.139814E+04
   3 F= -.13981715E+04 E0= -.13981715E+04  d E =-.139817E+04
   4 F= -.13981997E+04 E0= -.13981997E+04  d E =-.139820E+04
   5 F= -.13982682E+04 E0= -.13982682E+04  d E =-.139827E+04
   6 F= -.13982218E+04 E0= -.13982218E+04  d E =-.139822E+04
   7 F= -.13983566E+04 E0= -.13983566E+04  d E =-.139836E+04
   8 F= -.13984374E+04 E0= -.13984374E+04  d E =-.139844E+04
   9 F= -.13985197E+04 E0= -.13985197E+04  d E =-.139852E+04
  10 F= -.13986050E+04 E0= -.13986050E+04  d E =-.139861E+04
  11 F= -.13986709E+04 E0= -.13986709E+04  d E =-.139867E+04
  12 F= -.13987060E+04 E0= -.13987060E+04  d E =-.139871E+04
  13 F= -.13987324E+04 E0= -.13987324E+04  d E =-.139873E+04
  14 F= -.13987509E+04 E0= -.13987509E+04  d E =-.139875E+04
  15 F= -.13987607E+04 E0= -.13987607E+04  d E =-.139876E+04
  16 F= -.13987691E+04 E0= -.13987691E+04  d E =-.139877E+04
  17 F= -.13987729E+04 E0= -.13987729E+04  d E =-.139877E+04
  18 F= -.13987761E+04 E0= -.13987761E+04  d E =-.139878E+04
   1 F= -.13987768E+04 E0= -.13987768E+04  d E =-.136379E-30

       N       E                     dE             d eps       ncg     rms          rms(c)
...
DAV:   5    -0.139877833979E+04   -0.38714E-02   -0.58488E-02   960   0.578E-01    0.482E-01
DAV:   6    -0.139877777569E+04    0.56409E-03   -0.46166E-03   912   0.239E-01    0.267E-01
DAV:   7    -0.139877707449E+04    0.70120E-03   -0.43945E-03   880   0.177E-01    0.150E-01
DAV:   8    -0.139877704369E+04    0.30798E-04   -0.24290E-03   752   0.144E-01    0.106E-01
DAV:   9    -0.139877684958E+04    0.19412E-03   -0.18599E-04   328   0.875E-02    0.611E-02
DAV:  10    -0.139877681369E+04    0.35890E-04   -0.29337E-04   344   0.104E-01
   1 F= -.13987768E+04 E0= -.13987768E+04  d E =-.136379E-30

  free  energy   TOTEN  =     -1398.77681369 eV
  energy  without entropy=    -1398.77681369  energy(sigma->0) =    -1398.77681369
```

It has 2 electrons more than the nominal charges would give. It started from an earlier relaxed structure of charge 0, whose atoms had ended in other places. In 20 steps F fell by 0.78 eV, E0 ended at −1398.7768 eV, and the largest force ended at 0.031 eV/Å. Its electrons are even in number, and this run had no unpaired spins. The relaxation and the second sampling of k took 32 min of wall time on 16 CPU cores.

Its atoms are Li 1 to 6, Al 7 to 12, Br 13 to 65, Er 66 to 71 and Pb 72 to 77. These are the relaxed atoms nearest to the defect, and any others that moved far.

| Atom | From the defect (Å) | Offset x, y, z (Å) | Moved (Å) |
|---|---|---|---|
| Pb76 | 2.46 | −1.53 0.03 −1.92 | 0.75 |
| Li5 | 3.09 | 2.62 −1.51 −0.63 | 0.35 |
| Li4 | 3.09 | −1.46 −2.56 0.93 | 0.48 |
| Br27 | 3.50 | 1.02 −3.34 0.18 | 0.26 |
| Br53 | 3.60 | 3.20 1.10 −1.24 | 0.26 |
| Br31 | 3.86 | −2.49 −2.63 −1.33 | 0.12 |
| Br64 | 3.95 | 1.51 −1.26 −3.43 | 0.17 |
| Br57 | 3.97 | 1.06 1.66 3.45 | 0.13 |
| Br62 | 4.01 | 1.16 3.83 0.26 | 0.08 |
| Al11 | 4.03 | 2.08 0.98 −3.31 | 0.22 |
| Br35 | 4.07 | −3.86 1.12 −0.60 | 0.74 |
| Br38 | 4.10 | −2.30 2.78 1.94 | 0.08 |
| Br55 | 4.10 | 3.53 −1.03 1.82 | 0.07 |
| Br54 | 4.13 | −0.06 −2.07 3.57 | 0.07 |
| Al9 | 5.14 | −3.97 0.72 −3.17 | 0.84 |
| Br48 | 6.49 | −3.27 1.52 −5.39 | 0.44 |
| Br43 | 7.10 | −5.95 2.16 −3.23 | 0.67 |
| Pb74 | 7.73 | −0.85 7.25 −2.54 | 0.35 |

These pairs are much closer than any of their kind in the perfect crystal: Al–Pb at 2.83 Å.

VASP's levels round the last filled one were these, in eV.

```
 k-point     1 :       0.2300    0.2700   -0.2920
  band No.  band energies     occupation
    262      -0.4971      2.00000
    263      -0.4115      2.00000
    264      -0.2677      2.00000
    265      -0.1989      2.00000
    266      -0.1172      2.00000
    267       2.0214      2.00000
    268       3.6826      0.00000
    269       3.8599      0.00000
    270       3.8907      0.00000
    271       3.9482      0.00000
    272       3.9866      0.00000
    273       4.0064      0.00000
```

The mean potential at the atoms differs from the perfect cell's so that +0.047 eV is added to each, and the perfect cell's highest filled level, −0.318 eV, is taken away. The shares are from VASP's projections on the atoms.

| Band | Level (eV) | Filling | Atoms spanned | Largest shares |
|---|---|---|---|---|
| 265 | 0.17 | 1.00 | 7.9 | Br43 20%, Br35 18%, Br40 15% |
| 266 | 0.25 | 1.00 | 4.6 | Br43 35%, Br35 28%, Br40 6% |
| 267 | 2.39 | 1.00 | 4.1 | Pb76 42%, Br35 16%, Al9 16% |
| 268 | 4.05 | 0.00 | 9.2 | Pb73 26%, Pb77 14%, Pb75 11% |

VASP's potentials at the atoms were these, in eV.

```
       1 -30.5470       2 -30.3683       3 -30.2422       4 -30.6417       5 -30.7236
       6 -30.6111       7 -83.1134       8 -83.0914       9 -82.0144      10 -82.9734
      11 -83.0077      12 -82.9543      13 -68.2136      14 -69.2948      15 -69.4117
      16 -69.0850      17 -69.4216      18 -69.2653      19 -68.6072      20 -69.2479
      21 -69.0535      22 -68.6213      23 -69.0566      24 -69.5460      25 -69.2666
      26 -69.0920      27 -68.8426      28 -69.4163      29 -69.6501      30 -69.4125
      31 -68.2025      32 -69.1300      33 -69.2424      34 -68.8987      35 -68.4603
      36 -69.1050      37 -68.5918      38 -69.1960      39 -68.9948      40 -68.4221
      41 -68.9468      42 -69.3909      43 -68.3972      44 -68.7398      45 -68.5868
      46 -69.4145      47 -69.0693      48 -68.6011      49 -68.7114      50 -69.4507
      51 -69.3869      52 -69.0945      53 -69.6283      54 -69.2896      55 -68.7501
      56 -69.3215      57 -68.9465      58 -68.9663      59 -69.4578      60 -69.0114
      61 -69.0829      62 -68.5590      63 -69.2336      64 -69.2646      65 -69.3976
      66 -41.8186      67 -41.8518      68 -41.6792      69 -41.5922      70 -41.6214
      71 -41.8492      72-102.5419      73-102.7766      74-102.2304      75-102.5051
      76-101.0108      77-102.7607
```

The point-charge model gives +0.220 eV for the images. Beyond 5.13 Å the 59 far atoms' potentials differ from the model's by 0.000 V, with a scatter of 0.228 V. So E_corr = 0.220 − (−1)(0.000) = +0.219 eV.

E_defect − E_perfect = −1398.7768 − (−1417.5977) = 18.821 eV.

With the second sampling of k the same atoms gave this.

```
   1 F= -.13987705E+04 E0= -.13987705E+04  d E =-.411686E-14
```

There the difference is −1398.7705 − (−1417.5708) = 18.800 eV. The error bar is √(0.021² + 0.228² + 0.003²), which is rounded to 0.23 eV.

Against the pure elements, with E_F = 0, E_f = 18.821 + (0.219) + (−13.062) + (−1)(−0.732) = 6.71 ± 0.23 eV. It becomes 6.71 + (0.02) = 6.73 eV when Br-rich and 6.71 + (−1.58) = 5.13 eV when Br-poor.

##### Charge −1, another start

VASP printed this energy after each step of the relaxation, in eV, and then these last iterations.

```
   1 F= -.13974775E+04 E0= -.13974735E+04  d E =-.797465E-02
   1 F= -.13978280E+04 E0= -.13978257E+04  d E =-.139783E+04
   2 F= -.13980062E+04 E0= -.13980060E+04  d E =-.139801E+04
   3 F= -.13980222E+04 E0= -.13980222E+04  d E =-.139802E+04
   4 F= -.13980564E+04 E0= -.13980564E+04  d E =-.139806E+04
   5 F= -.13980847E+04 E0= -.13980847E+04  d E =-.139808E+04
   6 F= -.13981021E+04 E0= -.13981021E+04  d E =-.139810E+04
   7 F= -.13981141E+04 E0= -.13981141E+04  d E =-.139811E+04
   8 F= -.13981170E+04 E0= -.13981170E+04  d E =-.139812E+04
   9 F= -.13981210E+04 E0= -.13981210E+04  d E =-.139812E+04
  10 F= -.13981249E+04 E0= -.13981249E+04  d E =-.139812E+04
  11 F= -.13981280E+04 E0= -.13981280E+04  d E =-.139813E+04
  12 F= -.13981301E+04 E0= -.13981301E+04  d E =-.139813E+04
  13 F= -.13981318E+04 E0= -.13981318E+04  d E =-.139813E+04
  14 F= -.13981334E+04 E0= -.13981334E+04  d E =-.139813E+04
  15 F= -.13981342E+04 E0= -.13981342E+04  d E =-.139813E+04
   1 F= -.13981358E+04 E0= -.13981358E+04  d E =-.386789E-13
   1 F= -.13980556E+04 E0= -.13980556E+04  d E =-.175994E-06
   1 F= -.13981374E+04 E0= -.13981374E+04  d E =-.662963E-16

       N       E                     dE             d eps       ncg     rms          rms(c)
...
DAV:  13    -0.139813848163E+04    0.16618E-03   -0.47315E-02   944   0.459E-01    0.564E-01
DAV:  14    -0.139813850717E+04   -0.25536E-04   -0.35006E-03   904   0.165E-01    0.499E-01
DAV:  15    -0.139813730752E+04    0.11997E-02   -0.34366E-03   848   0.158E-01    0.344E-01
DAV:  16    -0.139813718376E+04    0.12375E-03   -0.52293E-03   968   0.168E-01    0.242E-01
DAV:  17    -0.139813743677E+04   -0.25301E-03   -0.54263E-04   424   0.970E-02    0.215E-01
DAV:  18    -0.139813741082E+04    0.25953E-04   -0.22397E-04   328   0.114E-01
   1 F= -.13981374E+04 E0= -.13981374E+04  d E =-.662963E-16

  free  energy   TOTEN  =     -1398.13741082 eV
  energy  without entropy=    -1398.13741082  energy(sigma->0) =    -1398.13741082
```

It has 2 electrons more than the nominal charges would give. It started from the perfect crystal's positions, slightly shaken. In 19 steps F fell by 0.66 eV, E0 ended at −1398.1374 eV, and the largest force ended at 0.024 eV/Å. Its electrons are even in number, and this run had no unpaired spins. The relaxation and the second sampling of k took 38 min of wall time on 16 CPU cores.

Its atoms are Li 1 to 6, Al 7 to 12, Br 13 to 65, Er 66 to 71 and Pb 72 to 77. These are the relaxed atoms nearest to the defect, and any others that moved far.

| Atom | From the defect (Å) | Offset x, y, z (Å) | Moved (Å) |
|---|---|---|---|
| Pb72 | 1.98 | 0.72 1.68 −0.75 | 0.87 |
| Li6 | 2.46 | 1.17 0.61 2.07 | 0.25 |
| Li5 | 2.68 | −2.06 1.36 1.04 | 0.17 |
| Br64 | 3.70 | −2.76 1.46 −2.00 | 0.17 |
| Br17 | 3.74 | −1.24 −3.52 0.10 | 0.06 |
| Br27 | 3.82 | −3.37 −0.85 1.60 | 0.10 |
| Br22 | 3.89 | 2.46 2.69 1.36 | 0.03 |
| Br54 | 3.90 | −1.03 1.66 3.37 | 0.09 |
| Br49 | 3.94 | 0.43 0.12 −3.92 | 0.25 |
| Br20 | 3.95 | 0.05 −2.07 3.37 | 0.01 |
| Br45 | 3.97 | 3.50 −0.93 1.62 | 0.06 |
| Br52 | 4.07 | −1.14 3.90 0.20 | 0.07 |
| Br43 | 4.15 | 2.81 −2.36 −1.92 | 0.03 |
| Er66 | 4.68 | −2.25 −0.66 4.05 | 0.02 |

These pairs are much closer than any of their kind in the perfect crystal: Pb–Li at 3.05 Å.

VASP's levels round the last filled one were these, in eV.

```
 k-point     1 :       0.2300    0.2700   -0.2920
  band No.  band energies     occupation
    262      -0.5711      2.00000
    263      -0.5328      2.00000
    264      -0.4927      2.00000
    265      -0.3570      2.00000
    266      -0.2939      2.00000
    267       3.2920      2.00000
    268       3.5837      0.00000
    269       3.7889      0.00000
    270       3.8568      0.00000
    271       3.9092      0.00000
    272       3.9880      0.00000
    273       3.9982      0.00000
```

The mean potential at the atoms differs from the perfect cell's so that +0.071 eV is added to each, and the perfect cell's highest filled level, −0.318 eV, is taken away. The shares are from VASP's projections on the atoms.

| Band | Level (eV) | Filling | Atoms spanned | Largest shares |
|---|---|---|---|---|
| 267 | 3.68 | 1.00 | 2 | Pb72 69%, Li6 6%, Br22 4% |
| 268 | 3.97 | 0.00 | 10.4 | Pb75 18%, Pb77 17%, Pb73 15% |

VASP's potentials at the atoms were these, in eV.

```
       1 -30.3608       2 -30.5658       3 -30.5973       4 -30.6286       5 -30.3596
       6 -30.1582       7 -82.7718       8 -83.0079       9 -83.1557      10 -83.1012
      11 -82.9428      12 -83.0948      13 -68.5003      14 -69.4161      15 -69.3777
      16 -69.0149      17 -69.4235      18 -69.1215      19 -68.5764      20 -69.1569
      21 -68.9556      22 -67.9577      23 -68.9445      24 -69.4712      25 -68.5329
      26 -69.0015      27 -68.5716      28 -69.3656      29 -69.0470      30 -69.2122
      31 -68.5386      32 -69.4203      33 -69.4253      34 -69.0988      35 -69.6543
      36 -69.2653      37 -68.6517      38 -69.2195      39 -68.9493      40 -68.5844
      41 -68.9570      42 -69.5722      43 -69.2529      44 -69.1175      45 -68.5450
      46 -69.4190      47 -69.5745      48 -69.4476      49 -69.2077      50 -69.3754
      51 -69.0412      52 -69.3036      53 -69.2247      54 -68.6206      55 -69.2276
      56 -69.0028      57 -68.6148      58 -68.9797      59 -69.5061      60 -69.0939
      61 -69.0097      62 -68.6251      63 -69.4866      64 -69.5631      65 -69.1092
      66 -41.6033      67 -41.7460      68 -41.6086      69 -41.8236      70 -41.6926
      71 -41.7822      72-100.3996      73-102.7307      74-102.3799      75-102.8104
      76-102.4688      77-102.7451
```

The point-charge model gives +0.220 eV for the images. Beyond 5.13 Å the 58 far atoms' potentials differ from the model's by +0.075 V, with a scatter of 0.092 V. So E_corr = 0.220 − (−1)(0.075) = +0.294 eV.

E_defect − E_perfect = −1398.1374 − (−1417.5977) = 19.460 eV.

With the second sampling of k the same atoms gave this.

```
   1 F= -.13981215E+04 E0= -.13981215E+04  d E =-.239588E-14
```

There the difference is −1398.1215 − (−1417.5708) = 19.449 eV. The error bar is √(0.011² + 0.092² + 0.001²), which is rounded to 0.10 eV.

Against the pure elements, with E_F = 0, E_f = 19.460 + (0.294) + (−13.062) + (−1)(−0.732) = 7.42 ± 0.10 eV. It becomes 7.42 + (0.02) = 7.44 eV when Br-rich and 7.42 + (−1.58) = 5.85 eV when Br-poor. The first start shown for this charge has a formation energy lower by 0.714 eV, and that one counts.

##### Its transition levels

Its lowest states cross where E_F = (2.81 − (−0.39))/1 = 3.20 eV, from +1 to 0 and E_F = (6.71 − (2.81))/1 = 3.90 eV, from 0 to −1.

#### The Br interstitial, from void 3

##### Charge +1

VASP printed this energy after each step of the relaxation, in eV, and then these last iterations.

```
   1 F= -.14293600E+04 E0= -.14293600E+04  d E =-.589698E-17  mag=    -0.0005
   1 F= -.14303381E+04 E0= -.14303381E+04  d E =-.143034E+04  mag=     0.0000
   2 F= -.14304760E+04 E0= -.14304760E+04  d E =-.143048E+04  mag=     0.0000
   3 F= -.14305270E+04 E0= -.14305270E+04  d E =-.143053E+04  mag=    -0.0000
   4 F= -.14305515E+04 E0= -.14305515E+04  d E =-.143055E+04  mag=    -0.0000
   5 F= -.14305696E+04 E0= -.14305696E+04  d E =-.143057E+04  mag=    -0.0000
   6 F= -.14305823E+04 E0= -.14305823E+04  d E =-.143058E+04  mag=    -0.0000
   7 F= -.14305908E+04 E0= -.14305908E+04  d E =-.143059E+04  mag=    -0.0000
   8 F= -.14305970E+04 E0= -.14305970E+04  d E =-.143060E+04  mag=     0.0000
   9 F= -.14306019E+04 E0= -.14306019E+04  d E =-.143060E+04  mag=    -0.0000
  10 F= -.14306050E+04 E0= -.14306050E+04  d E =-.143061E+04  mag=    -0.0000
  11 F= -.14306066E+04 E0= -.14306066E+04  d E =-.143061E+04  mag=     0.0000
   1 F= -.14306076E+04 E0= -.14306076E+04  d E =-.184075E-29  mag=     0.0000
   1 F= -.14304306E+04 E0= -.14304306E+04  d E =-.124133E-37  mag=    -0.0000
   1 F= -.14306083E+04 E0= -.14306083E+04  d E =-.112500E-37  mag=     0.0000

       N       E                     dE             d eps       ncg     rms          rms(c)
...
DAV:  11    -0.143060129794E+04    0.40020E-01   -0.97621E-02  2160   0.146E+00    0.558E-01
DAV:  12    -0.143060992660E+04   -0.86287E-02   -0.16658E-01  2085   0.809E-01    0.590E-01
DAV:  13    -0.143060998651E+04   -0.59907E-04   -0.20251E-02  2070   0.379E-01    0.527E-01
DAV:  14    -0.143060894705E+04    0.10395E-02   -0.36728E-03  1875   0.152E-01    0.362E-01
DAV:  15    -0.143060836487E+04    0.58219E-03   -0.21790E-03  1845   0.113E-01    0.180E-01
DAV:  16    -0.143060833647E+04    0.28400E-04   -0.51763E-04  1020   0.905E-02
   1 F= -.14306083E+04 E0= -.14306083E+04  d E =-.112500E-37  mag=     0.0000

  free  energy   TOTEN  =     -1430.60833647 eV
  energy  without entropy=    -1430.60833647  energy(sigma->0) =    -1430.60833647
```

It has 2 holes more than the nominal charges would give. It started from PET-MAD's structure, with the bonds round one or two ions bent to hold the extra charge, slightly shaken. In 15 steps F fell by 1.25 eV, E0 ended at −1430.6083 eV, and the largest force ended at 0.034 eV/Å. The cell's moment is 0.00 μB. The relaxation and the second sampling of k took 25 min of wall time on 60 CPU cores.

Its atoms are Li 1 to 6, Al 7 to 12, Br 13 to 67, Er 68 to 73 and Pb 74 to 79. These are the relaxed atoms nearest to the defect, and any others that moved far or hold much spin, with the moments that VASP found in their spheres.

| Atom | From the defect (Å) | Offset x, y, z (Å) | Moved (Å) | Moment (μB) |
|---|---|---|---|---|
| Br67 (the defect's) | 0.00 | 0.00 0.00 0.00 |  | 0.00 |
| Br58 | 2.46 | 0.81 −2.30 0.35 | 1.50 | 0.00 |
| Pb78 | 3.01 | −1.10 −1.06 −2.60 | 0.45 | 0.00 |
| Br63 | 3.51 | 1.55 3.11 0.47 | 0.14 | 0.00 |
| Br38 | 3.54 | −2.03 1.86 2.23 | 0.06 | 0.00 |
| Br35 | 3.57 | −3.37 0.39 −1.12 | 0.19 | 0.00 |
| Br61 | 3.69 | 0.80 1.64 −3.21 | 0.20 | 0.00 |
| Br53 | 3.84 | 3.70 0.30 −0.99 | 0.04 | 0.00 |
| Li4 | 3.85 | −1.45 −3.38 1.12 | 0.67 | 0.00 |
| Li5 | 4.00 | 3.34 −2.19 −0.12 | 0.66 | 0.00 |
| Al11 | 4.00 | 2.57 0.21 −3.05 | 0.06 | 0.00 |
| Br57 | 4.05 | 1.42 0.87 3.69 | 0.09 | 0.00 |
| Br65 | 4.22 | 1.88 −2.02 −3.20 | 0.13 | 0.00 |
| Br31 | 4.22 | −2.22 −3.35 −1.29 | 0.27 | 0.00 |
| Br27 | 5.08 | 1.64 −4.76 0.61 | 0.39 | 0.00 |

These pairs are much closer than any of their kind in the perfect crystal: Br–Br at 2.46 Å and Br–Br at 2.62 Å.

VASP's levels round the last filled one were these, in eV. The second spin's were the same.

```
 spin component 1
 k-point     1 :       0.2300    0.2700   -0.2920
  band No.  band energies     occupation
    268      -0.4367      1.00000
    269      -0.4112      1.00000
    270      -0.3904      1.00000
    271      -0.3561      1.00000
    272      -0.2589      1.00000
    273      -0.2375      1.00000
    274       2.1586      0.00000
    275       3.7812      0.00000
    276       4.0136      0.00000
    277       4.1316      0.00000
    278       4.1798      0.00000
    279       4.2034      0.00000
```

The mean potential at the atoms differs from the perfect cell's so that −0.065 eV is added to each, and the perfect cell's highest filled level, −0.318 eV, is taken away. The shares are from VASP's projections on the atoms.

| Band | Level (eV) | Filling | Atoms spanned | Largest shares |
|---|---|---|---|---|
| 273 | 0.02 | 1.00 | 9 | Br40 23%, Br45 15%, Br63 13% |
| 274 | 2.41 | 0.00 | 3.1 | Br58 43%, Br67 31%, Br27 21% |

VASP's potentials at the atoms were these, in eV.

```
       1 -30.2423       2 -30.2837       3 -30.2838       4 -30.4965       5 -30.4004
       6 -30.3272       7 -82.8761       8 -82.7073       9 -82.8604      10 -82.7097
      11 -82.9146      12 -82.7944      13 -68.2733      14 -69.0916      15 -69.0313
      16 -68.6773      17 -69.3643      18 -68.8865      19 -68.2854      20 -68.8682
      21 -68.6817      22 -68.3603      23 -68.7667      24 -69.1332      25 -69.0603
      26 -68.6948      27 -69.3699      28 -69.0682      29 -69.4192      30 -69.1041
      31 -68.4772      32 -69.2836      33 -69.0418      34 -68.7124      35 -69.3561
      36 -68.9546      37 -68.5334      38 -68.8905      39 -68.6145      40 -68.3063
      41 -68.6079      42 -69.1442      43 -68.9628      44 -68.7721      45 -68.3097
      46 -69.0377      47 -69.3507      48 -69.3158      49 -68.4712      50 -69.0934
      51 -69.0758      52 -68.7387      53 -69.5038      54 -68.9250      55 -68.4984
      56 -69.1326      57 -68.7218      58 -70.5570      59 -68.6873      60 -69.1961
      61 -69.0102      62 -68.7400      63 -68.3919      64 -69.1100      65 -69.3750
      66 -69.1430      67 -69.6394      68 -41.5349      69 -41.4170      70 -41.2810
      71 -41.4536      72 -41.4682      73 -41.5193      74-102.2608      75-102.3391
      76-102.1042      77-102.3683      78-102.5880      79-102.3847
```

The point-charge model gives +0.220 eV for the images. Beyond 5.13 Å the 57 far atoms' potentials differ from the model's by −0.061 V, with a scatter of 0.063 V. So E_corr = 0.220 − (+1)(−0.061) = +0.280 eV.

E_defect − E_perfect = −1430.6083 − (−1417.5977) = −13.011 eV.

With the second sampling of k the same atoms gave this.

```
   1 F= -.14305756E+04 E0= -.14305756E+04  d E =-.416743E-12  mag=    -0.0000
```

There the difference is −1430.5756 − (−1417.5708) = −13.005 eV. The error bar is √(0.006² + 0.063² + 0.001²), which is rounded to 0.07 eV.

Against the pure elements, with E_F = 0, E_f = −13.011 + (0.280) − (−13.062) + (+1)(−0.732) = −0.40 ± 0.07 eV. It becomes −0.40 − (0.02) = −0.42 eV when Br-rich and −0.40 − (−1.58) = 1.18 eV when Br-poor.

##### Charge +1, another start, started with one Pb oxidised by two

VASP printed this energy after each step of the relaxation, in eV, and then these last iterations.

```
   1 F= -.14269296E+04 E0= -.14269296E+04  d E =-.400160E-06
   1 F= -.14283653E+04 E0= -.14283653E+04  d E =-.142837E+04
   2 F= -.14290271E+04 E0= -.14290271E+04  d E =-.142903E+04
   3 F= -.14294033E+04 E0= -.14294033E+04  d E =-.142940E+04
   4 F= -.14297154E+04 E0= -.14297154E+04  d E =-.142972E+04
   5 F= -.14299222E+04 E0= -.14299222E+04  d E =-.142992E+04
   6 F= -.14300751E+04 E0= -.14300751E+04  d E =-.143008E+04
   7 F= -.14301739E+04 E0= -.14301739E+04  d E =-.143017E+04
   8 F= -.14302538E+04 E0= -.14302538E+04  d E =-.143025E+04
   9 F= -.14303008E+04 E0= -.14303008E+04  d E =-.143030E+04
  10 F= -.14303348E+04 E0= -.14303348E+04  d E =-.143033E+04
  11 F= -.14303624E+04 E0= -.14303624E+04  d E =-.143036E+04
  12 F= -.14303774E+04 E0= -.14303774E+04  d E =-.143038E+04
  13 F= -.14303870E+04 E0= -.14303870E+04  d E =-.143039E+04
  14 F= -.14303922E+04 E0= -.14303922E+04  d E =-.143039E+04
  15 F= -.14303964E+04 E0= -.14303964E+04  d E =-.143040E+04
  16 F= -.14303991E+04 E0= -.14303991E+04  d E =-.143040E+04
  17 F= -.14304015E+04 E0= -.14304015E+04  d E =-.143040E+04
   1 F= -.14304040E+04 E0= -.14304040E+04  d E =-.919273E-30
   1 F= -.14303432E+04 E0= -.14303432E+04  d E =-.325898E-26
   1 F= -.14304050E+04 E0= -.14304050E+04  d E =-.426468E-30

       N       E                     dE             d eps       ncg     rms          rms(c)
...
DAV:   7    -0.143040490516E+04    0.33877E-01   -0.22176E-01   864   0.954E-01    0.628E-01
DAV:   8    -0.143040663122E+04   -0.17261E-02   -0.44051E-02  1008   0.688E-01    0.583E-01
DAV:   9    -0.143040532188E+04    0.13093E-02   -0.75447E-03  1000   0.229E-01    0.324E-01
DAV:  10    -0.143040480729E+04    0.51458E-03   -0.46927E-03   976   0.196E-01    0.122E-01
DAV:  11    -0.143040517414E+04   -0.36685E-03   -0.54436E-03   968   0.180E-01    0.134E-01
DAV:  12    -0.143040501879E+04    0.15536E-03   -0.32470E-04   376   0.977E-02
   1 F= -.14304050E+04 E0= -.14304050E+04  d E =-.426468E-30

  free  energy   TOTEN  =     -1430.40501879 eV
  energy  without entropy=    -1430.40501879  energy(sigma->0) =    -1430.40501879
```

It has 2 holes more than the nominal charges would give. It started from the atoms of charge 0, with that cation's neighbours drawn in. In 21 steps F fell by 3.48 eV, E0 ended at −1430.4050 eV, and the largest force ended at 0.049 eV/Å. Its electrons are even in number, and this run had no unpaired spins. The relaxation and the second sampling of k took 59 min of wall time on 16 CPU cores.

Its atoms are Li 1 to 6, Al 7 to 12, Br 13 to 67, Er 68 to 73 and Pb 74 to 79. These are the relaxed atoms nearest to the defect, and any others that moved far.

| Atom | From the defect (Å) | Offset x, y, z (Å) | Moved (Å) |
|---|---|---|---|
| Br67 (the defect's) | 0.00 | 0.00 0.00 0.00 |  |
| Br31 | 2.37 | 0.09 1.34 1.95 | 0.71 |
| Br66 | 3.03 | −0.46 −2.20 −2.03 | 0.13 |
| Br32 | 3.31 | 1.04 1.66 −2.66 | 0.32 |
| Br53 | 3.41 | −0.92 −2.81 1.71 | 0.41 |
| Al11 | 3.42 | −1.98 −2.76 −0.37 | 0.20 |
| Br25 | 3.56 | 3.27 −1.28 −0.57 | 0.08 |
| Br47 | 3.66 | −2.49 2.63 −0.52 | 0.14 |
| Pb78 | 3.97 | 1.63 3.61 0.28 | 0.20 |
| Br61 | 4.08 | −3.82 −1.37 −0.40 | 0.18 |
| Li3 | 4.31 | −2.21 2.67 2.56 | 0.57 |
| Br63 | 4.36 | −3.12 0.28 3.04 | 0.17 |
| Pb74 | 4.39 | 1.60 −4.08 0.35 | 0.08 |
| Li4 | 4.77 | 2.03 1.60 4.00 | 0.45 |

These pairs are much closer than any of their kind in the perfect crystal: Br–Br at 2.37 Å, Br–Br at 3.03 Å and Br–Br at 3.03 Å.

VASP's levels round the last filled one were these, in eV.

```
 k-point     1 :       0.2300    0.2700   -0.2920
  band No.  band energies     occupation
    268      -0.4310      2.00000
    269      -0.4132      2.00000
    270      -0.3697      2.00000
    271      -0.3184      2.00000
    272      -0.2737      2.00000
    273      -0.2433      2.00000
    274       1.8753      0.00000
    275       3.6798      0.00000
    276       3.9148      0.00000
    277       4.0958      0.00000
    278       4.1341      0.00000
    279       4.2332      0.00000
```

The mean potential at the atoms differs from the perfect cell's so that −0.068 eV is added to each, and the perfect cell's highest filled level, −0.318 eV, is taken away. The shares are from VASP's projections on the atoms.

| Band | Level (eV) | Filling | Atoms spanned | Largest shares |
|---|---|---|---|---|
| 273 | 0.01 | 1.00 | 8.6 | Br45 24%, Br22 20%, Br40 9% |
| 274 | 2.12 | 0.00 | 2.9 | Br67 43%, Br31 39%, Br37 9% |
| 275 | 3.93 | 0.00 | 2.4 | Pb78 63%, Br61 11%, Br31 6% |

VASP's potentials at the atoms were these, in eV.

```
       1 -30.1963       2 -30.2327       3 -30.4215       4 -30.5490       5 -30.2418
       6 -30.2844       7 -82.8116       8 -82.7120       9 -82.8873      10 -82.7017
      11 -83.1935      12 -82.6920      13 -68.2675      14 -69.0735      15 -69.0176
      16 -68.6704      17 -69.3169      18 -68.8444      19 -68.2826      20 -68.8779
      21 -68.6298      22 -68.3473      23 -68.6345      24 -69.1224      25 -68.9543
      26 -68.6892      27 -68.4819      28 -69.0809      29 -69.3848      30 -69.1386
      31 -70.6422      32 -69.1203      33 -69.0526      34 -68.6933      35 -69.4466
      36 -68.8984      37 -68.9314      38 -68.8647      39 -68.5952      40 -68.3887
      41 -68.5996      42 -69.1226      43 -68.9547      44 -68.7267      45 -68.2695
      46 -69.0429      47 -69.4228      48 -69.1799      49 -68.3525      50 -69.0896
      51 -69.0716      52 -68.7248      53 -69.4814      54 -69.0695      55 -68.3406
      56 -68.9437      57 -68.7214      58 -68.5498      59 -68.7070      60 -69.1539
      61 -69.5673      62 -68.8067      63 -68.4205      64 -69.0503      65 -69.4974
      66 -69.6402      67 -70.0550      68 -41.3912      69 -41.4261      70 -41.2856
      71 -41.4333      72 -41.5124      73 -41.4891      74-102.2045      75-102.3312
      76-102.1458      77-102.3386      78-102.6965      79-102.3754
```

Br31, 2.4 Å away, lies 1.9 V from the far atoms' median. So the alignment leaves out Br37.

The point-charge model gives +0.220 eV for the images. Beyond 5.13 Å the 60 remaining far atoms' potentials differ from the model's by −0.084 V, with a scatter of 0.066 V. So E_corr = 0.220 − (+1)(−0.084) = +0.304 eV.

E_defect − E_perfect = −1430.4050 − (−1417.5977) = −12.807 eV.

With the second sampling of k the same atoms gave this.

```
   1 F= -.14303826E+04 E0= -.14303826E+04  d E =-.479071E-12
```

There the difference is −1430.3826 − (−1417.5708) = −12.812 eV. The error bar is √(0.004² + 0.066² + 0.003²), which is rounded to 0.07 eV.

Against the pure elements, with E_F = 0, E_f = −12.807 + (0.304) − (−13.062) + (+1)(−0.732) = −0.17 ± 0.07 eV. It becomes −0.17 − (0.02) = −0.19 eV when Br-rich and −0.17 − (−1.58) = 1.40 eV when Br-poor. The first start shown for this charge has a formation energy lower by 0.227 eV, and that one counts.

##### Charge 0, from void 2

VASP printed this energy after each step of the relaxation, in eV, and then these last iterations.

```
   1 F= -.14287115E+04 E0= -.14287112E+04  d E =-.608780E-03  mag=     1.0000
   1 F= -.14290122E+04 E0= -.14290122E+04  d E =-.142901E+04  mag=     1.0000
   2 F= -.14291538E+04 E0= -.14291538E+04  d E =-.142915E+04  mag=     1.0000
   3 F= -.14292176E+04 E0= -.14292176E+04  d E =-.142922E+04  mag=     1.0000
   4 F= -.14292556E+04 E0= -.14292556E+04  d E =-.142926E+04  mag=     1.0000
   5 F= -.14292914E+04 E0= -.14292914E+04  d E =-.142929E+04  mag=     1.0000
   6 F= -.14293403E+04 E0= -.14293403E+04  d E =-.142934E+04  mag=     1.0000
   7 F= -.14293896E+04 E0= -.14293896E+04  d E =-.142939E+04  mag=     1.0000
   8 F= -.14294234E+04 E0= -.14294234E+04  d E =-.142942E+04  mag=     1.0000
   9 F= -.14294301E+04 E0= -.14294301E+04  d E =-.142943E+04  mag=     1.0000
  10 F= -.14294352E+04 E0= -.14294352E+04  d E =-.142944E+04  mag=     1.0000
  11 F= -.14294402E+04 E0= -.14294402E+04  d E =-.142944E+04  mag=     1.0000
  12 F= -.14294421E+04 E0= -.14294421E+04  d E =-.142944E+04  mag=     1.0000
   1 F= -.14294426E+04 E0= -.14294426E+04  d E =-.377110E-25  mag=     1.0000

       N       E                     dE             d eps       ncg     rms          rms(c)
...
DAV:   4    -0.142944485333E+04    0.50734E-02   -0.12035E-01  1935   0.797E-01    0.400E-01
DAV:   5    -0.142944508754E+04   -0.23422E-03   -0.26529E-02  2025   0.411E-01    0.398E-01
DAV:   6    -0.142944414780E+04    0.93974E-03   -0.32964E-03  1770   0.194E-01    0.142E-01
DAV:   7    -0.142944308715E+04    0.10606E-02   -0.21359E-03  1650   0.158E-01    0.611E-02
DAV:   8    -0.142944269152E+04    0.39563E-03   -0.11757E-03  1275   0.123E-01    0.876E-02
DAV:   9    -0.142944262013E+04    0.71394E-04   -0.10271E-03  1170   0.121E-01
   1 F= -.14294426E+04 E0= -.14294426E+04  d E =-.377110E-25  mag=     1.0000

  free  energy   TOTEN  =     -1429.44262013 eV
  energy  without entropy=    -1429.44262013  energy(sigma->0) =    -1429.44262013
```

It has 1 hole more than the nominal charges would give. It started from PET-OMat's structure, with the bonds round one or two ions bent to hold the extra charge, slightly shaken. In 14 steps F fell by 0.73 eV, E0 ended at −1429.4426 eV, and the largest force ended at 0.042 eV/Å. The cell's moment is 1.00 μB. The relaxation and the second sampling of k took 14 min of wall time on 60 CPU cores.

Its atoms are Li 1 to 6, Al 7 to 12, Br 13 to 67, Er 68 to 73 and Pb 74 to 79. These are the relaxed atoms nearest to the defect, and any others that moved far or hold much spin, with the moments that VASP found in their spheres.

| Atom | From the defect (Å) | Offset x, y, z (Å) | Moved (Å) | Moment (μB) |
|---|---|---|---|---|
| Br67 (the defect's) | 0.00 | 0.00 0.00 0.00 |  | 0.37 |
| Al11 | 2.52 | −1.26 −2.17 0.15 | 0.24 | 0.00 |
| Br31 | 2.85 | 0.89 1.53 2.23 | 0.38 | 0.25 |
| Br66 | 3.05 | 0.12 −2.49 −1.76 | 0.58 | 0.09 |
| Br32 | 3.28 | 1.63 2.01 −2.01 | 0.37 | 0.00 |
| Br53 | 3.38 | −0.26 −2.49 2.28 | 0.32 | 0.00 |
| Br61 | 3.50 | −3.33 −1.10 0.02 | 0.16 | 0.00 |
| Br47 | 3.54 | −1.99 2.93 −0.03 | 0.17 | 0.00 |
| Br25 | 3.85 | 3.71 −1.05 0.03 | 0.11 | 0.00 |
| Br33 | 4.13 | −2.10 0.80 −3.47 | 0.09 | 0.00 |
| Br63 | 4.35 | −2.47 0.50 3.55 | 0.08 | 0.00 |
| Li3 | 4.37 | −1.35 2.83 3.05 | 0.28 | 0.00 |
| Pb74 | 4.49 | 2.07 −3.88 0.88 | 0.13 | 0.00 |
| Pb78 | 4.51 | 2.26 3.81 0.86 | 0.16 | 0.00 |
| Br60 | 5.70 | −3.20 −2.96 −3.67 | 0.34 | 0.00 |

These pairs are much closer than any of their kind in the perfect crystal: Br–Br at 2.85 Å and Br–Br at 3.05 Å.

VASP's levels round the last filled one were these, in eV.

```
 spin component 1
 k-point     1 :       0.2300    0.2700   -0.2920
  band No.  band energies     occupation
    269      -0.4006      1.00000
    270      -0.3748      1.00000
    271      -0.3296      1.00000
    272      -0.2678      1.00000
    273      -0.2288      1.00000
    274       0.2136      1.00000
    275       3.9070      0.00000
    276       4.0889      0.00000
    277       4.1176      0.00000
    278       4.1836      0.00000
    279       4.2173      0.00000
    280       4.2438      0.00000
 spin component 2
 k-point     1 :       0.2300    0.2700   -0.2920
  band No.  band energies     occupation
    268      -0.4071      1.00000
    269      -0.3718      1.00000
    270      -0.3350      1.00000
    271      -0.3067      1.00000
    272      -0.2487      1.00000
    273      -0.1694      1.00000
    274       1.0818      0.00000
    275       3.9096      0.00000
    276       4.0970      0.00000
    277       4.1201      0.00000
    278       4.1868      0.00000
    279       4.2191      0.00000
```

The mean potential at the atoms differs from the perfect cell's so that −0.081 eV is added to each, and the perfect cell's highest filled level, −0.318 eV, is taken away. The shares are from VASP's projections on the atoms.

| Spin | Band | Level (eV) | Filling | Atoms spanned | Largest shares |
|---|---|---|---|---|---|
| up | 274 | 0.45 | 1.00 | 4.3 | Br67 34%, Br31 29%, Br66 16% |
| up | 275 | 4.14 | 0.00 | 12.5 | Pb75 20%, Pb77 14%, Pb79 9% |
| down | 273 | 0.07 | 1.00 | 10.9 | Br67 25%, Br31 8%, Br66 7% |
| down | 274 | 1.32 | 0.00 | 3.1 | Br67 46%, Br31 32%, Br66 12% |

E_defect − E_perfect = −1429.4426 − (−1417.5977) = −11.845 eV.

With the second sampling of k the same atoms gave this.

```
   1 F= -.14294122E+04 E0= -.14294122E+04  d E =-.172123E-17  mag=     1.0000
```

There the difference is −1429.4122 − (−1417.5708) = −11.841 eV. The error bar is √(0.004² + 0.001²), which is rounded to 0.01 eV.

Against the pure elements, with E_F = 0, E_f = −11.845 − (−13.062) = 1.22 ± 0.01 eV. It becomes 1.22 − (0.02) = 1.20 eV when Br-rich and 1.22 − (−1.58) = 2.79 eV when Br-poor.

##### Charge 0, another start

VASP printed this energy after each step of the relaxation, in eV, and then these last iterations.

```
   1 F= -.14277844E+04 E0= -.14277844E+04  d E =-.123703E-33  mag=     1.0000
   1 F= -.14288264E+04 E0= -.14288264E+04  d E =-.142883E+04  mag=     1.0000
   2 F= -.14290511E+04 E0= -.14290511E+04  d E =-.142905E+04  mag=     1.0000
   3 F= -.14291021E+04 E0= -.14291021E+04  d E =-.142910E+04  mag=     1.0000
   4 F= -.14291270E+04 E0= -.14291270E+04  d E =-.142913E+04  mag=     1.0000
   5 F= -.14291405E+04 E0= -.14291405E+04  d E =-.142914E+04  mag=     1.0000
   6 F= -.14291489E+04 E0= -.14291489E+04  d E =-.142915E+04  mag=     1.0000
   7 F= -.14291551E+04 E0= -.14291551E+04  d E =-.142916E+04  mag=     1.0000
   8 F= -.14291594E+04 E0= -.14291594E+04  d E =-.142916E+04  mag=     1.0000
   9 F= -.14291647E+04 E0= -.14291647E+04  d E =-.142916E+04  mag=     1.0000
  10 F= -.14291678E+04 E0= -.14291678E+04  d E =-.142917E+04  mag=     1.0000
  11 F= -.14291700E+04 E0= -.14291700E+04  d E =-.142917E+04  mag=     1.0000
  12 F= -.14291712E+04 E0= -.14291712E+04  d E =-.142917E+04  mag=     1.0000
   1 F= -.14291723E+04 E0= -.14291723E+04  d E =-.578193E-36  mag=     1.0000
   1 F= -.14291123E+04 E0= -.14291123E+04  d E =-.143554E-14  mag=     1.0000
   1 F= -.14291726E+04 E0= -.14291726E+04  d E =-.279152E-14  mag=     1.0000

       N       E                     dE             d eps       ncg     rms          rms(c)
...
DAV:  17    -0.142917325161E+04    0.63821E-04   -0.84048E-03  1904   0.183E-01    0.257E-01
DAV:  18    -0.142917373815E+04   -0.48654E-03   -0.22332E-03  1400   0.150E-01    0.322E-01
DAV:  19    -0.142917396569E+04   -0.22754E-03   -0.12155E-03   920   0.112E-01    0.342E-01
DAV:  20    -0.142917334270E+04    0.62299E-03   -0.15196E-04   672   0.112E-01    0.292E-01
DAV:  21    -0.142917257009E+04    0.77261E-03   -0.29419E-03  1544   0.130E-01    0.188E-01
DAV:  22    -0.142917262652E+04   -0.56431E-04   -0.66061E-04   928   0.101E-01
   1 F= -.14291726E+04 E0= -.14291726E+04  d E =-.279152E-14  mag=     1.0000

  free  energy   TOTEN  =     -1429.17262652 eV
  energy  without entropy=    -1429.17262652  energy(sigma->0) =    -1429.17262652
```

It has 1 hole more than the nominal charges would give. It started from PET-MAD's structure, slightly shaken. In 16 steps F fell by 1.39 eV, E0 ended at −1429.1726 eV, and the largest force ended at 0.039 eV/Å. The cell's moment is 1.00 μB. The relaxation and the second sampling of k took 64 min of wall time on 16 CPU cores.

Its atoms are Li 1 to 6, Al 7 to 12, Br 13 to 67, Er 68 to 73 and Pb 74 to 79. These are the relaxed atoms nearest to the defect, and any others that moved far or hold much spin, with the moments that VASP found in their spheres.

| Atom | From the defect (Å) | Offset x, y, z (Å) | Moved (Å) | Moment (μB) |
|---|---|---|---|---|
| Br67 (the defect's) | 0.00 | 0.00 0.00 0.00 |  | 0.35 |
| Br58 | 2.78 | 0.85 −2.54 0.75 | 0.89 | 0.32 |
| Pb78 | 2.83 | −0.75 −1.92 −1.95 | 0.17 | −0.01 |
| Br63 | 3.24 | 1.87 2.49 0.87 | 0.38 | 0.01 |
| Br35 | 3.42 | −3.30 −0.48 −0.75 | 0.28 | 0.00 |
| Br38 | 3.42 | −1.86 1.06 2.68 | 0.15 | 0.00 |
| Br61 | 3.49 | 1.16 0.84 −3.19 | 0.55 | 0.00 |
| Br13 | 3.63 | −1.82 3.06 −0.72 | 0.06 | 0.02 |
| Br53 | 3.97 | 3.88 −0.49 −0.69 | 0.11 | 0.00 |
| Li2 | 4.01 | −0.57 3.67 1.52 | 0.16 | 0.00 |
| Al11 | 4.04 | 2.86 −0.61 −2.79 | 0.16 | 0.00 |
| Br57 | 4.35 | 1.64 0.14 4.03 | 0.15 | 0.00 |
| Li4 | 4.56 | −0.94 −4.21 1.48 | 0.42 | 0.00 |
| Br65 | 4.62 | 2.17 −2.85 −2.92 | 0.14 | 0.00 |
| Li5 | 4.68 | 3.16 −3.45 0.18 | 0.45 | 0.00 |
| Li3 | 4.93 | −4.07 −2.77 0.33 | 0.34 | 0.00 |
| Br27 | 5.95 | 1.79 −5.60 0.93 | 0.35 | 0.08 |

These pairs are much closer than any of their kind in the perfect crystal: Br–Br at 2.78 Å.

VASP's levels round the last filled one were these, in eV.

```
 spin component 1
 k-point     1 :       0.2300    0.2700   -0.2920
  band No.  band energies     occupation
    269      -0.3837      1.00000
    270      -0.3078      1.00000
    271      -0.2804      1.00000
    272      -0.0634      1.00000
    273       0.0508      1.00000
    274       0.7364      1.00000
    275       3.8494      0.00000
    276       4.0176      0.00000
    277       4.1278      0.00000
    278       4.1475      0.00000
    279       4.2079      0.00000
    280       4.2418      0.00000
 spin component 2
 k-point     1 :       0.2300    0.2700   -0.2920
  band No.  band energies     occupation
    268      -0.4172      1.00000
    269      -0.3579      1.00000
    270      -0.2904      1.00000
    271      -0.2525      1.00000
    272       0.0436      1.00000
    273       0.1530      1.00000
    274       1.7473      0.00000
    275       3.8554      0.00000
    276       4.0264      0.00000
    277       4.1287      0.00000
    278       4.1486      0.00000
    279       4.2084      0.00000
```

The mean potential at the atoms differs from the perfect cell's so that −0.085 eV is added to each, and the perfect cell's highest filled level, −0.318 eV, is taken away. The shares are from VASP's projections on the atoms.

| Spin | Band | Level (eV) | Filling | Atoms spanned | Largest shares |
|---|---|---|---|---|---|
| up | 272 | 0.17 | 1.00 | 4.8 | Br67 42%, Br61 14%, Br31 9% |
| up | 273 | 0.28 | 1.00 | 5.5 | Br67 34%, Br63 22%, Br31 7% |
| up | 274 | 0.97 | 1.00 | 3.3 | Br58 38%, Br67 36%, Br27 16% |
| up | 275 | 4.08 | 0.00 | 10 | Pb78 26%, Pb77 11%, Pb75 8% |
| down | 272 | 0.28 | 1.00 | 4.7 | Br67 42%, Br61 11%, Br31 10% |
| down | 273 | 0.39 | 1.00 | 4.4 | Br67 42%, Br63 18%, Br58 7% |
| down | 274 | 1.98 | 0.00 | 2.7 | Br67 44%, Br58 40%, Br27 10% |

E_defect − E_perfect = −1429.1726 − (−1417.5977) = −11.575 eV.

With the second sampling of k the same atoms gave this.

```
   1 F= -.14291459E+04 E0= -.14291459E+04  d E =-.898304E-16  mag=     1.0000
```

There the difference is −1429.1459 − (−1417.5708) = −11.575 eV. The error bar is √(0.000² + 0.001²), which is rounded to 0.01 eV.

Against the pure elements, with E_F = 0, E_f = −11.575 − (−13.062) = 1.49 ± 0.01 eV. It becomes 1.49 − (0.02) = 1.47 eV when Br-rich and 1.49 − (−1.58) = 3.06 eV when Br-poor. The first start shown for this charge has a formation energy lower by 0.270 eV, and that one counts.

##### Charge −1, from void 2

VASP printed this energy after each step of the relaxation, in eV, and then these last iterations.

```
   1 F= -.14285573E+04 E0= -.14285573E+04  d E =-.859414E-17
   1 F= -.14286847E+04 E0= -.14286847E+04  d E =-.142868E+04
   2 F= -.14287279E+04 E0= -.14287279E+04  d E =-.142873E+04
   3 F= -.14287455E+04 E0= -.14287455E+04  d E =-.142875E+04
   4 F= -.14287603E+04 E0= -.14287603E+04  d E =-.142876E+04
   5 F= -.14287683E+04 E0= -.14287683E+04  d E =-.142877E+04
   6 F= -.14287744E+04 E0= -.14287744E+04  d E =-.142877E+04
   7 F= -.14287769E+04 E0= -.14287769E+04  d E =-.142878E+04
   8 F= -.14287792E+04 E0= -.14287792E+04  d E =-.142878E+04
   9 F= -.14287789E+04 E0= -.14287789E+04  d E =-.142878E+04
  10 F= -.14287811E+04 E0= -.14287811E+04  d E =-.142878E+04
   1 F= -.14287821E+04 E0= -.14287821E+04  d E =-.230897E-22
   1 F= -.14286954E+04 E0= -.14286954E+04  d E =-.898762E-31
   1 F= -.14287823E+04 E0= -.14287823E+04  d E =-.112360E-23

       N       E                     dE             d eps       ncg     rms          rms(c)
...
DAV:  13    -0.142878307060E+04   -0.11627E-02   -0.67891E-03   976   0.258E-01    0.274E-01
DAV:  14    -0.142878328162E+04   -0.21101E-03   -0.43300E-03   944   0.177E-01    0.264E-01
DAV:  15    -0.142878274525E+04    0.53637E-03   -0.77183E-03   960   0.208E-01    0.183E-01
DAV:  16    -0.142878262541E+04    0.11984E-03   -0.24887E-03   760   0.144E-01    0.161E-01
DAV:  17    -0.142878246323E+04    0.16219E-03   -0.16014E-04   336   0.751E-02    0.119E-01
DAV:  18    -0.142878234281E+04    0.12042E-03   -0.29808E-04   352   0.106E-01
   1 F= -.14287823E+04 E0= -.14287823E+04  d E =-.112360E-23

  free  energy   TOTEN  =     -1428.78234281 eV
  energy  without entropy=    -1428.78234281  energy(sigma->0) =    -1428.78234281
```

At this charge every ion could keep its nominal one. It started from PET-OMat's structure, slightly shaken. In 14 steps F fell by 0.23 eV, E0 ended at −1428.7823 eV, and the largest force ended at 0.045 eV/Å. Its electrons are even in number, and this run had no unpaired spins. The relaxation and the second sampling of k took 38 min of wall time on 16 CPU cores.

Its atoms are Li 1 to 6, Al 7 to 12, Br 13 to 67, Er 68 to 73 and Pb 74 to 79. These are the relaxed atoms nearest to the defect, and any others that moved far.

| Atom | From the defect (Å) | Offset x, y, z (Å) | Moved (Å) |
|---|---|---|---|
| Br67 (the defect's) | 0.00 | 0.00 0.00 0.00 |  |
| Al11 | 2.31 | −0.76 −2.17 0.28 | 0.29 |
| Br47 | 3.28 | −1.42 2.95 0.24 | 0.26 |
| Br66 | 3.30 | 0.82 −2.86 −1.43 | 0.86 |
| Br32 | 3.32 | 2.17 1.83 −1.71 | 0.26 |
| Br61 | 3.34 | −3.01 −1.44 0.23 | 0.55 |
| Br31 | 3.40 | 1.63 1.27 2.70 | 0.47 |
| Br53 | 3.48 | 0.36 −2.50 2.39 | 0.19 |
| Br33 | 3.71 | −1.56 0.74 −3.29 | 0.06 |
| Li3 | 4.26 | −0.54 2.62 3.31 | 0.14 |
| Br63 | 4.29 | −1.86 0.41 3.85 | 0.07 |
| Br25 | 4.39 | 4.21 −1.18 0.35 | 0.22 |
| Pb78 | 4.62 | 2.84 3.42 1.24 | 0.19 |
| Pb74 | 4.90 | 2.60 −4.00 1.12 | 0.20 |
| Br60 | 5.25 | −2.58 −3.11 −3.34 | 0.31 |
| Li4 | 5.88 | 2.94 1.94 4.70 | 0.32 |
| Br50 | 6.82 | 2.19 −6.20 −1.82 | 0.45 |

VASP's levels round the last filled one were these, in eV.

```
 k-point     1 :       0.2300    0.2700   -0.2920
  band No.  band energies     occupation
    269      -0.2946      2.00000
    270      -0.2360      2.00000
    271      -0.1966      2.00000
    272       0.0756      2.00000
    273       0.4995      2.00000
    274       0.5493      2.00000
    275       3.8275      0.00000
    276       4.0676      0.00000
    277       4.0976      0.00000
    278       4.1545      0.00000
    279       4.1915      0.00000
    280       4.1990      0.00000
```

The mean potential at the atoms differs from the perfect cell's so that −0.090 eV is added to each, and the perfect cell's highest filled level, −0.318 eV, is taken away. The shares are from VASP's projections on the atoms.

| Band | Level (eV) | Filling | Atoms spanned | Largest shares |
|---|---|---|---|---|
| 272 | 0.30 | 1.00 | 8.8 | Br31 23%, Br67 15%, Pb78 12% |
| 273 | 0.73 | 1.00 | 2.5 | Br67 61%, Br66 12%, Br61 9% |
| 274 | 0.78 | 1.00 | 3.3 | Br67 49%, Br31 23%, Br61 8% |
| 275 | 4.06 | 0.00 | 8.1 | Pb75 28%, Pb77 16%, Pb79 8% |

VASP's potentials at the atoms were these, in eV.

```
       1 -30.3861       2 -30.4117       3 -30.3415       4 -30.0378       5 -30.1840
       6 -30.3719       7 -82.9444       8 -82.8811       9 -82.8008      10 -82.9234
      11 -82.6123      12 -82.8437      13 -68.3834      14 -69.2564      15 -69.2880
      16 -68.9246      17 -69.4201      18 -69.0741      19 -68.4788      20 -69.0610
      21 -68.7526      22 -68.3016      23 -68.8123      24 -69.3742      25 -69.0236
      26 -68.9107      27 -68.3519      28 -69.2117      29 -69.3654      30 -69.2650
      31 -67.9348      32 -69.2031      33 -69.2199      34 -68.8995      35 -69.2136
      36 -69.0182      37 -68.3739      38 -69.0355      39 -68.8082      40 -68.4541
      41 -68.8261      42 -69.3671      43 -69.0125      44 -68.8716      45 -68.4552
      46 -69.2842      47 -69.3417      48 -69.0921      49 -68.3259      50 -69.0960
      51 -69.2376      52 -68.7941      53 -69.0532      54 -69.0764      55 -68.3894
      56 -68.9115      57 -68.7818      58 -68.1983      59 -68.7450      60 -69.2897
      61 -68.6270      62 -68.7686      63 -68.3772      64 -69.2414      65 -68.6887
      66 -68.8548      67 -67.5804      68 -41.4562      69 -41.6270      70 -41.5000
      71 -41.5903      72 -41.4465      73 -41.5278      74-102.1316      75-102.6101
      76-102.2698      77-102.5819      78-101.8384      79-102.4136
```

The point-charge model gives +0.220 eV for the images. Beyond 5.13 Å the 63 far atoms' potentials differ from the model's by −0.112 V, with a scatter of 0.074 V. So E_corr = 0.220 − (−1)(−0.112) = +0.108 eV.

E_defect − E_perfect = −1428.7823 − (−1417.5977) = −11.185 eV.

With the second sampling of k the same atoms gave this.

```
   1 F= -.14287595E+04 E0= -.14287595E+04  d E =-.360537E-17
```

There the difference is −1428.7595 − (−1417.5708) = −11.189 eV. The error bar is √(0.004² + 0.074² + 0.001²), which is rounded to 0.08 eV.

Against the pure elements, with E_F = 0, E_f = −11.185 + (0.108) − (−13.062) + (−1)(−0.732) = 2.72 ± 0.08 eV. It becomes 2.72 − (0.02) = 2.70 eV when Br-rich and 2.72 − (−1.58) = 4.29 eV when Br-poor.

##### Charge −1, another start

VASP printed this energy after each step of the relaxation, in eV, and then these last iterations.

```
   1 F= -.14237811E+04 E0= -.14237777E+04  d E =-.694969E-02
   1 F= -.14254916E+04 E0= -.14254904E+04  d E =-.142549E+04
   2 F= -.14268630E+04 E0= -.14268630E+04  d E =-.142686E+04
   3 F= -.14276045E+04 E0= -.14276045E+04  d E =-.142760E+04
   4 F= -.14276856E+04 E0= -.14276856E+04  d E =-.142769E+04
   5 F= -.14277801E+04 E0= -.14277801E+04  d E =-.142778E+04
   6 F= -.14278172E+04 E0= -.14278172E+04  d E =-.142782E+04
   7 F= -.14278523E+04 E0= -.14278523E+04  d E =-.142785E+04
   8 F= -.14278888E+04 E0= -.14278888E+04  d E =-.142789E+04
   9 F= -.14279246E+04 E0= -.14279246E+04  d E =-.142792E+04
  10 F= -.14279620E+04 E0= -.14279620E+04  d E =-.142796E+04
  11 F= -.14280088E+04 E0= -.14280088E+04  d E =-.142801E+04
  12 F= -.14280380E+04 E0= -.14280380E+04  d E =-.142804E+04
  13 F= -.14280590E+04 E0= -.14280590E+04  d E =-.142806E+04
  14 F= -.14280767E+04 E0= -.14280767E+04  d E =-.142808E+04
  15 F= -.14280880E+04 E0= -.14280880E+04  d E =-.142809E+04
  16 F= -.14280989E+04 E0= -.14280989E+04  d E =-.142810E+04
  17 F= -.14281123E+04 E0= -.14281123E+04  d E =-.142811E+04
  18 F= -.14281292E+04 E0= -.14281292E+04  d E =-.142813E+04
  19 F= -.14281523E+04 E0= -.14281523E+04  d E =-.142815E+04
  20 F= -.14281722E+04 E0= -.14281722E+04  d E =-.142817E+04
  21 F= -.14281968E+04 E0= -.14281968E+04  d E =-.142820E+04
  22 F= -.14282066E+04 E0= -.14282066E+04  d E =-.142821E+04
  23 F= -.14282106E+04 E0= -.14282106E+04  d E =-.142821E+04
  24 F= -.14282213E+04 E0= -.14282213E+04  d E =-.142822E+04
  25 F= -.14282251E+04 E0= -.14282251E+04  d E =-.142823E+04
  26 F= -.14282282E+04 E0= -.14282282E+04  d E =-.142823E+04
  27 F= -.14282307E+04 E0= -.14282307E+04  d E =-.142823E+04
   1 F= -.14282330E+04 E0= -.14282330E+04  d E =-.193793E-30
   1 F= -.14281730E+04 E0= -.14281730E+04  d E =-.149798E-34
   1 F= -.14282323E+04 E0= -.14282323E+04  d E =-.161577E-29

       N       E                     dE             d eps       ncg     rms          rms(c)
...
DAV:   8    -0.142824840296E+04   -0.22773E-01   -0.25633E-01   992   0.125E+00    0.125E+00
DAV:   9    -0.142823553636E+04    0.12867E-01   -0.16300E-02   992   0.477E-01    0.832E-01
DAV:  10    -0.142823392365E+04    0.16127E-02   -0.12004E-02   904   0.207E-01    0.590E-01
DAV:  11    -0.142823125457E+04    0.26691E-02   -0.15419E-02   984   0.307E-01    0.184E-01
DAV:  12    -0.142823229635E+04   -0.10418E-02   -0.10554E-02   944   0.272E-01    0.157E-01
DAV:  13    -0.142823232020E+04   -0.23853E-04   -0.45492E-04   408   0.830E-02
   1 F= -.14282323E+04 E0= -.14282323E+04  d E =-.161577E-29

  free  energy   TOTEN  =     -1428.23232020 eV
  energy  without entropy=    -1428.23232020  energy(sigma->0) =    -1428.23232020
```

At this charge every ion could keep its nominal one. It started from PET-MAD's structure, slightly shaken. In 31 steps F fell by 4.45 eV, E0 ended at −1428.2323 eV, and the largest force ended at 0.043 eV/Å. Its electrons are even in number, and this run had no unpaired spins. The relaxation and the second sampling of k took 53 min of wall time on 16 CPU cores.

Its atoms are Li 1 to 6, Al 7 to 12, Br 13 to 67, Er 68 to 73 and Pb 74 to 79. These are the relaxed atoms nearest to the defect, and any others that moved far.

| Atom | From the defect (Å) | Offset x, y, z (Å) | Moved (Å) |
|---|---|---|---|
| Br67 (the defect's) | 0.00 | 0.00 0.00 0.00 |  |
| Li2 | 2.50 | −0.14 1.54 1.97 | 1.14 |
| Pb78 | 2.80 | −0.24 −2.75 −0.46 | 0.46 |
| Br13 | 3.25 | −2.29 2.24 0.53 | 0.91 |
| Br61 | 3.29 | 2.06 −0.30 −2.54 | 1.32 |
| Br63 | 3.41 | 2.44 0.83 2.24 | 0.41 |
| Br35 | 3.60 | −3.00 −1.84 0.76 | 0.41 |
| Br58 | 3.70 | 1.05 −2.91 2.04 | 0.23 |
| Br48 | 4.03 | −2.46 −1.29 −2.92 | 0.22 |
| Br38 | 4.07 | −1.41 −0.07 3.82 | 0.08 |
| Pb76 | 4.12 | −0.48 4.03 −0.66 | 0.31 |
| Br14 | 4.22 | −0.82 2.15 −3.54 | 0.24 |
| Al11 | 4.31 | 3.49 −1.82 −1.76 | 0.48 |
| Br47 | 4.45 | 2.52 3.27 −1.67 | 0.21 |
| Br40 | 4.51 | 0.77 4.06 1.81 | 0.58 |
| Li1 | 5.59 | −3.94 3.51 1.84 | 0.55 |
| Br29 | 5.99 | −4.45 3.55 −1.87 | 0.37 |
| Br43 | 6.05 | −5.88 −0.59 −1.33 | 0.30 |
| Br19 | 6.08 | −2.72 3.68 4.01 | 0.34 |
| Br33 | 6.11 | 2.54 1.53 −5.34 | 0.40 |
| Br66 | 6.42 | 5.31 −1.70 −3.20 | 0.72 |

VASP's levels round the last filled one were these, in eV.

```
 k-point     1 :       0.2300    0.2700   -0.2920
  band No.  band energies     occupation
    269      -0.2059      2.00000
    270      -0.1726      2.00000
    271      -0.1525      2.00000
    272       0.1912      2.00000
    273       0.3423      2.00000
    274       0.7481      2.00000
    275       3.7774      0.00000
    276       4.0066      0.00000
    277       4.0462      0.00000
    278       4.1059      0.00000
    279       4.1564      0.00000
    280       4.1936      0.00000
```

The mean potential at the atoms differs from the perfect cell's so that −0.099 eV is added to each, and the perfect cell's highest filled level, −0.318 eV, is taken away. The shares are from VASP's projections on the atoms.

| Band | Level (eV) | Filling | Atoms spanned | Largest shares |
|---|---|---|---|---|
| 272 | 0.41 | 1.00 | 4.9 | Br67 36%, Br31 24%, Pb78 11% |
| 273 | 0.56 | 1.00 | 2.7 | Br67 59%, Br61 10%, Br58 7% |
| 274 | 0.97 | 1.00 | 2.6 | Br67 59%, Br13 15%, Br61 14% |
| 275 | 4.00 | 0.00 | 7.8 | Pb77 29%, Pb79 17%, Pb75 9% |

VASP's potentials at the atoms were these, in eV.

```
       1 -29.8344       2 -30.0921       3 -30.0967       4 -30.1998       5 -30.3721
       6 -30.3803       7 -82.8839       8 -82.9287       9 -82.7822      10 -82.9130
      11 -82.7049      12 -82.8214      13 -68.1293      14 -69.2808      15 -69.2585
      16 -68.9045      17 -69.3402      18 -68.9934      19 -68.1903      20 -69.0328
      21 -68.7932      22 -68.5385      23 -68.8094      24 -69.3642      25 -69.0021
      26 -68.8839      27 -68.4134      28 -69.3025      29 -69.3211      30 -69.2314
      31 -67.8534      32 -69.0676      33 -69.2506      34 -68.8525      35 -69.1834
      36 -68.8684      37 -68.3662      38 -69.0704      39 -68.7494      40 -68.3510
      41 -68.7758      42 -69.3606      43 -68.9464      44 -68.7767      45 -68.3334
      46 -69.2364      47 -69.1450      48 -69.1341      49 -68.4466      50 -69.1789
      51 -69.2505      52 -68.8925      53 -69.3615      54 -69.0087      55 -68.5086
      56 -68.9429      57 -68.7136      58 -68.2842      59 -68.8227      60 -69.2831
      61 -68.5349      62 -68.8940      63 -68.2804      64 -69.2049      65 -69.2608
      66 -69.2021      67 -67.4743      68 -41.4675      69 -41.5667      70 -41.3946
      71 -41.5405      72 -41.2846      73 -41.5276      74-102.2845      75-102.5503
      76-102.1891      77-102.5456      78-101.9581      79-102.5919
```

The point-charge model gives +0.220 eV for the images. Beyond 5.13 Å the 60 far atoms' potentials differ from the model's by −0.133 V, with a scatter of 0.101 V. So E_corr = 0.220 − (−1)(−0.133) = +0.086 eV.

E_defect − E_perfect = −1428.2323 − (−1417.5977) = −10.635 eV.

With the second sampling of k the same atoms gave this.

```
   1 F= -.14282078E+04 E0= -.14282078E+04  d E =-.114825E-34
```

There the difference is −1428.2078 − (−1417.5708) = −10.637 eV. The error bar is √(0.002² + 0.101² + 0.004²), which is rounded to 0.10 eV.

Against the pure elements, with E_F = 0, E_f = −10.635 + (0.086) − (−13.062) + (−1)(−0.732) = 3.25 ± 0.10 eV. It becomes 3.25 − (0.02) = 3.23 eV when Br-rich and 3.25 − (−1.58) = 4.82 eV when Br-poor. The first start shown for this charge has a formation energy lower by 0.529 eV, and that one counts.

##### Its transition levels

Its lowest states cross where E_F = (2.72 − (−0.40))/2 = 1.56 eV, from +1 to −1.

### Self-trapping

A carrier can trap itself in the perfect crystal, if the ions' relaxation pays for its confinement. To test that, it's added to the perfect supercell and started on one ion of the kind that makes up its band's edge, which needn't be the best site.

#### An added hole

VASP printed this energy after each step of the relaxation, in eV, and then these last iterations.

```
   1 F= -.14167066E+04 E0= -.14167038E+04  d E =-.555894E-02  mag=     0.9908
   1 F= -.14170623E+04 E0= -.14170566E+04  d E =-.141706E+04  mag=     0.0503
   2 F= -.14171600E+04 E0= -.14171555E+04  d E =-.141716E+04  mag=     0.5559
   3 F= -.14172181E+04 E0= -.14172173E+04  d E =-.141722E+04  mag=     0.9919
   4 F= -.14172426E+04 E0= -.14172425E+04  d E =-.141724E+04  mag=     1.0320
   5 F= -.14172546E+04 E0= -.14172546E+04  d E =-.141725E+04  mag=     1.0182
   6 F= -.14172605E+04 E0= -.14172605E+04  d E =-.141726E+04  mag=     1.0096
   7 F= -.14172642E+04 E0= -.14172642E+04  d E =-.141726E+04  mag=     0.9865
   8 F= -.14172656E+04 E0= -.14172656E+04  d E =-.141727E+04  mag=     0.9967
   1 F= -.14172662E+04 E0= -.14172662E+04  d E =-.747488E-05  mag=     1.0000

       N       E                     dE             d eps       ncg     rms          rms(c)
...
DAV:   6    -0.141726733359E+04    0.57040E-03   -0.19550E-03  1392   0.146E-01    0.147E-01
DAV:   7    -0.141726646250E+04    0.87109E-03   -0.16378E-03  1176   0.148E-01    0.591E-02
DAV:   8    -0.141726619376E+04    0.26873E-03   -0.10042E-03   944   0.135E-01    0.692E-02
DAV:   9    -0.141726602897E+04    0.16480E-03   -0.36072E-04   688   0.145E-01    0.560E-02
DAV:  10    -0.141726612519E+04   -0.96222E-04   -0.29123E-03  1256   0.150E-01    0.512E-02
DAV:  11    -0.141726617119E+04   -0.46007E-04   -0.53872E-04   776   0.114E-01
   1 F= -.14172662E+04 E0= -.14172662E+04  d E =-.747488E-05  mag=     1.0000

  free  energy   TOTEN  =     -1417.26617119 eV
  energy  without entropy=    -1417.26616372  energy(sigma->0) =    -1417.26616746
```

It started from the perfect crystal's positions, with the bonds round one or two ions bent to hold the extra charge, slightly shaken. In 10 steps F fell by 0.56 eV, E0 ended at −1417.2662 eV, and the largest force ended at 0.026 eV/Å. The cell's moment is 1.00 μB. The relaxation and the second sampling of k took 42 min of wall time on 16 CPU cores.

Its atoms are Li 1 to 6, Al 7 to 12, Br 13 to 66, Er 67 to 72 and Pb 73 to 78. None ended more than 0.10 Å from its place in the perfect crystal.

VASP's levels round the last filled one were these, in eV.

```
 spin component 1
 k-point     1 :       0.2300    0.2700   -0.2920
  band No.  band energies     occupation
    265      -0.6051      1.00000
    266      -0.5733      1.00000
    267      -0.5647      1.00000
    268      -0.5073      1.00000
    269      -0.4958      1.00000
    270      -0.4702      1.00000
    271       3.8036      0.00000
    272       4.0262      0.00000
    273       4.0464      0.00000
    274       4.0513      0.00000
    275       4.1262      0.00000
    276       4.1272      0.00000
 spin component 2
 k-point     1 :       0.2300    0.2700   -0.2920
  band No.  band energies     occupation
    264      -0.5671      1.00000
    265      -0.5586      1.00000
    266      -0.5468      1.00000
    267      -0.5076      1.00000
    268      -0.4674      1.00000
    269      -0.4578      0.99994
    270      -0.3493      0.00006
    271       3.8052      0.00000
    272       4.0281      0.00000
    273       4.0488      0.00000
    274       4.0544      0.00000
    275       4.1287      0.00000
```

The mean potential at the atoms differs from the perfect cell's so that +0.026 eV is added to each, and the perfect cell's highest filled level, −0.318 eV, is taken away. The shares are from VASP's projections on the atoms.

| Spin | Band | Level (eV) | Filling | Atoms spanned | Largest shares |
|---|---|---|---|---|---|
| up | 270 | −0.13 | 1.00 | 37.6 | Br13 7%, Br31 6%, Br49 6% |
| up | 271 | 4.15 | 0.00 | 14.9 | Pb73 11%, Pb75 11%, Pb77 11% |
| down | 269 | −0.11 | 1.00 | 33.4 | Br13 8%, Br31 7%, Br49 6% |
| down | 270 | 0.00 | 0.00 | 12.5 | Br22 12%, Br40 12%, Br58 12% |

The orbital that holds the hole, or part of it, spans 12.5 atoms and lies near the valence band's edge, so the hole has gone to the band. It didn't trap itself from this one start, though another start might find a trapped state.

#### An added electron

VASP printed this energy after each step of the relaxation, in eV, and then these last iterations.

```
   1 F= -.14137441E+04 E0= -.14137441E+04  d E =-.308215E-10  mag=     0.9999
   1 F= -.14138994E+04 E0= -.14138994E+04  d E =-.141390E+04  mag=     0.9999
   2 F= -.14139605E+04 E0= -.14139605E+04  d E =-.141396E+04  mag=     1.0004
   3 F= -.14139928E+04 E0= -.14139928E+04  d E =-.141399E+04  mag=     0.9996
   4 F= -.14140031E+04 E0= -.14140031E+04  d E =-.141400E+04  mag=     1.0001
   5 F= -.14140518E+04 E0= -.14140518E+04  d E =-.141405E+04  mag=     1.0001
   6 F= -.14141197E+04 E0= -.14141197E+04  d E =-.141412E+04  mag=     1.0003
   7 F= -.14140602E+04 E0= -.14140602E+04  d E =-.141406E+04  mag=     1.0000
   8 F= -.14141833E+04 E0= -.14141833E+04  d E =-.141418E+04  mag=     1.0000
   9 F= -.14142012E+04 E0= -.14142012E+04  d E =-.141420E+04  mag=     0.9999
  10 F= -.14142247E+04 E0= -.14142247E+04  d E =-.141422E+04  mag=     1.0000
  11 F= -.14142473E+04 E0= -.14142473E+04  d E =-.141425E+04  mag=     0.9999
  12 F= -.14142547E+04 E0= -.14142547E+04  d E =-.141425E+04  mag=     1.0001
  13 F= -.14142588E+04 E0= -.14142588E+04  d E =-.141426E+04  mag=     1.0000
  14 F= -.14142617E+04 E0= -.14142617E+04  d E =-.141426E+04  mag=     0.9999
  15 F= -.14142638E+04 E0= -.14142638E+04  d E =-.141426E+04  mag=     0.9999
  16 F= -.14142651E+04 E0= -.14142651E+04  d E =-.141427E+04  mag=     1.0000
  17 F= -.14142657E+04 E0= -.14142657E+04  d E =-.141427E+04  mag=     1.0000
   1 F= -.14142661E+04 E0= -.14142661E+04  d E =-.808151E-22  mag=     1.0000
   1 F= -.14141434E+04 E0= -.14141434E+04  d E =-.155282E-13  mag=     1.0000
   1 F= -.14142642E+04 E0= -.14142642E+04  d E =-.543168E-32  mag=     1.0000

       N       E                     dE             d eps       ncg     rms          rms(c)
...
DAV:  13    -0.141427001302E+04    0.20827E-02   -0.98824E-03  1904   0.262E-01    0.619E-01
DAV:  14    -0.141426721488E+04    0.27981E-02   -0.30874E-03  1760   0.161E-01    0.478E-01
DAV:  15    -0.141426319342E+04    0.40215E-02   -0.17781E-02  1968   0.377E-01    0.211E-01
DAV:  16    -0.141426447910E+04   -0.12857E-02   -0.15268E-02  1904   0.311E-01    0.163E-01
DAV:  17    -0.141426427154E+04    0.20756E-03   -0.74006E-04   928   0.106E-01    0.102E-01
DAV:  18    -0.141426422557E+04    0.45969E-04   -0.23407E-04   688   0.132E-01
   1 F= -.14142642E+04 E0= -.14142642E+04  d E =-.543168E-32  mag=     1.0000

  free  energy   TOTEN  =     -1414.26422557 eV
  energy  without entropy=    -1414.26422557  energy(sigma->0) =    -1414.26422557
```

It started from the perfect crystal's positions, with the bonds round one or two ions bent to hold the extra charge, slightly shaken. In 21 steps F fell by 0.52 eV, E0 ended at −1414.2642 eV, and the largest force ended at 0.066 eV/Å. The cell's moment is 1.00 μB. The relaxation and the second sampling of k took 61 min of wall time on 16 CPU cores.

Its atoms are Li 1 to 6, Al 7 to 12, Br 13 to 66, Er 67 to 72 and Pb 73 to 78. These are the relaxed atoms nearest to the carrier, which is placed at the centre of the change in the moments, and any others that moved far or hold much spin, with the moments that VASP found in their spheres.

| Atom | From the carrier (Å) | Offset x, y, z (Å) | Moved (Å) | Moment (μB) |
|---|---|---|---|---|
| Pb78 | 0.32 | −0.26 0.19 0.01 | 0.41 | 0.23 |
| Al8 | 2.80 | 2.57 −1.03 0.42 | 0.39 | 0.04 |
| Br28 | 2.86 | 1.69 −1.60 −1.67 | 0.23 | 0.06 |
| Br52 | 3.00 | 0.44 2.63 −1.39 | 0.15 | 0.00 |
| Br50 | 3.33 | 1.48 −1.83 2.36 | 0.28 | 0.05 |
| Br62 | 3.34 | −1.69 −0.34 −2.86 | 0.08 | 0.02 |
| Br66 | 3.35 | 0.12 2.21 2.52 | 0.14 | 0.00 |
| Br51 | 3.39 | −2.20 −2.51 0.54 | 0.14 | 0.01 |
| Br24 | 3.81 | 3.61 1.10 0.56 | 0.13 | 0.03 |
| Br60 | 3.86 | −3.61 1.11 0.79 | 0.27 | 0.02 |
| Al12 | 4.20 | −4.02 −1.13 0.48 | 0.14 | 0.00 |
| Er72 | 4.29 | −0.73 1.95 −3.75 | 0.04 | 0.00 |
| Br65 | 4.49 | −2.01 −0.56 3.97 | 0.05 | 0.00 |
| Al11 | 4.71 | −1.43 1.70 4.15 | 0.07 | 0.00 |

These pairs are much closer than any of their kind in the perfect crystal: Al–Pb at 3.10 Å.

VASP's levels round the last filled one were these, in eV.

```
 spin component 1
 k-point     1 :       0.2300    0.2700   -0.2920
  band No.  band energies     occupation
    266      -0.5152      1.00000
    267      -0.4787      1.00000
    268      -0.4396      1.00000
    269      -0.3978      1.00000
    270      -0.3369      1.00000
    271       2.5285      1.00000
    272       3.8186      0.00000
    273       3.9798      0.00000
    274       3.9884      0.00000
    275       4.0567      0.00000
    276       4.1114      0.00000
    277       4.1273      0.00000
 spin component 2
 k-point     1 :       0.2300    0.2700   -0.2920
  band No.  band energies     occupation
    265      -0.5331      1.00000
    266      -0.5052      1.00000
    267      -0.4724      1.00000
    268      -0.4311      1.00000
    269      -0.3957      1.00000
    270      -0.3152      1.00000
    271       3.6649      0.00000
    272       3.8828      0.00000
    273       3.9907      0.00000
    274       4.0012      0.00000
    275       4.0837      0.00000
    276       4.1152      0.00000
```

The mean potential at the atoms differs from the perfect cell's so that −0.011 eV is added to each, and the perfect cell's highest filled level, −0.318 eV, is taken away. The shares are from VASP's projections on the atoms.

| Spin | Band | Level (eV) | Filling | Atoms spanned | Largest shares |
|---|---|---|---|---|---|
| up | 271 | 2.83 | 1.00 | 4 | Pb78 45%, Br28 13%, Br50 10% |
| up | 272 | 4.13 | 0.00 | 9.6 | Pb77 22%, Pb75 16%, Pb73 13% |
| down | 270 | −0.01 | 1.00 | 5 | Br62 40%, Br28 17%, Br59 8% |
| down | 271 | 3.97 | 0.00 | 9.3 | Pb78 28%, Pb74 10%, Br28 6% |

VASP's potentials at the atoms were these, in eV.

```
       1 -30.5000       2 -30.5704       3 -30.5129       4 -30.5163       5 -30.4569
       6 -30.4959       7 -83.0645       8 -82.5391       9 -83.0857      10 -82.9233
      11 -83.1014      12 -82.7212      13 -68.5595      14 -69.2900      15 -68.8193
      16 -68.7427      17 -69.5732      18 -69.0898      19 -68.5575      20 -69.0447
      21 -68.7507      22 -68.4990      23 -68.7962      24 -69.2036      25 -69.1753
      26 -68.8668      27 -68.5100      28 -68.6988      29 -69.5567      30 -69.3099
      31 -68.5527      32 -69.1740      33 -69.2359      34 -68.9275      35 -69.5860
      36 -69.1242      37 -68.5550      38 -69.1263      39 -68.8430      40 -68.5809
      41 -68.8468      42 -69.3238      43 -69.2170      44 -68.9475      45 -68.5382
      46 -69.1526      47 -69.6065      48 -69.3540      49 -68.5193      50 -68.9179
      51 -68.9103      52 -68.7337      53 -69.5367      54 -68.9881      55 -68.4947
      56 -69.0538      57 -68.8643      58 -68.5390      59 -68.7957      60 -68.8670
      61 -69.2154      62 -68.2506      63 -68.5525      64 -69.1921      65 -69.5902
      66 -69.4153      67 -41.4912      68 -41.5999      69 -41.5712      70 -41.6770
      71 -41.5556      72 -41.4144      73-102.3745      74-102.4375      75-102.4277
      76-102.6253      77-102.4199      78-101.7046
```

The point-charge model gives +0.220 eV for the images. Beyond 5.13 Å the 63 far atoms' potentials differ from the model's by −0.019 V, with a scatter of 0.070 V. So E_corr = 0.220 − (−1)(−0.019) = +0.201 eV.

E_defect − E_perfect = −1414.2642 − (−1417.5977) = 3.333 eV.

With the second sampling of k the same atoms gave this.

```
   1 F= -.14142371E+04 E0= -.14142371E+04  d E =-.135081E-20  mag=     1.0001
```

There the difference is −1414.2371 − (−1417.5708) = 3.334 eV. The error bar is √(0.000² + 0.070² + 0.004²), which is rounded to 0.07 eV.

Against a free electron at the band's edge its energy is 3.333 + 0.201 + (−1)(3.967) = −0.43 ± 0.07 eV, or −0.23 eV with the edge of r²SCAN+rVV10. A negative value means that it traps itself.

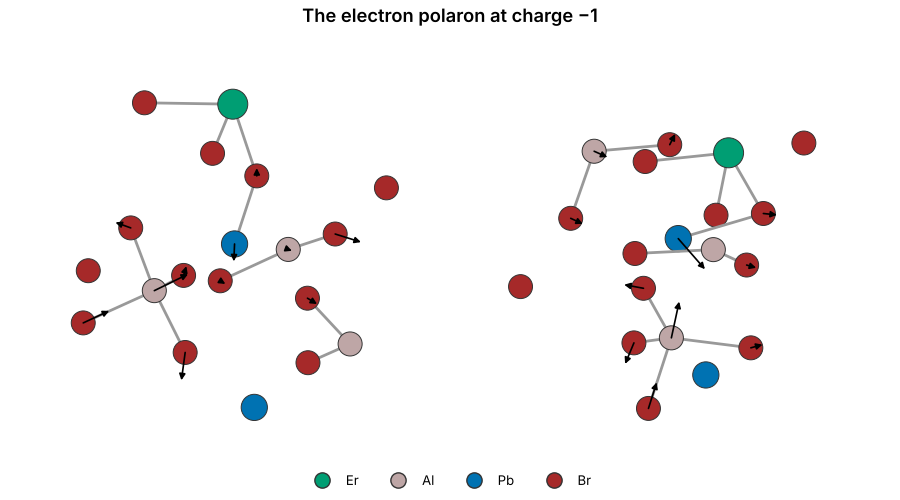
The relaxed atoms within 5.3 Å of the electron polaron at charge −1, in two views. An arrow starts at an atom's new place and shows the move that brought it there, 3 times enlarged, where that is over 0.1 Å.

### All the formation energies

| Defect | Charge | Br-rich (eV) | Br-poor (eV) | Error bar (eV) |
|---|---|---|---|---|
| Li vacancy | +1 | 0.22 | 1.81 | 0.11 |
| Li vacancy | 0 | 0.78 | 2.38 | 0.01 |
| Li vacancy | −1 | 1.79 | 3.38 | 0.04 |
| Li interstitial | +1 | −0.82 | −2.42 | 0.05 |
| Li interstitial | 0 | 2.93 | 1.33 | 0.01 |
| Li interstitial | −1 | 6.95 | 5.35 | 0.25 |
| Li-on-Er antisite | 0 | 1.59 | 4.78 | 0.01 |
| Li-on-Er antisite | −1 | 2.62 | 5.80 | 0.05 |
| Li-on-Er antisite | −2 | 4.17 | 7.36 | 0.15 |
| Li-on-Al antisite | 0 | 1.41 | 4.60 | 0.01 |
| Li-on-Al antisite | −1 | 2.35 | 5.53 | 0.10 |
| Li-on-Al antisite | −2 | 3.96 | 7.14 | 0.24 |
| Li-on-Pb antisite | −1 | 1.62 | 3.21 | 0.04 |
| Er vacancy | +1 | 2.17 | 6.95 | 0.09 |
| Er vacancy | 0 | 1.91 | 6.68 | 0.01 |
| Er vacancy | −1 | 3.21 | 7.99 | 0.16 |
| Er vacancy | −2 | 5.37 | 10.15 | 0.22 |
| Er vacancy | −3 | 7.82 | 12.59 | 0.25 |
| Er interstitial | +3 | −0.68 | −5.45 | 0.40 |
| Er interstitial | +2 | 2.27 | −2.51 | 0.22 |
| Er interstitial | +1 | 5.54 | 0.76 | 0.15 |
| Er-on-Li antisite | +2 | −1.36 | −4.55 | 0.17 |
| Er-on-Li antisite | +1 | 2.32 | −0.87 | 0.10 |
| Er-on-Li antisite | 0 | 5.55 | 2.37 | 0.01 |
| Er-on-Al antisite | 0 | 0.97 | 0.97 | 0.01 |
| Er-on-Pb antisite | +1 | −0.23 | −1.82 | 0.04 |
| Er-on-Pb antisite | 0 | 3.52 | 1.92 | 0.02 |
| Er-on-Pb antisite | −1 | 7.73 | 6.13 | 0.26 |
| Al vacancy | +1 | 1.05 | 5.82 | 0.15 |
| Al vacancy | 0 | 1.45 | 6.23 | 0.02 |
| Al vacancy | −1 | 2.46 | 7.24 | 0.11 |
| Al vacancy | −2 | 4.38 | 9.16 | 0.31 |
| Al vacancy | −3 | 6.82 | 11.60 | 0.56 |
| Al interstitial | +3 | −0.69 | −5.46 | 0.41 |
| Al interstitial | +2 | 2.03 | −2.75 | 0.21 |
| Al interstitial | +1 | 4.22 | −0.56 | 0.16 |
| Al-on-Li antisite | +2 | −0.96 | −4.15 | 0.15 |
| Al-on-Li antisite | +1 | 1.96 | −1.23 | 0.07 |
| Al-on-Li antisite | 0 | 5.25 | 2.06 | 0.01 |
| Al-on-Er antisite | 0 | 0.35 | 0.35 | 0.01 |
| Al-on-Er antisite | −1 | 4.89 | 4.89 | 0.05 |
| Al-on-Er antisite | −2 | 9.66 | 9.66 | 0.14 |
| Al-on-Pb antisite | +1 | −0.11 | −1.70 | 0.07 |
| Al-on-Pb antisite | 0 | 2.91 | 1.32 | 0.01 |
| Al-on-Pb antisite | −1 | 6.49 | 4.89 | 0.04 |
| Pb vacancy | 0 | 0.46 | 3.64 | 0.01 |
| Pb vacancy | −1 | 2.14 | 5.32 | 0.06 |
| Pb vacancy | −2 | 4.31 | 7.49 | 0.14 |
| Pb interstitial | +2 | −0.99 | −4.17 | 0.21 |
| Pb interstitial | +1 | 2.29 | −0.90 | 0.05 |
| Pb interstitial | 0 | 5.84 | 2.66 | 0.01 |
| Pb-on-Li antisite | +1 | −0.89 | −2.48 | 0.04 |
| Pb-on-Li antisite | 0 | 2.97 | 1.37 | 0.01 |
| Pb-on-Li antisite | −1 | 6.79 | 5.20 | 0.27 |
| Pb-on-Er antisite | +1 | −0.09 | 1.50 | 0.05 |
| Pb-on-Er antisite | 0 | 0.64 | 2.24 | 0.01 |
| Pb-on-Er antisite | −1 | 1.86 | 3.45 | 0.04 |
| Pb-on-Al antisite | +1 | 0.32 | 1.91 | 0.05 |
| Pb-on-Al antisite | 0 | 0.93 | 2.52 | 0.01 |
| Pb-on-Al antisite | −1 | 1.95 | 3.54 | 0.11 |
| Br vacancy | +1 | −0.37 | −1.96 | 0.08 |
| Br vacancy | 0 | 2.83 | 1.23 | 0.01 |
| Br vacancy | −1 | 6.73 | 5.13 | 0.23 |
| Br interstitial | +1 | −0.42 | 1.18 | 0.07 |
| Br interstitial | 0 | 1.20 | 2.79 | 0.01 |
| Br interstitial | −1 | 2.70 | 4.29 | 0.08 |

These are for a Fermi level at the valence band's top, and each grows by its charge times the Fermi level.

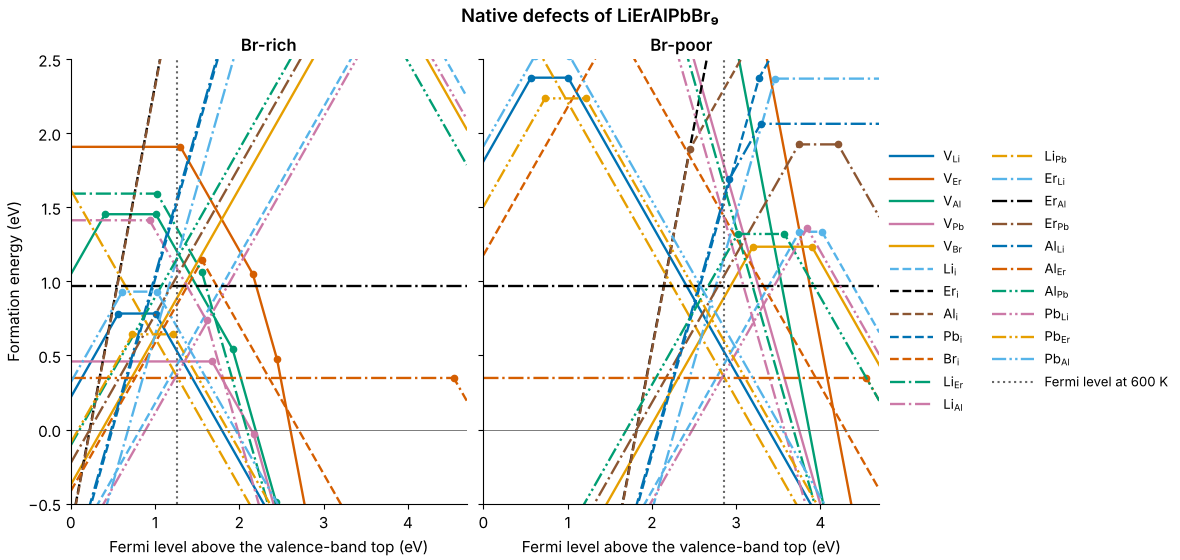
Each defect's formation energy against the Fermi level, in the lowest of the charge states that gave an energy, under Br-rich and Br-poor conditions. A line's slope is the charge, and a dot is a transition level. Vacancies (V) are solid, interstitials (i) dashed and antisites dash-dotted. The dotted line is the Fermi level at which the undoped crystal is neutral at 600 K. Lines above 2.5 eV or below −0.5 eV are cut off.

| Defect | Transition levels (eV above the valence band's top) |
|---|---|
| Li vacancy | (+1/0) at 0.57 ± 0.10; (0/−1) at 1.01 ± 0.03 |
| Li interstitial | (+1/0) at 3.75 ± 0.05; (0/−1) at 4.02 ± 0.25 (at 0 the electron is on a host Pb 4.7 Å away) (at −1 an electron is on a host Pb 4.7 Å away) |
| Li-on-Er antisite | (0/−1) at 1.03 ± 0.05; (−1/−2) at 1.56 ± 0.16 |
| Li-on-Al antisite | (0/−1) at 0.93 ± 0.10; (−1/−2) at 1.61 ± 0.25 |
| Li-on-Pb antisite | −1 throughout, of the charges tried |
| Er vacancy | (0/−1) at 1.30 ± 0.15; (−1/−2) at 2.16 ± 0.27; (−2/−3) at 2.45 ± 0.33 |
| Er interstitial | (+3/+2) at 2.95 ± 0.46; (+2/+1) at 3.27 ± 0.27 (at +1 an electron is on a host Pb 5.6 Å away) |
| Er-on-Li antisite | (+2/0) at 3.46 ± 0.09 |
| Er-on-Al antisite | 0 throughout, of the charges tried |
| Er-on-Pb antisite | (+1/0) at 3.74 ± 0.04; (0/−1) at 4.21 ± 0.26 (at −1 an electron is on a host Pb 7.2 Å away) |
| Al vacancy | (+1/0) at 0.41 ± 0.14; (0/−1) at 1.01 ± 0.10; (−1/−2) at 1.92 ± 0.32; (−2/−3) at 2.44 ± 0.64 |
| Al interstitial | (+3/+1) at 2.45 ± 0.22 |
| Al-on-Li antisite | (+2/+1) at 2.92 ± 0.16; (+1/0) at 3.29 ± 0.07 |
| Al-on-Er antisite | (0/−1) at 4.55 ± 0.05 |
| Al-on-Pb antisite | (+1/0) at 3.02 ± 0.07; (0/−1) at 3.57 ± 0.04 |
| Pb vacancy | (0/−1) at 1.68 ± 0.05; (−1/−2) at 2.17 ± 0.15 |
| Pb interstitial | (+2/+1) at 3.27 ± 0.21; (+1/0) at 3.55 ± 0.05 |
| Pb-on-Li antisite | (+1/−1) at 3.84 ± 0.14 |
| Pb-on-Er antisite | (+1/0) at 0.73 ± 0.04; (0/−1) at 1.22 ± 0.04 |
| Pb-on-Al antisite | (+1/0) at 0.61 ± 0.05; (0/−1) at 1.02 ± 0.10 |
| Br interstitial | (+1/−1) at 1.56 ± 0.05 |
| Br vacancy | (+1/0) at 3.20 ± 0.08; (0/−1) at 3.90 ± 0.23 |

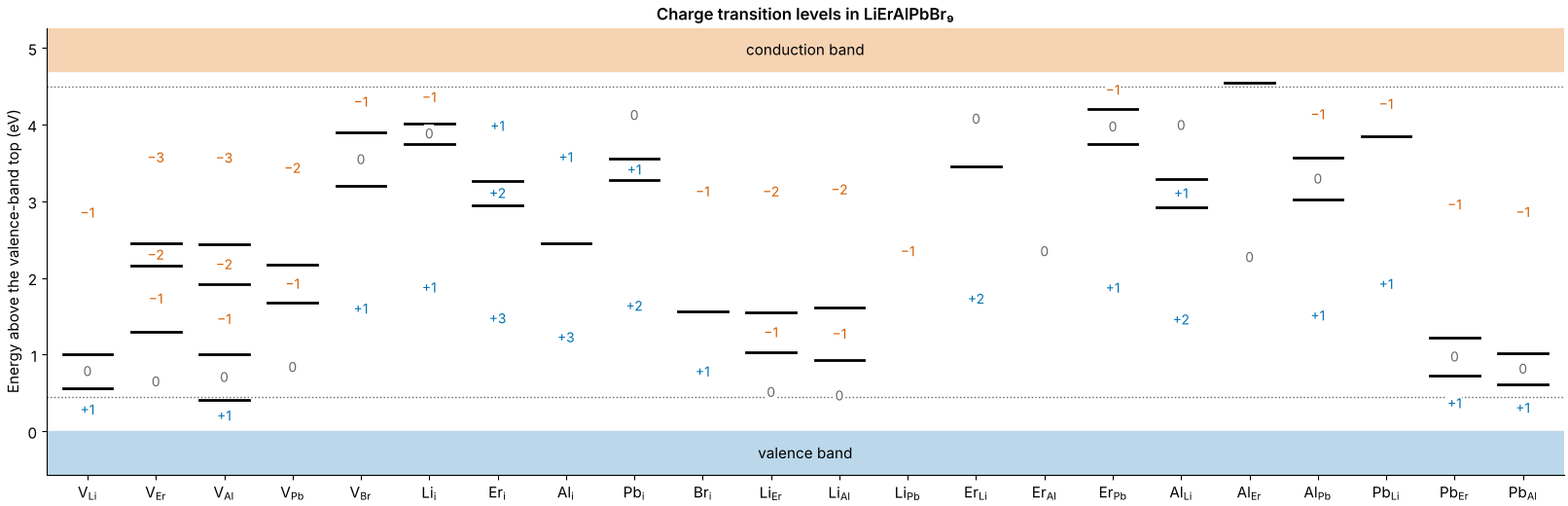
Each defect's transition levels in the gap, as black bars, with the charge that it takes for a Fermi level between them. Only some charges were tried, so a level can be missing, most of all for a dear defect. A defect without a bar keeps one of those charges across the gap, and a range too narrow for a label has none. The band edges are HSE06's, and the dotted lines are those of r²SCAN+rVV10.

### Disorder that keeps the composition

A set of defects that changes neither the composition nor the charge has an energy that depends on no chemical potential or band edge. Its members are far apart, and take the cheapest of their calculated charges that cancel, one for each kind. Where a charge gave no energy, that can force unlikely ones, and the sum is only an upper bound. In its error bar their changes with k add with their signs.

| Set | Defects | Their E_f against the pure elements (eV) | Sum (eV) | For each defect (eV) |
|---|---|---|---|---|
| Li–Pb exchange | Li-on-Pb antisite at −1, Pb-on-Li antisite at +1 | (1.27) + (−0.55) | 0.73 ± 0.06 | 0.36 |
| Li Frenkel pair | Li vacancy at −1, Li interstitial at +1 | (5.30) + (−4.34) | 0.96 ± 0.06 | 0.48 |
| Er–Al exchange | Er-on-Al antisite at 0, Al-on-Er antisite at 0 | (−2.38) + (3.70) | 1.32 ± 0.01 | 0.66 |
| Er–Pb exchange | Er-on-Pb antisite at +1, Pb-on-Er antisite at −1 | (−5.54) + (7.18) | 1.64 ± 0.06 | 0.82 |
| Al–Pb exchange | Al-on-Pb antisite at +1, Pb-on-Al antisite at −1 | (−2.07) + (3.92) | 1.85 ± 0.13 | 0.92 |
| Br Frenkel pair | Br vacancy at +1, Br interstitial at −1 | (−0.39) + (2.72) | 2.33 ± 0.12 | 1.16 |
| Schottky set | Al vacancy at −3, 9 × Br vacancy at +1, Er vacancy at −3, Li vacancy at −1, Pb vacancy at −2 | (11.95) + 9 × (−0.39) + (16.30) + (5.30) + (7.48), with 13 atoms returned to the crystal at −1.551 each | 17.38 ± 0.97 | 1.34 |
| Li–Er exchange | Li-on-Er antisite at −2, Er-on-Li antisite at +2 | (9.15) + (−6.33) | 2.81 ± 0.23 | 1.41 |
| Li–Al exchange | Li-on-Al antisite at −2, Al-on-Li antisite at +2 | (5.58) + (−2.58) | 3.00 ± 0.28 | 1.50 |
| Pb Frenkel pair | Pb vacancy at −2, Pb interstitial at +2 | (7.48) + (−4.16) | 3.32 ± 0.25 | 1.66 |
| Al Frenkel pair | Al vacancy at −3, Al interstitial at +3 | (11.95) + (−5.82) | 6.13 ± 0.70 | 3.07 |
| Er Frenkel pair | Er vacancy at −3, Er interstitial at +3 | (16.30) + (−9.16) | 7.14 ± 0.48 | 3.57 |

### A larger supercell

The error bars leave out the supercell's size, so the leading defects were relaxed again in 130 atoms, a cell with edges of 15.93, 15.98 and 16.36 Å. Only the directions in which it grew are tested. Each started from the smaller cell's displacements, with the k-point (0.230, 0.270, 0.250).

The perfect supercell's runs took 2 min of wall time on 60 CPU cores. VASP's last iterations for it, and its energy in eV, were these.

```
       N       E                     dE             d eps       ncg     rms          rms(c)
...
DAV:   2    -0.236272763522E+04    0.17745E+00   -0.17121E+00  1785   0.365E+00    0.447E+00
DAV:   3    -0.236268179403E+04    0.45841E-01   -0.78809E-01  1680   0.141E+00    0.201E+00
DAV:   4    -0.236268533172E+04   -0.35377E-02   -0.82573E-02  1575   0.719E-01    0.987E-01
DAV:   5    -0.236268602127E+04   -0.68955E-03   -0.10230E-02  1650   0.250E-01    0.339E-01
DAV:   6    -0.236268575681E+04    0.26446E-03   -0.58901E-04   555   0.107E-01    0.173E-01
DAV:   7    -0.236268573901E+04    0.17803E-04   -0.67215E-04   555   0.137E-01
   1 F= -.23626857E+04 E0= -.23626857E+04  d E =-.114233E-30

  free  energy   TOTEN  =     -2362.68573901 eV
  energy  without entropy=    -2362.68573901  energy(sigma->0) =    -2362.68573901
```

It printed this electrostatic potential at each atom, as an electron's energy in eV. Its atoms are Li 1 to 10, Al 11 to 20, Br 21 to 110, Er 111 to 120 and Pb 121 to 130.

```
       1 -30.4006       2 -30.4336       3 -30.4008       4 -30.4334       5 -30.4008
       6 -30.4336       7 -30.4006       8 -30.4334       9 -30.4009      10 -30.4337
      11 -82.9852      12 -82.9152      13 -82.9852      14 -82.9156      15 -82.9846
      16 -82.9155      17 -82.9847      18 -82.9160      19 -82.9851      20 -82.9151
      21 -68.4331      22 -69.2562      23 -69.2413      24 -68.8885      25 -69.4658
      26 -69.0371      27 -68.4492      28 -69.0271      29 -68.7670      30 -68.4685
      31 -68.7804      32 -69.3458      33 -69.0970      34 -68.9079      35 -68.4405
      36 -69.2685      37 -69.4675      38 -69.2665      39 -68.4345      40 -69.2538
      41 -69.2392      42 -68.8919      43 -69.4675      44 -69.0382      45 -68.4520
      46 -69.0282      47 -68.7682      48 -68.4679      49 -68.7819      50 -69.3461
      51 -69.0972      52 -68.9105      53 -68.4401      54 -69.2706      55 -69.4677
      56 -69.2633      57 -68.4357      58 -69.2577      59 -69.2417      60 -68.8888
      61 -69.4684      62 -69.0369      63 -68.4506      64 -69.0262      65 -68.7657
      66 -68.4677      67 -68.7795      68 -69.3439      69 -69.0960      70 -68.9076
      71 -68.4407      72 -69.2686      73 -69.4700      74 -69.2673      75 -68.4332
      76 -69.2560      77 -69.2385      78 -68.8899      79 -69.4680      80 -69.0394
      81 -68.4510      82 -69.0274      83 -68.7691      84 -68.4689      85 -68.7814
      86 -69.3452      87 -69.0969      88 -68.9081      89 -68.4407      90 -69.2686
      91 -69.4687      92 -69.2659      93 -68.4339      94 -69.2546      95 -69.2404
      96 -68.8919      97 -69.4683      98 -69.0385      99 -68.4507     100 -69.0263
     101 -68.7664     102 -68.4670     103 -68.7806     104 -69.3452     105 -69.0949
     106 -68.9072     107 -68.4396     108 -69.2696     109 -69.4693     110 -69.2662
     111 -41.4833     112 -41.6106     113 -41.4830     114 -41.6097     115 -41.4832
     116 -41.6111     117 -41.4831     118 -41.6106     119 -41.4836     120 -41.6105
     121-102.2781     122-102.5709     123-102.2783     124-102.5704     125-102.2785
     126-102.5708     127-102.2781     128-102.5709     129-102.2781     130-102.5707
```

#### The Li-on-Pb antisite at −1

VASP's energies, step by step, were these.

```
   1 F= -.23085026E+04 E0= -.23085026E+04  d E =-.289019E-26
   1 F= -.23087687E+04 E0= -.23087687E+04  d E =-.230877E+04
   2 F= -.23087999E+04 E0= -.23087999E+04  d E =-.230880E+04
   3 F= -.23088095E+04 E0= -.23088095E+04  d E =-.230881E+04
   4 F= -.23088129E+04 E0= -.23088129E+04  d E =-.230881E+04
   5 F= -.23088151E+04 E0= -.23088151E+04  d E =-.230882E+04
   6 F= -.23088166E+04 E0= -.23088166E+04  d E =-.230882E+04
   7 F= -.23088158E+04 E0= -.23088158E+04  d E =-.230882E+04
   1 F= -.23088176E+04 E0= -.23088176E+04  d E =-.289887E-35

  free  energy   TOTEN  =     -2308.81755078 eV
  energy  without entropy=    -2308.81755078  energy(sigma->0) =    -2308.81755078
```

Its potentials at the atoms were these. Its atoms are Li 1 to 11, Al 12 to 21, Br 22 to 111, Er 112 to 121 and Pb 122 to 130.

```
       1 -30.4618       2 -30.5158       3 -30.5195       4 -30.5292       5 -30.5395
       6 -30.5284       7 -30.6112       8 -30.5057       9 -30.5356      10 -30.5866
      11 -30.5996      12 -82.9276      13 -82.7358      14 -83.1397      15 -83.0551
      16 -83.0909      17 -82.7602      18 -83.1107      19 -83.0233      20 -83.1462
      21 -83.0394      22 -68.4786      23 -68.9776      24 -68.8780      25 -68.1946
      26 -69.4512      27 -69.1335      28 -68.5215      29 -68.9615      30 -68.8568
      31 -68.5266      32 -68.7465      33 -68.8783      34 -69.1495      35 -68.1700
      36 -68.5426      37 -69.2504      38 -69.4811      39 -68.9735      40 -68.5543
      41 -69.3640      42 -69.3464      43 -69.0274      44 -69.6197      45 -69.1377
      46 -68.5460      47 -69.1823      48 -68.9125      49 -68.6292      50 -68.9217
      51 -69.4878      52 -69.2521      53 -69.0527      54 -68.5750      55 -69.4076
      56 -69.6447      57 -69.4221      58 -68.5949      59 -69.3988      60 -69.1977
      61 -68.9282      62 -69.5989      63 -69.1453      64 -68.5957      65 -69.0989
      66 -68.7198      67 -68.4684      68 -68.8558      69 -69.3216      70 -69.1941
      71 -68.9893      72 -68.5269      73 -68.8141      74 -69.5726      75 -69.3623
      76 -68.5193      77 -69.2363      78 -69.3412      79 -68.9935      80 -69.5476
      81 -68.9929      82 -68.5303      83 -69.1646      84 -68.9296      85 -68.5896
      86 -68.9357      87 -69.4105      88 -69.2481      89 -69.0072      90 -68.6177
      91 -69.3801      92 -69.6121      93 -69.3877      94 -68.6024      95 -69.4118
      96 -69.3654      97 -69.0037      98 -69.6329      99 -69.2004     100 -68.6206
     101 -69.1425     102 -68.8816     103 -68.6324     104 -68.8805     105 -69.4716
     106 -69.2443     107 -69.0422     108 -68.5448     109 -69.3276     110 -69.6505
     111 -69.4126     112 -41.5410     113 -41.2940     114 -41.6252     115 -41.7650
     116 -41.5293     117 -41.6979     118 -41.6545     119 -41.7423     120 -41.5931
     121 -41.7390     122-102.3623     123-102.4676     124-102.7184     125-102.3387
     126-102.6486     127-102.4247     128-102.6711     129-102.4586     130-102.7064
```

The difference from the perfect cell is −2308.8176 − (−2362.6857) = 53.868 eV, and E_corr = 0.192 − (−1)(0.063) = +0.255 eV. So the formation energy changes by (54.123) − (54.123) = 0.00 eV. The relaxation took 28 min of wall time on 60 CPU cores.

#### The Al-on-Er antisite at 0

VASP's energies, step by step, were these.

```
   1 F= -.23318973E+04 E0= -.23318973E+04  d E =-.287224E-27
   1 F= -.23319416E+04 E0= -.23319416E+04  d E =-.233194E+04
   2 F= -.23319846E+04 E0= -.23319846E+04  d E =-.233198E+04
   3 F= -.23319868E+04 E0= -.23319868E+04  d E =-.233199E+04
   4 F= -.23319906E+04 E0= -.23319906E+04  d E =-.233199E+04
   1 F= -.23319922E+04 E0= -.23319922E+04  d E =-.234747E-24
   1 F= -.23315972E+04 E0= -.23315972E+04  d E =-.499283E-17
   1 F= -.23319921E+04 E0= -.23319921E+04  d E =-.606081E-21

  free  energy   TOTEN  =     -2331.99207228 eV
  energy  without entropy=    -2331.99207228  energy(sigma->0) =    -2331.99207228
```

The difference from the perfect cell is −2331.9921 − (−2362.6857) = 30.694 eV. So the formation energy changes by (30.694) − (30.697) = 0.00 eV. The relaxation took 20 min of wall time on 60 CPU cores.

The tables and diagrams keep the smaller cell's energies, so that all the defects are treated alike.

### Equilibrium

A charge state's concentration is its sites per cm³ times exp(−E_f/kT), held below the number of sites, which a defect's charges share, and the Fermi level is where all charges cancel. Different defects don't compete for a site. Only the chosen site and its equivalents are counted. The entropy of vibrations and of spins is left out, as are clusters of defects. Free carriers follow Boltzmann's statistics in one parabolic valley, whose mass comes from the curvatures along x, y and z at the band's very edge. Those are taken from the calculation that relaxed the crystal. In a band this undercounts the states, and so the carriers, if there are several valleys, other bands near the edge, or a heavy direction between the axes. For holes the inverse masses along x, y and z are 0.241, 0.703 and 0.063, so the mass is (1² × 4.15 × 1.42 × 15.87)^(1/3) = 4.54, where the first factor is the edge's degeneracy. For electrons the inverse masses along x, y and z are 1.039, 0.052 and 0.094, so the mass is (1² × 0.96 × 19.23 × 10.64)^(1/3) = 5.82, where the first factor is the edge's degeneracy. A band then offers 2(2πmkT/h²)^(3/2) states, which at 600 K is 6.9×10²⁰ cm⁻³ for holes and 1.0×10²¹ cm⁻³ for electrons. Self-trapped carriers count towards the neutrality too, with one site on each ion of the kind that holds them. The temperatures are chosen to show the trend, and aren't a recipe for growth. In molecular dynamics with a machine-learned potential this polymorph melts at or below 810 K, and it may decompose sooner, so any figure for that temperature or above is for a crystal that wouldn't exist.

#### Br-rich

|  | 450 K | 600 K | 750 K | 900 K | E_f at 600 K (eV) |
|---|---|---|---|---|---|
| Fermi level (eV) | 1.26 | 1.26 | 1.26 | 1.26 |  |
| Al-on-Er antisite at 0 (cm⁻³) | 1.6×10¹⁷ | 1.5×10¹⁸ | 5.6×10¹⁸ | 1.4×10¹⁹ | 0.35 |
| Li-on-Pb antisite at −1 (cm⁻³) | 1.1×10¹⁷ | 1.2×10¹⁸ | 4.9×10¹⁸ | 1.2×10¹⁹ | 0.36 |
| Pb-on-Li antisite at +1 (cm⁻³) | 9.6×10¹⁶ | 9.8×10¹⁷ | 4.0×10¹⁸ | 1.0×10¹⁹ | 0.37 |
| Li interstitial at +1 (cm⁻³) | 1.7×10¹⁶ | 2.7×10¹⁷ | 1.4×10¹⁸ | 4.3×10¹⁸ | 0.44 |
| Pb vacancy at 0 (cm⁻³) | 8.8×10¹⁵ | 1.7×10¹⁷ | 1.0×10¹⁸ | 3.3×10¹⁸ | 0.46 |
| Li vacancy at −1 (cm⁻³) | 1.4×10¹⁵ | 4.4×10¹⁶ | 3.5×10¹⁷ | 1.4×10¹⁸ | 0.53 |
| Pb-on-Er antisite at −1 (cm⁻³) | 2.1×10¹⁴ | 1.1×10¹⁶ | 1.1×10¹⁷ | 5.5×10¹⁷ | 0.60 |
| Pb-on-Er antisite at 0 (cm⁻³) | 7.8×10¹³ | 4.9×10¹⁵ | 5.9×10¹⁶ | 3.1×10¹⁷ | 0.64 |
| Pb-on-Al antisite at −1 (cm⁻³) | 2.0×10¹³ | 1.9×10¹⁵ | 2.8×10¹⁶ | 1.7×10¹⁷ | 0.69 |
| Li vacancy at 0 (cm⁻³) | 2.1×10¹² | 3.3×10¹⁴ | 6.8×10¹⁵ | 5.1×10¹⁶ | 0.78 |
| Br interstitial at +1 (cm⁻³) | 4.6×10¹¹ | 1.0×10¹⁴ | 2.6×10¹⁵ | 2.2×10¹⁶ | 0.84 |
| Pb vacancy at −1 (cm⁻³) | 1.7×10¹¹ | 5.2×10¹³ | 1.6×10¹⁵ | 1.5×10¹⁶ | 0.88 |
| Br vacancy at +1 (cm⁻³) | 1.5×10¹¹ | 4.4×10¹³ | 1.3×10¹⁵ | 1.3×10¹⁶ | 0.89 |
| Pb-on-Al antisite at 0 (cm⁻³) | 4.6×10¹⁰ | 1.9×10¹³ | 6.9×10¹⁴ | 7.6×10¹⁵ | 0.93 |
| Free holes (cm⁻³) | 3.7×10⁶ | 1.8×10¹⁰ | 3.2×10¹² | 1.1×10¹⁴ |  |
| Free electrons (cm⁻³) | under 1 | under 1 | under 1 | 1.0×10² |  |
| Fermi level after cooling to 300 K (eV) | 1.24 | 1.24 | 1.23 | 1.23 |  |
| Free holes after cooling (cm⁻³) | under 1 | under 1 | under 1 | under 1 |  |
| Free electrons after cooling (cm⁻³) | under 1 | under 1 | under 1 | under 1 |  |
| Self-trapped electrons (cm⁻³) | under 1 | under 1 | 1.6×10¹ | 3.7×10⁴ |  |
| Self-trapped electrons after cooling (cm⁻³) | under 1 | under 1 | under 1 | under 1 |  |

For example, the Al-on-Er antisite at 0 has 1.2×10²¹ sites per cm³, and at 600 K it costs 0.348 eV, where kT is 0.0517 eV. That gives 1.5×10¹⁸ cm⁻³.

The neutrality was solved again 300 times, with each formation and trapping energy drawn independently from its error bar. The middle 68% of those put the Fermi level at 600 K at 1.24 to 1.28 eV and the Al-on-Er antisite at 0 at 1.2×10¹⁸ to 1.8×10¹⁸ cm⁻³, and after cooling gave under 1 free holes and under 1 free electrons per cm³.

#### Br-poor

|  | 450 K | 600 K | 750 K | 900 K | E_f at 600 K (eV) |
|---|---|---|---|---|---|
| Fermi level (eV) | 2.85 | 2.85 | 2.85 | 2.85 |  |
| Al-on-Er antisite at 0 (cm⁻³) | 1.6×10¹⁷ | 1.5×10¹⁸ | 5.6×10¹⁸ | 1.4×10¹⁹ | 0.35 |
| Li-on-Pb antisite at −1 (cm⁻³) | 1.1×10¹⁷ | 1.2×10¹⁸ | 4.9×10¹⁸ | 1.2×10¹⁹ | 0.36 |
| Pb-on-Li antisite at +1 (cm⁻³) | 9.6×10¹⁶ | 9.8×10¹⁷ | 4.0×10¹⁸ | 1.0×10¹⁹ | 0.37 |
| Li interstitial at +1 (cm⁻³) | 1.7×10¹⁶ | 2.7×10¹⁷ | 1.4×10¹⁸ | 4.3×10¹⁸ | 0.44 |
| Li vacancy at −1 (cm⁻³) | 1.4×10¹⁵ | 4.4×10¹⁶ | 3.5×10¹⁷ | 1.4×10¹⁸ | 0.53 |
| Pb-on-Er antisite at −1 (cm⁻³) | 2.1×10¹⁴ | 1.1×10¹⁶ | 1.1×10¹⁷ | 5.4×10¹⁷ | 0.60 |
| Pb-on-Al antisite at −1 (cm⁻³) | 2.0×10¹³ | 1.8×10¹⁵ | 2.8×10¹⁶ | 1.7×10¹⁷ | 0.69 |
| Br vacancy at +1 (cm⁻³) | 1.5×10¹¹ | 4.4×10¹³ | 1.3×10¹⁵ | 1.3×10¹⁶ | 0.89 |
| Er-on-Al antisite at 0 (cm⁻³) | 1.7×10¹⁰ | 8.6×10¹² | 3.7×10¹⁴ | 4.5×10¹⁵ | 0.97 |
| Er-on-Pb antisite at +1 (cm⁻³) | 3.5×10⁹ | 2.6×10¹² | 1.4×10¹⁴ | 1.9×10¹⁵ | 1.03 |
| Al-on-Pb antisite at +1 (cm⁻³) | 1.6×10⁸ | 2.6×10¹¹ | 2.2×10¹³ | 4.2×10¹⁴ | 1.15 |
| Er-on-Li antisite at +2 (cm⁻³) | 1.6×10⁸ | 2.4×10¹¹ | 2.0×10¹³ | 3.9×10¹⁴ | 1.16 |
| Br vacancy at 0 (cm⁻³) | 1.9×10⁷ | 5.3×10¹⁰ | 6.3×10¹² | 1.5×10¹⁴ | 1.23 |
| Al-on-Pb antisite at 0 (cm⁻³) | 2.0×10⁶ | 1.0×10¹⁰ | 1.7×10¹² | 5.0×10¹³ | 1.32 |
| Free holes (cm⁻³) | under 1 | under 1 | 6.5×10¹ | 1.3×10⁵ |  |
| Free electrons (cm⁻³) | 1.3×10⁰ | 3.0×10⁵ | 5.5×10⁸ | 8.6×10¹⁰ |  |
| Fermi level after cooling to 300 K (eV) | 2.95 | 2.99 | 3.01 | 3.03 |  |
| Free holes after cooling (cm⁻³) | under 1 | under 1 | under 1 | under 1 |  |
| Free electrons after cooling (cm⁻³) | under 1 | under 1 | under 1 | under 1 |  |
| Self-trapped electrons (cm⁻³) | 3.3×10⁵ | 3.2×10⁹ | 7.9×10¹¹ | 3.1×10¹³ |  |
| Self-trapped electrons after cooling (cm⁻³) | under 1 | under 1 | 2.0×10⁰ | 4.0×10⁰ |  |

For example, the Al-on-Er antisite at 0 has 1.2×10²¹ sites per cm³, and at 600 K it costs 0.348 eV, where kT is 0.0517 eV. That gives 1.5×10¹⁸ cm⁻³.

The neutrality was solved again 300 times, with each formation and trapping energy drawn independently from its error bar. The middle 68% of those put the Fermi level at 600 K at 2.83 to 2.88 eV and the Al-on-Er antisite at 0 at 1.2×10¹⁸ to 1.8×10¹⁸ cm⁻³, and after cooling gave under 1 free holes and under 1 free electrons per cm³, with under 1 to 1.8×10¹ self-trapped electrons.

In cooling, each kind of defect keeps the number that it had when hot, and only its charge changes.

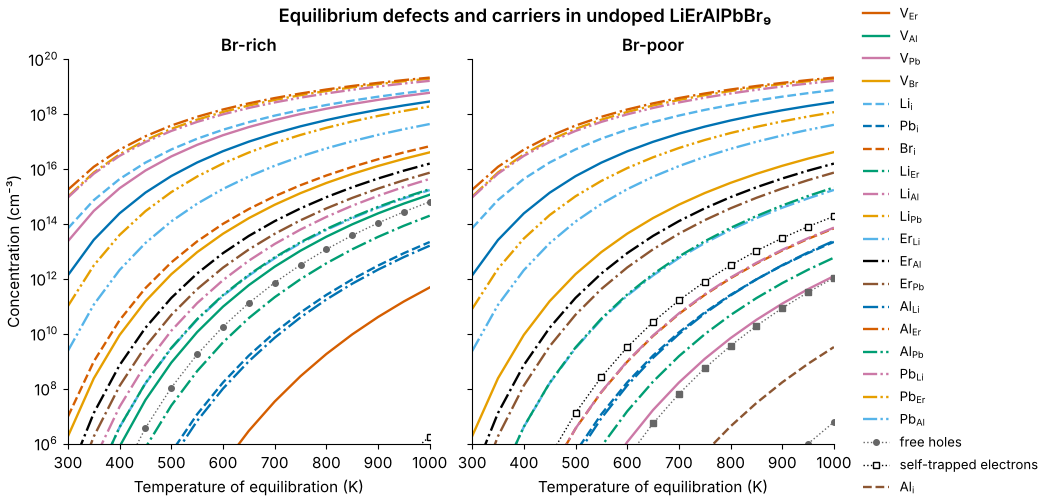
The concentrations of defects, summed over their charge states, and of carriers, if the crystal reaches equilibrium at each temperature. The formation energies and chemical potentials are those at 0 K. Two defects that compensate each other have nearly the same curve, so one can hide the other. What stays below the axis is left out.

#### With the masses of the whole bands

The calculation of the carriers' transport fitted the whole of its own r²SCAN bands, and gave density-of-states masses at 300 K of 3.97 for holes and 4.81 for electrons. Such masses change with the temperature, but held at those values they make 2(2πmkT/h²)^(3/2) at 600 K 5.6×10²⁰ and 7.5×10²⁰ cm⁻³. Solving the neutrality again with them shows how much the masses matter.

| Condition | Fermi level at 600 K (eV) | Free holes (cm⁻³) | Free electrons (cm⁻³) | Holes after cooling (cm⁻³) | Electrons after cooling (cm⁻³) |
|---|---|---|---|---|---|
| Br-rich | 1.26 | 1.5×10¹⁰ | under 1 | under 1 | under 1 |
| Br-poor | 2.85 | under 1 | 2.3×10⁵ | under 1 | under 1 |

Everything else here keeps the masses at the edges.

#### Every corner

The two conditions needn't be the extremes for the carriers, so here is the equilibrium at 600 K at each corner of the chemical potentials, in the order of their table.

| Δμ (eV) | Fermi level (eV) | Commonest defect (cm⁻³) | Holes after cooling (cm⁻³) | Electrons after cooling (cm⁻³) |
|---|---|---|---|---|
| −3.56 −8.48 −5.09 −3.17 0.02 | 1.30 | Al-on-Er antisite at 0, 3.5×10¹⁸ | under 1 | under 1 |
| −3.47 −8.48 −5.18 −3.17 0.02 | 1.23 | Li-on-Pb antisite at −1, 1.7×10¹⁸ | under 1 | under 1 |
| −1.87 −3.71 −0.40 0.02 −1.58 | 2.83 | Li-on-Pb antisite at −1, 1.7×10¹⁸ | under 1 | under 1 |
| −1.97 −3.71 −0.31 0.02 −1.58 | 2.89 | Al-on-Er antisite at 0, 3.6×10¹⁸ | under 1 | under 1 |

### Limits on doping

Doping moves the Fermi level towards a band, which makes the defects of opposite sign cheaper, and it stops where one of them costs nothing. Each limit is taken at the point of the chemical potentials' region that favours it most, which a linear programme finds, and which can lie between corners. For p-type doping that is Δμ = −3.48 eV for Li, −8.48 eV for Er, −5.16 eV for Al, −3.17 eV for Pb and 0.02 eV for Br. For n-type doping that is Δμ = −1.97 eV for Li, −3.71 eV for Er, −0.31 eV for Al, 0.02 eV for Pb and −1.58 eV for Br. Even under the best conditions for p-type doping, the Pb-on-Li antisite at +1 (tied with the Li interstitial at +1) costs nothing once the Fermi level falls to 0.86 eV, which is 0.86 eV short of the valence band. Even under the best conditions for n-type doping, the Li-on-Pb antisite at −1 costs nothing once the Fermi level rises to 3.26 eV, which is 1.44 eV short of the conduction band. This says nothing of whether a suitable dopant exists.

### Limits

The supercell has 78 atoms. In 130 atoms the energy changed by 0.00 eV for the Li-on-Pb antisite at −1 and 0.00 eV for the Al-on-Er antisite at 0. Each kind was calculated on one site, from one start for each charge, except for the few that were started again, where the lowest corrected formation energy counts. Clusters and impurities are left out, so the commonest defect is only that among defects of single atoms. In 1 of the states that count the energy had nearly stopped falling, but a force of over 0.1 eV/Å was left. The error bars cover the k-points, the charge correction and the unfinished relaxation, and leave out the cell's size, the functional and any lower minimum that no start found. The two functionals put the valence and conduction edges 0.44 and 0.20 eV apart. A level's distance from an edge depends on the functional by at least that much, and by more for any that gives a wider gap than HSE06. A level outside the semilocal gap is in the gap only by that shift, and may really be shallow. With 4f in the core, Er can't change that shell's filling, so there are no 4f levels, and that shell's own moment is left out. Charges beyond those listed weren't tried. Semilocal DFT tends to bind holes too weakly.

## Optical transitions of the defects in polymorph F1 of LiErAlPbBr₉

Light moves an electron faster than the atoms can follow. So a defect absorbs at its level's distance from a band plus the energy by which its new charge then relaxes, and emits at that distance less the relaxation of its old one. Each of those relaxation energies needs one charge calculated with the atoms where the other charge had left them.

The supercell of 78 atoms, the settings of VASP's r²SCAN+rVV10, the formation energy and the crystal's chemical potentials are those of the native point defects. There the perfect cell's energy was −1417.5977 eV, and HSE06's band edges gave E_v = −0.732 eV and a gap of 4.70 eV.

In such a cell the atoms screen the old charge q′, and only the electrons screen the new one, q. A unit charge's images cost 0.4172 eV with the electronic permittivity (as DFT gave it for the dielectric response, with principal values of 3.21, 3.51 and 3.60) and 0.2196 eV with the static one, so the relaxed atoms hold a charge p = −q′(1 − 0.2196/0.4172). After Gake, Kumagai, Freysoldt and Oba, the correction is then the old charge's own, less 0.4172(q′ + p)², plus 0.4172(q + p)², less (q + p)C + (q − q′)C′. C is the constant by which the sudden change of potential at the far atoms differs from a point charge's, and C′ is the old charge's such constant, from its table. That point charge is put on the atom with the largest share of the orbital, if that is over a quarter, and otherwise on the defect. A transition's error bar has those two constants' scatter and the two states' change with k. Levels in the gap were taken with common defects first. The list needn't be complete, and some of its defects may be rare.

### The Al-on-Er antisite (0/−1)

Among the native defects, the two relaxed states gave these values.

| State | E_defect − E_perfect (eV) | Far atoms' constant (V) | E_corr (eV) | E_f against the pure elements, at E_F = 0 (eV) |
|---|---|---|---|---|
| Al-on-Er antisite at 0 | 30.697 | 0.000 | 0.000 | 3.70 |
| Al-on-Er antisite at −1 | 34.296 | −0.005 | 0.215 | 8.25 |

At charge 0, with the atoms of charge −1, VASP ended with these iterations and levels, in eV.

```
       N       E                     dE             d eps       ncg     rms          rms(c)
...
DAV:   3    -0.138597326648E+04    0.37997E-01   -0.69031E-01  1056   0.175E+00    0.199E+00
DAV:   4    -0.138597690708E+04   -0.36406E-02   -0.70285E-02   944   0.810E-01    0.121E+00
DAV:   5    -0.138597793263E+04   -0.10256E-02   -0.85777E-03  1032   0.298E-01    0.269E-01
DAV:   6    -0.138597758306E+04    0.34956E-03   -0.12999E-03   552   0.154E-01    0.122E-01
DAV:   7    -0.138597777071E+04   -0.18764E-03   -0.21139E-03   576   0.134E-01    0.733E-02
DAV:   8    -0.138597777673E+04   -0.60242E-05   -0.18060E-04   328   0.133E-01
   1 F= -.13859778E+04 E0= -.13859778E+04  d E =-.578129E-19

  free  energy   TOTEN  =     -1385.97777673 eV
  energy  without entropy=    -1385.97777673  energy(sigma->0) =    -1385.97777673

 k-point     1 :       0.2300    0.2700   -0.2920
  band No.  band energies     occupation
    262      -0.5180      2.00000
    263      -0.4818      2.00000
    264      -0.4515      2.00000
    265      -0.3750      2.00000
    266      -0.3438      2.00000
    267      -0.3159      2.00000
    268       2.4453      0.00000
    269       3.8544      0.00000
    270       4.0993      0.00000
    271       4.1196      0.00000
    272       4.1384      0.00000
    273       4.1957      0.00000
```

This single point took 4 min of wall time on 16 CPU cores. Its potentials at the atoms were these, and are compared with those of the old charge's relaxed cell. Its atoms are Li 1 to 6, Al 7 to 13, Br 14 to 67, Er 68 to 72 and Pb 73 to 78.

```
       1 -30.3273       2 -30.5862       3 -30.5931       4 -30.6279       5 -30.3636
       6 -30.3632       7 -82.8792       8 -82.7967       9 -82.9369      10 -82.8728
      11 -82.9562      12 -82.8416      13 -84.4436      14 -68.4212      15 -69.1777
      16 -69.1365      17 -68.8059      18 -69.3794      19 -68.9721      20 -68.4217
      21 -68.9497      22 -68.7040      23 -68.4183      24 -68.7202      25 -69.2275
      26 -69.0044      27 -68.8755      28 -68.4052      29 -69.1801      30 -69.3677
      31 -69.1426      32 -68.5033      33 -69.1536      34 -69.1987      35 -68.9344
      36 -69.4837      37 -69.4529      38 -69.2529      39 -69.1404      40 -68.7657
      41 -68.5051      42 -68.7093      43 -69.2637      44 -69.0145      45 -68.9637
      46 -68.3400      47 -69.2777      48 -69.4402      49 -69.1852      50 -68.3466
      51 -69.1050      52 -69.0937      53 -68.8677      54 -69.4759      55 -69.1484
      56 -68.4231      57 -69.4638      58 -69.0573      59 -68.5275      60 -69.0525
      61 -69.2838      62 -69.1193      63 -68.9337      64 -69.2088      65 -69.2743
      66 -69.4122      67 -69.1863      68 -41.4411      69 -41.5409      70 -41.4351
      71 -41.7093      72 -41.6933      73-102.2089      74-102.4885      75-102.2308
      76-102.5150      77-102.2774      78-102.4730
```

Here p = 0.474, and C = 0.014 V with a scatter of 0.046 V, so the correction is 0.215 − 0.4172 × (−0.526)² + 0.4172 × (0.474)² − (0.474)(0.014) − (+1)(−0.005) = +0.191 eV. Charge 0 then relaxes by (−1385.9778 + (0.191)) − (−1386.9009 + (0.000)) = 1.11 eV.

At charge −1, with the atoms of charge 0, VASP ended with these iterations and levels, in eV.

```
       N       E                     dE             d eps       ncg     rms          rms(c)
...
DAV:  12    -0.138312006013E+04   -0.70218E-02   -0.76525E-02  2055   0.632E-01    0.488E-01
DAV:  13    -0.138312137638E+04   -0.13162E-02   -0.26648E-02  2100   0.314E-01    0.250E-01
DAV:  14    -0.138312207268E+04   -0.69630E-03   -0.11383E-02  1935   0.209E-01    0.109E-01
DAV:  15    -0.138312243311E+04   -0.36043E-03   -0.54583E-03  1650   0.129E-01    0.803E-02
DAV:  16    -0.138312257187E+04   -0.13875E-03   -0.20578E-03   765   0.848E-02    0.551E-02
DAV:  17    -0.138312260724E+04   -0.35370E-04   -0.12044E-03   750   0.971E-02
   1 F= -.13831226E+04 E0= -.13831226E+04  d E =-.155621E-05  mag=     1.0000

  free  energy   TOTEN  =     -1383.12260724 eV
  energy  without entropy=    -1383.12260568  energy(sigma->0) =    -1383.12260646

 spin component 1
 k-point     1 :       0.2300    0.2700   -0.2920
  band No.  band energies     occupation
    263      -0.5099      1.00000
    264      -0.4720      1.00000
    265      -0.4332      1.00000
    266      -0.3962      1.00000
    267      -0.3760      1.00000
    268       3.7821      0.99999
    269       3.9013      0.00001
    270       4.0233      0.00000
    271       4.0432      0.00000
    272       4.0697      0.00000
    273       4.1422      0.00000
    274       4.1542      0.00000
 spin component 2
 k-point     1 :       0.2300    0.2700   -0.2920
  band No.  band energies     occupation
    262      -0.5514      1.00000
    263      -0.5041      1.00000
    264      -0.4673      1.00000
    265      -0.4264      1.00000
    266      -0.3891      1.00000
    267      -0.3735      1.00000
    268       3.9337      0.00000
    269       3.9906      0.00000
    270       4.1438      0.00000
    271       4.1644      0.00000
    272       4.1756      0.00000
    273       4.2104      0.00000
```

This single point took 4 min of wall time on 60 CPU cores. Its potentials at the atoms were these, and are compared with those of the old charge's relaxed cell. Its atoms are Li 1 to 6, Al 7 to 13, Br 14 to 67, Er 68 to 72 and Pb 73 to 78.

```
       1 -30.5619       2 -30.5781       3 -30.4535       4 -30.5793       5 -30.5270
       6 -30.5879       7 -82.9986       8 -82.8229       9 -82.9870      10 -82.8185
      11 -82.9882      12 -82.8224      13 -83.1501      14 -68.4968      15 -69.1775
      16 -69.1855      17 -68.8399      18 -69.4921      19 -69.1548      20 -68.6000
      21 -69.1562      22 -68.8720      23 -68.5409      24 -68.8689      25 -69.2049
      26 -69.1432      27 -68.8649      28 -68.5643      29 -69.1251      30 -69.4750
      31 -69.2215      32 -68.4967      33 -69.1550      34 -69.1711      35 -68.8168
      36 -69.4797      37 -69.0916      38 -68.6391      39 -69.1336      40 -68.8779
      41 -68.5549      42 -68.8435      43 -69.2083      44 -69.1313      45 -68.8327
      46 -68.5798      47 -69.1208      48 -69.4587      49 -69.2098      50 -68.4870
      51 -69.1487      52 -69.1725      53 -68.8314      54 -69.4715      55 -69.1269
      56 -68.5806      57 -69.0950      58 -68.8676      59 -68.5301      60 -68.8630
      61 -69.2063      62 -69.1496      63 -68.8277      64 -68.6392      65 -69.1287
      66 -69.4688      67 -69.2154      68 -41.6176      69 -41.6641      70 -41.6239
      71 -41.6171      72 -41.6043      73-102.1956      74-102.2313      75-102.2096
      76-102.2130      77-102.2079      78-102.1935
```

Here p = 0.000, and C = −0.161 V with a scatter of 0.168 V, so the correction is 0.000 − 0.4172 × (0.000)² + 0.4172 × (−1.000)² − (−1.000)(−0.161) − (−1)(0.000) = +0.256 eV. Charge −1 then relaxes by (−1383.1226 + (0.256)) − (−1383.3020 + (0.215)) = 0.22 eV. At these atoms the electron is spread widely enough to count as a band's, so the defect's own relaxation energy may be larger than this.

The level is the difference of the two formation energies, 8.25 − (3.70) = 4.55 eV above the valence band. A carrier spread out at the other charge's atoms, so the marked energies may be only bounds, with no band shape.

| The carrier comes from or goes to the | Zero-phonon line (eV) | Absorption (eV) | Emission (eV) | Width at 300 K (eV) |
|---|---|---|---|---|
| conduction band | 4.70 − 4.55 = 0.15 | 0.15 + 1.11 = 1.27 ± 0.06 | 0.15 − 0.22 = −0.07 ± 0.17 or less (so no light) |  |
| valence band | 4.55 | 4.55 + 0.22 = 4.77 ± 0.17 or more | 4.55 − 1.11 = 3.43 ± 0.06 |  |

### The Pb-on-Li antisite (+1/0)

Among the native defects, the two relaxed states gave these values.

| State | E_defect − E_perfect (eV) | Far atoms' constant (V) | E_corr (eV) | E_f against the pure elements, at E_F = 0 (eV) |
|---|---|---|---|---|
| Pb-on-Li antisite at +1 | −53.714 | −0.100 | 0.319 | −0.55 |
| Pb-on-Li antisite at 0 | −50.269 | 0.000 | 0.000 | 3.31 |

At charge +1, with the atoms of charge 0, VASP ended with these iterations and levels, in eV.

```
       N       E                     dE             d eps       ncg     rms          rms(c)
...
DAV:   2    -0.147015948629E+04    0.26842E+00   -0.14533E+00  1096   0.474E+00    0.302E+00
DAV:   3    -0.147011608625E+04    0.43400E-01   -0.73880E-01  1048   0.176E+00    0.221E+00
DAV:   4    -0.147012128236E+04   -0.51961E-02   -0.78558E-02  1016   0.883E-01    0.146E+00
DAV:   5    -0.147012253775E+04   -0.12554E-02   -0.14310E-02  1000   0.310E-01    0.351E-01
DAV:   6    -0.147012203890E+04    0.49885E-03   -0.37043E-03   888   0.213E-01    0.821E-02
DAV:   7    -0.147012210455E+04   -0.65651E-04   -0.45827E-04   384   0.902E-02
   1 F= -.14701221E+04 E0= -.14701221E+04  d E =-.870643E-15

  free  energy   TOTEN  =     -1470.12210455 eV
  energy  without entropy=    -1470.12210455  energy(sigma->0) =    -1470.12210455

 k-point     1 :       0.2300    0.2700   -0.2920
  band No.  band energies     occupation
    271      -0.3276      2.00000
    272      -0.3176      2.00000
    273      -0.2514      2.00000
    274      -0.2032      2.00000
    275      -0.1645      2.00000
    276      -0.0964      2.00000
    277       2.0668      0.00000
    278       3.4983      0.00000
    279       3.7385      0.00000
    280       3.9781      0.00000
    281       4.2327      0.00000
    282       4.3296      0.00000
```

This single point took 4 min of wall time on 16 CPU cores. Its potentials at the atoms were these, and are compared with those of the old charge's relaxed cell. Its atoms are Li 1 to 5, Al 6 to 11, Br 12 to 65, Er 66 to 71 and Pb 72 to 78.

```
       1 -30.4134       2 -30.1084       3 -30.1170       4 -30.1696       5 -30.5880
       6 -82.9091       7 -82.9152       8 -82.7170       9 -82.6217      10 -83.4847
      11 -82.6990      12 -68.2058      13 -69.0152      14 -69.0963      15 -68.6708
      16 -69.3549      17 -69.1441      18 -68.2446      19 -69.0890      20 -68.6675
      21 -68.8075      22 -68.6066      23 -69.3402      24 -69.1870      25 -68.6348
      26 -68.3777      27 -69.1026      28 -69.3968      29 -69.0915      30 -68.1446
      31 -69.1073      32 -68.9898      33 -68.5450      34 -69.1645      35 -68.7167
      36 -68.1507      37 -68.7532      38 -68.5434      39 -68.1640      40 -68.5623
      41 -69.0381      42 -68.8926      43 -68.5356      44 -68.7493      45 -68.9496
      46 -69.2024      47 -68.9946      48 -69.2294      49 -69.7316      50 -69.0539
      51 -68.7613      52 -69.8649      53 -68.8145      54 -68.7501      55 -68.8820
      56 -68.4866      57 -68.3196      58 -68.4993      59 -69.1856      60 -68.7194
      61 -68.6923      62 -68.2154      63 -68.9815      64 -69.8355      65 -69.8059
      66 -41.4002      67 -41.4475      68 -41.3415      69 -41.2572      70 -41.1772
      71 -41.3496      72-103.3880      73-102.3847      74-102.0293      75-102.2519
      76-102.0971      77-102.1294      78-102.4824
```

Here p = 0.000, and C = 0.029 V with a scatter of 0.051 V, so the correction is 0.000 − 0.4172 × (0.000)² + 0.4172 × (1.000)² − (1.000)(0.029) − (+1)(0.000) = +0.388 eV. Charge +1 then relaxes by (−1470.1221 + (0.388)) − (−1471.3121 + (0.319)) = 1.26 eV.

At charge 0, with the atoms of charge +1, VASP ended with these iterations and levels, in eV.

```
       N       E                     dE             d eps       ncg     rms          rms(c)
...
DAV:  13    -0.146740116433E+04   -0.22584E-02   -0.29711E-02  2115   0.265E-01    0.224E-01
DAV:  14    -0.146740262753E+04   -0.14632E-02   -0.16176E-02  1590   0.164E-01    0.153E-01
DAV:  15    -0.146740332983E+04   -0.70231E-03   -0.80032E-03  1290   0.148E-01    0.790E-02
DAV:  16    -0.146740368011E+04   -0.35028E-03   -0.37786E-03   840   0.131E-01    0.556E-02
DAV:  17    -0.146740386371E+04   -0.18360E-03   -0.20887E-03   825   0.109E-01    0.272E-02
DAV:  18    -0.146740396078E+04   -0.97066E-04   -0.11476E-03   795   0.124E-01
   1 F= -.14674040E+04 E0= -.14674040E+04  d E =-.463914E-09  mag=     1.0000

  free  energy   TOTEN  =     -1467.40396078 eV
  energy  without entropy=    -1467.40396078  energy(sigma->0) =    -1467.40396078

 spin component 1
 k-point     1 :       0.2300    0.2700   -0.2920
  band No.  band energies     occupation
    272      -0.4176      1.00000
    273      -0.3252      1.00000
    274      -0.2753      1.00000
    275      -0.2456      1.00000
    276      -0.0941      1.00000
    277       3.9108      1.00000
    278       4.0758      0.00000
    279       4.1400      0.00000
    280       4.1788      0.00000
    281       4.2072      0.00000
    282       4.2295      0.00000
    283       4.2802      0.00000
 spin component 2
 k-point     1 :       0.2300    0.2700   -0.2920
  band No.  band energies     occupation
    271      -0.4293      1.00000
    272      -0.4122      1.00000
    273      -0.3175      1.00000
    274      -0.2715      1.00000
    275      -0.2363      1.00000
    276      -0.0854      1.00000
    277       4.0821      0.00000
    278       4.1656      0.00000
    279       4.1919      0.00000
    280       4.2578      0.00000
    281       4.2899      0.00000
    282       4.3507      0.00000
```

This single point took 3 min of wall time on 60 CPU cores. Its potentials at the atoms were these, and are compared with those of the old charge's relaxed cell. Its atoms are Li 1 to 5, Al 6 to 11, Br 12 to 65, Er 66 to 71 and Pb 72 to 78.

```
       1 -30.4462       2 -30.3646       3 -30.2734       4 -30.3633       5 -30.4376
       6 -82.8329       7 -82.6895       8 -82.7896       9 -82.6560      10 -82.7906
      11 -82.6716      12 -68.2870      13 -69.0057      14 -69.0361      15 -68.7377
      16 -69.3015      17 -69.2714      18 -68.4630      19 -69.2654      20 -68.8108
      21 -68.6940      22 -68.7845      23 -69.0807      24 -69.0720      25 -68.7543
      26 -68.4342      27 -69.0346      28 -69.2510      29 -69.0616      30 -68.2462
      31 -69.0108      32 -69.0055      33 -68.6886      34 -69.2574      35 -68.9615
      36 -68.3889      37 -69.0045      38 -68.7885      39 -68.2939      40 -68.7944
      41 -69.0580      42 -68.9542      43 -68.7040      44 -68.8283      45 -68.9984
      46 -69.2772      47 -69.0388      48 -68.6960      49 -69.0980      50 -69.0275
      51 -68.6959      52 -69.2108      53 -69.0311      54 -68.8124      55 -68.9483
      56 -68.7072      57 -68.3343      58 -68.7064      59 -69.0750      60 -68.9191
      61 -68.7641      62 -68.3458      63 -68.9931      64 -69.2840      65 -69.1239
      66 -41.5454      67 -41.5982      68 -41.5510      69 -41.4679      70 -41.3901
      71 -41.4729      72-102.0719      73-102.1413      74-101.9378      75-102.1530
      76-101.9983      77-101.9637      78-102.1701
```

Here p = −0.474, and C = −0.147 V with a scatter of 0.133 V, so the correction is 0.319 − 0.4172 × (0.526)² + 0.4172 × (−0.474)² − (−0.474)(−0.147) − (−1)(−0.100) = +0.128 eV. Charge 0 then relaxes by (−1467.4040 + (0.128)) − (−1467.8671 + (0.000)) = 0.59 eV. At these atoms the electron is spread widely enough to count as a band's, so the defect's own relaxation energy may be larger than this.

The level is the difference of the two formation energies, 3.31 − (−0.55) = 3.86 eV above the valence band. At charge 0 the electron is on a host Pb 4.2 Å away. Charge 0 is never the lowest, so it is metastable. A carrier spread out at the other charge's atoms, so the marked energies may be only bounds, with no band shape.

| The carrier comes from or goes to the | Zero-phonon line (eV) | Absorption (eV) | Emission (eV) | Width at 300 K (eV) |
|---|---|---|---|---|
| conduction band | 4.70 − 3.86 = 0.84 | 0.84 + 1.26 = 2.10 ± 0.06 | 0.84 − 0.59 = 0.25 ± 0.08 or less |  |
| valence band | 3.86 | 3.86 + 0.59 = 4.45 ± 0.08 or more | 3.86 − 1.26 = 2.60 ± 0.06 |  |

### The Pb-on-Li antisite (0/−1)

Among the native defects, the two relaxed states gave these values.

| State | E_defect − E_perfect (eV) | Far atoms' constant (V) | E_corr (eV) | E_f against the pure elements, at E_F = 0 (eV) |
|---|---|---|---|---|
| Pb-on-Li antisite at 0 | −50.269 | 0.000 | 0.000 | 3.31 |
| Pb-on-Li antisite at −1 | −47.162 | −0.230 | −0.011 | 7.14 |

At charge 0, with the atoms of charge −1, VASP ended with these iterations and levels, in eV.

```
       N       E                     dE             d eps       ncg     rms          rms(c)
...
DAV:  12    -0.146703245654E+04    0.39387E-02   -0.19891E-02  2175   0.508E-01    0.333E-01
DAV:  13    -0.146702734075E+04    0.51158E-02   -0.11282E-02  2115   0.345E-01    0.172E-01
DAV:  14    -0.146702386357E+04    0.34772E-02   -0.90770E-03  1980   0.339E-01    0.124E-01
DAV:  15    -0.146702382121E+04    0.42354E-04   -0.11746E-02  2085   0.249E-01    0.133E-01
DAV:  16    -0.146702393339E+04   -0.11218E-03   -0.20377E-03  1665   0.112E-01    0.126E-01
DAV:  17    -0.146702385298E+04    0.80404E-04   -0.76262E-05   780   0.609E-02
   1 F= -.14670239E+04 E0= -.14670239E+04  d E =-.585409E-14  mag=     1.0000

  free  energy   TOTEN  =     -1467.02385298 eV
  energy  without entropy=    -1467.02385298  energy(sigma->0) =    -1467.02385298

 spin component 1
 k-point     1 :       0.2300    0.2700   -0.2920
  band No.  band energies     occupation
    272      -0.2617      1.00000
    273      -0.2478      1.00000
    274      -0.1786      1.00000
    275      -0.1446      1.00000
    276      -0.0584      1.00000
    277       0.8867      1.00000
    278       3.3871      0.00000
    279       3.6986      0.00000
    280       3.8696      0.00000
    281       4.1239      0.00000
    282       4.1988      0.00000
    283       4.2478      0.00000
 spin component 2
 k-point     1 :       0.2300    0.2700   -0.2920
  band No.  band energies     occupation
    271      -0.3150      1.00000
    272      -0.2583      1.00000
    273      -0.2362      1.00000
    274      -0.1765      1.00000
    275      -0.1383      1.00000
    276      -0.0528      1.00000
    277       2.0619      0.00000
    278       3.6117      0.00000
    279       3.8502      0.00000
    280       3.8822      0.00000
    281       4.1445      0.00000
    282       4.2107      0.00000
```

This single point took 11 min of wall time on 60 CPU cores. Its potentials at the atoms were these, and are compared with those of the old charge's relaxed cell. Its atoms are Li 1 to 5, Al 6 to 11, Br 12 to 65, Er 66 to 71 and Pb 72 to 78.

```
       1 -30.4270       2 -30.1550       3 -30.1625       4 -30.1470       5 -30.3188
       6 -82.8873       7 -82.9768       8 -82.7469       9 -82.7153      10 -83.0559
      11 -82.7195      12 -68.2616      13 -69.1130      14 -69.1819      15 -68.7798
      16 -69.3549      17 -69.1705      18 -68.3259      19 -69.1084      20 -68.6980
      21 -68.5525      22 -68.6757      23 -69.4578      24 -69.1218      25 -68.7261
      26 -68.3774      27 -69.0590      28 -69.2254      29 -69.1218      30 -68.0240
      31 -69.1029      32 -69.0993      33 -68.6625      34 -69.0778      35 -68.8388
      36 -68.2034      37 -68.8478      38 -68.6420      39 -68.2000      40 -68.6795
      41 -69.1543      42 -68.9201      43 -68.6351      44 -68.7690      45 -69.0412
      46 -69.2468      47 -69.0667      48 -69.0040      49 -69.8236      50 -69.0081
      51 -68.7676      52 -68.9286      53 -68.8044      54 -68.6679      55 -68.9431
      56 -68.6003      57 -68.2549      58 -68.5711      59 -69.2287      60 -68.4636
      61 -68.5000      62 -68.2472      63 -69.0705      64 -69.3561      65 -69.0885
      66 -41.4065      67 -41.5380      68 -41.4388      69 -41.3806      70 -41.2610
      71 -41.2924      72-102.5975      73-102.5253      74-102.1045      75-102.3760
      76-102.0769      77-102.0438      78-102.4409
```

Here p = 0.474, and C = 0.033 V with a scatter of 0.060 V, so the correction is −0.011 − 0.4172 × (−0.526)² + 0.4172 × (0.474)² − (0.474)(0.033) − (+1)(−0.230) = +0.182 eV. Charge 0 then relaxes by (−1467.0239 + (0.182)) − (−1467.8671 + (0.000)) = 1.02 eV.

At charge −1, with the atoms of charge 0, VASP ended with these iterations and levels, in eV.

```
       N       E                     dE             d eps       ncg     rms          rms(c)
...
DAV:   7    -0.146407715162E+04   -0.19391E-02   -0.18871E-02   944   0.210E-01    0.174E-01
DAV:   8    -0.146407794765E+04   -0.79602E-03   -0.79146E-03   392   0.136E-01    0.147E-01
DAV:   9    -0.146407843203E+04   -0.48438E-03   -0.48488E-03   352   0.108E-01    0.105E-01
DAV:  10    -0.146407870513E+04   -0.27310E-03   -0.35592E-03   432   0.123E-01    0.242E-02
DAV:  11    -0.146407891138E+04   -0.20625E-03   -0.20806E-03   352   0.139E-01    0.268E-02
DAV:  12    -0.146407904838E+04   -0.13700E-03   -0.13856E-03   352   0.107E-01
   1 F= -.14640790E+04 E0= -.14640790E+04  d E =-.156377E-11

  free  energy   TOTEN  =     -1464.07904838 eV
  energy  without entropy=    -1464.07904838  energy(sigma->0) =    -1464.07904838

 k-point     1 :       0.2300    0.2700   -0.2920
  band No.  band energies     occupation
    272      -0.2380      2.00000
    273      -0.2199      2.00000
    274      -0.1619      2.00000
    275      -0.0450      2.00000
    276       0.1026      2.00000
    277       3.6965      2.00000
    278       3.9140      0.00000
    279       4.0723      0.00000
    280       4.1156      0.00000
    281       4.1495      0.00000
    282       4.1818      0.00000
    283       4.2506      0.00000
```

This single point took 4 min of wall time on 16 CPU cores. Its potentials at the atoms were these, and are compared with those of the old charge's relaxed cell. Its atoms are Li 1 to 5, Al 6 to 11, Br 12 to 65, Er 66 to 71 and Pb 72 to 78.

```
       1 -30.4216       2 -30.4088       3 -30.3214       4 -30.2856       5 -30.2393
       6 -82.6194       7 -82.8193       8 -82.8517       9 -82.8360      10 -81.9074
      11 -82.7584      12 -68.3564      13 -69.2025      14 -69.2115      15 -68.9273
      16 -69.2663      17 -69.3408      18 -68.5512      19 -69.2686      20 -68.8744
      21 -68.1601      22 -68.8855      23 -69.2644      24 -68.6229      25 -68.9269
      26 -68.3879      27 -69.1354      28 -68.7770      29 -69.0441      30 -68.0277
      31 -69.0430      32 -69.1704      33 -68.8907      34 -69.1912      35 -69.1384
      36 -68.4861      37 -69.1376      38 -68.9368      39 -68.3907      40 -68.9715
      41 -69.2997      42 -69.0068      43 -68.8983      44 -68.8671      45 -69.2322
      46 -69.3576      47 -69.1526      48 -68.4328      49 -69.1953      50 -69.0789
      51 -68.7764      52 -68.3489      53 -69.0717      54 -68.7610      55 -69.0060
      56 -68.8524      57 -68.2219      58 -68.8347      59 -69.1733      60 -68.3675
      61 -68.8101      62 -68.3910      63 -69.1706      64 -68.8167      65 -68.4742
      66 -41.5720      67 -41.7429      68 -41.6653      69 -41.6487      70 -41.4875
      71 -41.5102      72-100.6674      73-102.4948      74-102.1323      75-102.4332
      76-101.8489      77-101.7262      78-102.2933
```

Here p = 0.000, and C = −0.080 V with a scatter of 0.068 V, so the correction is 0.000 − 0.4172 × (0.000)² + 0.4172 × (−1.000)² − (−1.000)(−0.080) − (−1)(0.000) = +0.337 eV. Charge −1 then relaxes by (−1464.0791 + (0.337)) − (−1464.7602 + (−0.011)) = 1.03 eV. At these atoms the electron is spread widely enough to count as a band's, so the defect's own relaxation energy may be larger than this.

The level is the difference of the two formation energies, 7.14 − (3.31) = 3.83 eV above the valence band. At charge 0 the electron is on a host Pb 4.2 Å away. Charge 0 is never the lowest, so it is metastable. A carrier spread out at the other charge's atoms, so the marked energies may be only bounds, with no band shape.

| The carrier comes from or goes to the | Zero-phonon line (eV) | Absorption (eV) | Emission (eV) | Width at 300 K (eV) |
|---|---|---|---|---|
| conduction band | 4.70 − 3.83 = 0.87 | 0.87 + 1.02 = 1.90 ± 0.28 | 0.87 − 1.03 = −0.16 ± 0.07 or less (so no light) |  |
| valence band | 3.83 | 3.83 + 1.03 = 4.86 ± 0.07 or more | 3.83 − 1.02 = 2.80 ± 0.28 |  |

### The Li interstitial (0/−1)

Among the native defects, the two relaxed states gave these values.

| State | E_defect − E_perfect (eV) | Far atoms' constant (V) | E_corr (eV) | E_f against the pure elements, at E_F = 0 (eV) |
|---|---|---|---|---|
| Li interstitial at 0 | −2.906 | 0.000 | 0.000 | −0.59 |
| Li interstitial at −1 | 0.266 | −0.104 | 0.116 | 3.43 |

At charge 0, with the atoms of charge −1, VASP ended with these iterations and levels, in eV.

```
       N       E                     dE             d eps       ncg     rms          rms(c)
...
DAV:  11    -0.141977180562E+04    0.16695E-01   -0.21409E-01  2145   0.117E+00    0.548E-01
DAV:  12    -0.141976698021E+04    0.48254E-02   -0.24813E-02  2040   0.594E-01    0.346E-01
DAV:  13    -0.141976132441E+04    0.56558E-02   -0.15287E-02  2085   0.387E-01    0.169E-01
DAV:  14    -0.141975744631E+04    0.38781E-02   -0.95670E-03  1875   0.362E-01    0.122E-01
DAV:  15    -0.141975739716E+04    0.49148E-04   -0.12665E-02  1845   0.260E-01    0.135E-01
DAV:  16    -0.141975736158E+04    0.35575E-04   -0.14427E-03  1215   0.126E-01
   1 F= -.14197574E+04 E0= -.14197574E+04  d E =-.950419E-26  mag=     1.0000

  free  energy   TOTEN  =     -1419.75736158 eV
  energy  without entropy=    -1419.75736158  energy(sigma->0) =    -1419.75736158

 spin component 1
 k-point     1 :       0.2300    0.2700   -0.2920
  band No.  band energies     occupation
    266      -0.3710      1.00000
    267      -0.3608      1.00000
    268      -0.3419      1.00000
    269      -0.2861      1.00000
    270      -0.1887      1.00000
    271       0.9563      1.00000
    272       3.5957      0.00000
    273       3.6487      0.00000
    274       3.8867      0.00000
    275       4.0354      0.00000
    276       4.1403      0.00000
    277       4.1827      0.00000
 spin component 2
 k-point     1 :       0.2300    0.2700   -0.2920
  band No.  band energies     occupation
    265      -0.4106      1.00000
    266      -0.3646      1.00000
    267      -0.3562      1.00000
    268      -0.3331      1.00000
    269      -0.2848      1.00000
    270      -0.1882      1.00000
    271       2.2074      0.00000
    272       3.7791      0.00000
    273       3.8320      0.00000
    274       3.9467      0.00000
    275       4.0542      0.00000
    276       4.1311      0.00000
```

This single point took 3 min of wall time on 60 CPU cores. Its potentials at the atoms were these, and are compared with those of the old charge's relaxed cell. Its atoms are Li 1 to 7, Al 8 to 13, Br 14 to 67, Er 68 to 73 and Pb 74 to 79.

```
       1 -30.2260       2 -30.3245       3 -30.3751       4 -30.3431       5 -30.2566
       6 -30.2540       7 -30.9134       8 -82.8753       9 -83.0542      10 -82.9137
      11 -82.8043      12 -83.0589      13 -83.0291      14 -68.2872      15 -69.1346
      16 -68.7173      17 -68.5766      18 -69.3234      19 -68.9875      20 -68.3420
      21 -68.8269      22 -68.8075      23 -68.1514      24 -68.7356      25 -69.3961
      26 -68.9773      27 -68.7093      28 -68.3277      29 -68.9453      30 -69.3961
      31 -69.1819      32 -68.3773      33 -69.3203      34 -69.2731      35 -69.0636
      36 -69.3932      37 -68.9942      38 -68.4492      39 -68.9733      40 -68.6254
      41 -68.3155      42 -68.8012      43 -69.3173      44 -69.0378      45 -68.8479
      46 -68.2942      47 -68.9288      48 -69.4074      49 -69.2677      50 -68.3883
      51 -69.0408      52 -69.1720      53 -69.1225      54 -69.3448      55 -68.9599
      56 -68.3427      57 -68.9665      58 -69.0743      59 -68.4068      60 -69.1428
      61 -69.4584      62 -69.1242      63 -68.6852      64 -68.4500      65 -69.5426
      66 -69.5622      67 -69.6669      68 -41.3955      69 -41.4304      70 -41.4052
      71 -41.6441      72 -41.5291      73 -41.6520      74-102.2721      75-102.2785
      76-102.1888      77-102.6813      78-102.2796      79-102.5596
```

Here p = 0.474, and C = 0.028 V with a scatter of 0.059 V, so the correction is 0.116 − 0.4172 × (−0.526)² + 0.4172 × (0.474)² − (0.474)(0.028) − (+1)(−0.104) = +0.184 eV. Charge 0 then relaxes by (−1419.7574 + (0.184)) − (−1420.5035 + (0.000)) = 0.93 eV.

At charge −1, with the atoms of charge 0, VASP ended with these iterations and levels, in eV.

```
       N       E                     dE             d eps       ncg     rms          rms(c)
...
DAV:   9    -0.141676309768E+04   -0.10731E-02   -0.11032E-02   344   0.107E-01    0.884E-02
DAV:  10    -0.141676376165E+04   -0.66397E-03   -0.70187E-03   344   0.909E-02    0.287E-02
DAV:  11    -0.141676422055E+04   -0.45890E-03   -0.46758E-03   344   0.992E-02    0.254E-02
DAV:  12    -0.141676453277E+04   -0.31222E-03   -0.31138E-03   344   0.905E-02    0.135E-02
DAV:  13    -0.141676473509E+04   -0.20232E-03   -0.21081E-03   344   0.915E-02    0.193E-02
DAV:  14    -0.141676487730E+04   -0.14221E-03   -0.14469E-03   344   0.787E-02
   1 F= -.14167649E+04 E0= -.14167649E+04  d E =-.795975E-12

  free  energy   TOTEN  =     -1416.76487730 eV
  energy  without entropy=    -1416.76487730  energy(sigma->0) =    -1416.76487730

 k-point     1 :       0.2300    0.2700   -0.2920
  band No.  band energies     occupation
    266      -0.4436      2.00000
    267      -0.4171      2.00000
    268      -0.3763      2.00000
    269      -0.2490      2.00000
    270      -0.2053      2.00000
    271       3.6508      2.00000
    272       3.9222      0.00000
    273       4.0148      0.00000
    274       4.0440      0.00000
    275       4.0569      0.00000
    276       4.1108      0.00000
    277       4.1674      0.00000
```

This single point took 5 min of wall time on 16 CPU cores. Its potentials at the atoms were these, and are compared with those of the old charge's relaxed cell. Its atoms are Li 1 to 7, Al 8 to 13, Br 14 to 67, Er 68 to 73 and Pb 74 to 79.

```
       1 -30.5075       2 -30.6220       3 -30.6595       4 -30.5848       5 -30.4673
       6 -30.4985       7 -30.8732       8 -82.9152       9 -81.9470      10 -83.0317
      11 -82.8804      12 -82.9284      13 -82.7646      14 -68.5233      15 -69.2032
      16 -68.6394      17 -68.5485      18 -69.4797      19 -69.0781      20 -68.6130
      21 -69.0748      22 -68.8375      23 -68.4463      24 -68.7575      25 -68.7560
      26 -69.0287      27 -68.6973      28 -68.5494      29 -68.3275      30 -69.3929
      31 -69.0949      32 -68.5397      33 -69.2083      34 -69.2978      35 -69.1351
      36 -69.5782      37 -69.2525      38 -68.7376      39 -69.2577      40 -68.8579
      41 -68.5956      42 -68.9224      43 -69.3638      44 -69.1310      45 -68.9684
      46 -68.5849      47 -69.0189      48 -69.5648      49 -69.3283      50 -68.4177
      51 -68.4733      52 -68.7065      53 -68.4796      54 -69.4398      55 -69.0988
      56 -68.5477      57 -69.1488      58 -69.2781      59 -68.6017      60 -69.1976
      61 -69.0169      62 -69.1535      63 -68.4109      64 -68.7336      65 -69.4070
      66 -69.4446      67 -69.1381      68 -41.5577      69 -41.5154      70 -41.6391
      71 -41.8099      72 -41.7474      73 -41.4985      74-102.1708      75-101.9610
      76-102.3119      77-102.5635      78-102.3187      79-100.6568
```

Here p = 0.000, and C = −0.081 V with a scatter of 0.076 V, so the correction is 0.000 − 0.4172 × (0.000)² + 0.4172 × (−1.000)² − (−1.000)(−0.081) − (−1)(0.000) = +0.336 eV. Charge −1 then relaxes by (−1416.7649 + (0.336)) − (−1417.3318 + (0.116)) = 0.79 eV. At these atoms the electron is spread widely enough to count as a band's, so the defect's own relaxation energy may be larger than this.

The level is the difference of the two formation energies, 3.43 − (−0.59) = 4.02 eV above the valence band. At charge 0 the electron is on a host Pb 4.7 Å away. At charge −1 an electron is on a host Pb 4.7 Å away. A carrier spread out at the other charge's atoms, so the marked energies may be only bounds, with no band shape.

| The carrier comes from or goes to the | Zero-phonon line (eV) | Absorption (eV) | Emission (eV) | Width at 300 K (eV) |
|---|---|---|---|---|
| conduction band | 4.70 − 4.02 = 0.68 | 0.68 + 0.93 = 1.61 ± 0.26 | 0.68 − 0.79 = −0.11 ± 0.08 or less (so no light) |  |
| valence band | 4.02 | 4.02 + 0.79 = 4.81 ± 0.08 or more | 4.02 − 0.93 = 3.09 ± 0.26 |  |

### The Li interstitial (+1/0)

Among the native defects, the two relaxed states gave these values.

| State | E_defect − E_perfect (eV) | Far atoms' constant (V) | E_corr (eV) | E_f against the pure elements, at E_F = 0 (eV) |
|---|---|---|---|---|
| Li interstitial at +1 | −6.157 | −0.012 | 0.232 | −4.34 |
| Li interstitial at 0 | −2.906 | 0.000 | 0.000 | −0.59 |

At charge +1, with the atoms of charge 0, VASP ended with these iterations and levels, in eV.

```
       N       E                     dE             d eps       ncg     rms          rms(c)
DAV:   1    -0.142287671776E+04   -0.14229E+04   -0.17034E+01   976   0.105E+01    0.480E+00
DAV:   2    -0.142269154413E+04    0.18517E+00   -0.11984E+00  1040   0.413E+00    0.317E+00
DAV:   3    -0.142265565976E+04    0.35884E-01   -0.60979E-01  1104   0.168E+00    0.205E+00
DAV:   4    -0.142265960016E+04   -0.39404E-02   -0.72592E-02   928   0.735E-01    0.113E+00
DAV:   5    -0.142266031964E+04   -0.71948E-03   -0.10665E-02  1064   0.302E-01    0.157E-01
DAV:   6    -0.142266020178E+04    0.11786E-03   -0.80734E-04   472   0.139E-01
   1 F= -.14226602E+04 E0= -.14226602E+04  d E =-.755011E-30

  free  energy   TOTEN  =     -1422.66020178 eV
  energy  without entropy=    -1422.66020178  energy(sigma->0) =    -1422.66020178

 k-point     1 :       0.2300    0.2700   -0.2920
  band No.  band energies     occupation
    265      -0.3709      2.00000
    266      -0.3503      2.00000
    267      -0.2912      2.00000
    268      -0.2674      2.00000
    269      -0.1957      2.00000
    270      -0.1337      2.00000
    271       1.9513      0.00000
    272       3.4766      0.00000
    273       3.5962      0.00000
    274       3.9993      0.00000
    275       4.1494      0.00000
    276       4.2196      0.00000
```

This single point took 5 min of wall time on 16 CPU cores. Its potentials at the atoms were these, and are compared with those of the old charge's relaxed cell. Its atoms are Li 1 to 7, Al 8 to 13, Br 14 to 67, Er 68 to 73 and Pb 74 to 79.

```
       1 -30.1554       2 -30.1841       3 -30.2338       4 -30.2382       5 -30.2088
       6 -30.2325       7 -30.9368       8 -82.8255       9 -83.5032      10 -82.8027
      11 -82.7968      12 -83.0078      13 -83.0830      14 -68.1599      15 -69.0944
      16 -69.0097      17 -68.7027      18 -69.2521      19 -68.9489      20 -68.2400
      21 -68.8096      22 -68.7940      23 -68.2781      24 -68.7087      25 -69.8584
      26 -68.9704      27 -68.7614      28 -68.2549      29 -69.8257      30 -69.3484
      31 -69.1651      32 -68.2389      33 -69.2864      34 -69.2319      35 -69.0124
      36 -69.2653      37 -68.9028      38 -68.3270      39 -68.8679      40 -68.5570
      41 -68.2043      42 -68.7468      43 -69.2833      44 -68.9283      45 -68.7847
      46 -68.2118      47 -69.0528      48 -69.2860      49 -69.1445      50 -68.3297
      51 -69.7530      52 -69.3558      53 -69.2968      54 -69.3453      55 -68.9441
      56 -68.2959      57 -68.9399      58 -68.9984      59 -68.2887      60 -69.0994
      61 -69.6163      62 -69.0148      63 -68.9926      64 -68.3229      65 -69.5454
      66 -69.4802      67 -69.6634      68 -41.3454      69 -41.4345      70 -41.3247
      71 -41.5879      72 -41.4325      73 -41.7022      74-102.2147      75-102.4799
      76-102.0489      77-102.5980      78-102.1367      79-103.5340
```

Here p = 0.000, and C = 0.019 V with a scatter of 0.050 V, so the correction is 0.000 − 0.4172 × (0.000)² + 0.4172 × (1.000)² − (1.000)(0.019) − (+1)(0.000) = +0.399 eV. Charge +1 then relaxes by (−1422.6602 + (0.399)) − (−1423.7547 + (0.232)) = 1.26 eV.

At charge 0, with the atoms of charge +1, VASP ended with these iterations and levels, in eV.

```
       N       E                     dE             d eps       ncg     rms          rms(c)
...
DAV:  17    -0.141995606344E+04   -0.87127E-03   -0.11405E-02  1365   0.144E-01    0.544E-02
DAV:  18    -0.141995666129E+04   -0.59785E-03   -0.63452E-03   780   0.117E-01    0.372E-02
DAV:  19    -0.141995705305E+04   -0.39177E-03   -0.42478E-03   660   0.105E-01    0.274E-02
DAV:  20    -0.141995730829E+04   -0.25524E-03   -0.28296E-03   660   0.112E-01    0.193E-02
DAV:  21    -0.141995748589E+04   -0.17760E-03   -0.19388E-03   690   0.111E-01    0.177E-02
DAV:  22    -0.141995761858E+04   -0.13269E-03   -0.13528E-03   660   0.111E-01
   1 F= -.14199576E+04 E0= -.14199576E+04  d E =-.436697E-14  mag=     1.0000

  free  energy   TOTEN  =     -1419.95761858 eV
  energy  without entropy=    -1419.95761858  energy(sigma->0) =    -1419.95761858

 spin component 1
 k-point     1 :       0.2300    0.2700   -0.2920
  band No.  band energies     occupation
    266      -0.5239      1.00000
    267      -0.4865      1.00000
    268      -0.4234      1.00000
    269      -0.3937      1.00000
    270      -0.3441      1.00000
    271       3.8091      1.00000
    272       4.0237      0.00000
    273       4.0758      0.00000
    274       4.0975      0.00000
    275       4.1184      0.00000
    276       4.1838      0.00000
    277       4.2113      0.00000
 spin component 2
 k-point     1 :       0.2300    0.2700   -0.2920
  band No.  band energies     occupation
    265      -0.5379      1.00000
    266      -0.5170      1.00000
    267      -0.4722      1.00000
    268      -0.4170      1.00000
    269      -0.3819      1.00000
    270      -0.3285      1.00000
    271       3.9978      0.00000
    272       4.0816      0.00000
    273       4.1888      0.00000
    274       4.1992      0.00000
    275       4.2353      0.00000
    276       4.2709      0.00000
```

This single point took 3 min of wall time on 60 CPU cores. Its potentials at the atoms were these, and are compared with those of the old charge's relaxed cell. Its atoms are Li 1 to 7, Al 8 to 13, Br 14 to 67, Er 68 to 73 and Pb 74 to 79.

```
       1 -30.4760       2 -30.5730       3 -30.4861       4 -30.5591       5 -30.3821
       6 -30.4510       7 -30.8498       8 -82.8706       9 -82.7462      10 -82.9159
      11 -82.7621      12 -82.9574      13 -82.7605      14 -68.6049      15 -69.0881
      16 -69.0968      17 -68.7803      18 -69.3433      19 -69.1002      20 -68.6159
      21 -69.0352      22 -68.8038      23 -68.4027      24 -68.7802      25 -69.1645
      26 -68.9998      27 -68.8263      28 -68.4649      29 -69.1117      30 -69.3744
      31 -69.1297      32 -68.3622      33 -69.1333      34 -69.1072      35 -68.8185
      36 -69.3750      37 -69.1838      38 -68.5674      39 -69.2546      40 -68.8305
      41 -68.4849      42 -68.8394      43 -69.1496      44 -69.1125      45 -68.8513
      46 -68.4898      47 -69.1112      48 -69.3835      49 -69.1281      50 -68.3482
      51 -69.0786      52 -69.0957      53 -68.7920      54 -69.3626      55 -69.0673
      56 -68.4798      57 -69.0839      58 -68.8743      59 -68.5514      60 -68.8991
      61 -69.1569      62 -69.2965      63 -68.8276      64 -68.8405      65 -69.0984
      66 -69.3281      67 -69.1303      68 -41.5194      69 -41.5899      70 -41.6046
      71 -41.6419      72 -41.6524      73 -41.6073      74-102.0481      75-102.2751
      76-102.1177      77-102.2451      78-101.8548      79-102.2689
```

Here p = −0.474, and C = −0.130 V with a scatter of 0.127 V, so the correction is 0.232 − 0.4172 × (0.526)² + 0.4172 × (−0.474)² − (−0.474)(−0.130) − (−1)(−0.012) = +0.136 eV. Charge 0 then relaxes by (−1419.9576 + (0.136)) − (−1420.5035 + (0.000)) = 0.68 eV. At these atoms the electron is spread widely enough to count as a band's, so the defect's own relaxation energy may be larger than this.

The level is the difference of the two formation energies, −0.59 − (−4.34) = 3.75 eV above the valence band. At charge 0 the electron is on a host Pb 4.7 Å away. No band shape: the two structures differ by up to 7.3 Å, by a rebuilding or a change of site, so absorption and emission needn't belong to one cycle. A carrier spread out at the other charge's atoms, so the marked energies may be only bounds, with no band shape.

| The carrier comes from or goes to the | Zero-phonon line (eV) | Absorption (eV) | Emission (eV) | Width at 300 K (eV) |
|---|---|---|---|---|
| conduction band | 4.70 − 3.75 = 0.95 | 0.95 + 1.26 = 2.21 ± 0.05 | 0.95 − 0.68 = 0.27 ± 0.08 or less |  |
| valence band | 3.75 | 3.75 + 0.68 = 4.43 ± 0.08 or more | 3.75 − 1.26 = 2.49 ± 0.05 |  |

### Limits

Only two points fix each parabola, so a large change of structure is described roughly. No transition's strength was calculated, nor the rate at which it would pass without light, so these are where bands would lie and not how bright they would be. An absorption above the gap would be hidden by the crystal's own. The error bars leave out the cell's size and the functional. The 4f shell of Er is in the core, so its own absorption and emission are left out.
